# Simulated properties of Sr6Ti3Ge2RuO18, polymorph F1 (part 5 of 5)

The nominal charges in Sr6Ti3Ge2RuO18 are Sr +2, Ti +4, Ge +4, Ru +4 and O -2. A structure search gave the polymorphs and their orderings their names. “The learned potential” is the interatomic potential of that search. PET-MAD and PET-OMat are open learned potentials, and are named wherever they're used. These logs supplement a report on the compound, whose other calculations supply the inputs that aren't derived here.

F1-2, one ordering of polymorph F1, as relaxed in r²SCAN+rVV10 with no U, in fractional coordinates:
Cc; a 9.481, b 16.394, c 9.475, α 90.0, β 109.6, γ 90.0
Sr 4a 0.791 0.084 0.624
Sr 4a 0.538 0.916 0.371
Sr 4a 0.290 0.751 0.122
Sr 4a 0.542 0.583 0.374
Sr 4a 0.539 0.750 0.873
Sr 4a 0.289 0.083 0.122
Ti 4a 0.418 0.585 0.000
Ti 4a 0.414 0.749 0.497
Ti 4a 0.413 0.084 0.497
Ge 4a 0.165 0.084 0.748
Ge 4a 0.666 0.750 0.249
Ru 4a 0.665 0.917 0.747
O 4a 0.789 0.168 0.870
O 4a 0.541 0.584 0.869
O 4a 0.790 0.000 0.871
O 4a 0.536 0.002 0.620
O 4a 0.793 0.917 0.620
O 4a 0.541 0.834 0.622
O 4a 0.288 0.835 0.373
O 4a 0.542 0.751 0.371
O 4a 0.792 0.168 0.376
O 4a 0.542 0.666 0.626
O 4a 0.287 0.084 0.626
O 4a 0.042 0.002 0.623
O 4a 0.541 0.831 0.126
O 4a 0.290 0.249 0.127
O 4a 0.544 0.668 0.124
O 4a 0.286 0.169 0.372
O 4a 0.535 0.084 0.373
O 4a 0.284 0.999 0.371
Sr has 12 O at 2.69–2.77 Å; Ti has 6 O at 1.88–1.98 Å; Ge has 6 O at 1.89–1.91 Å; Ru has 6 O at 1.92–1.98 Å.
By those neighbours, the Sr polyhedra share corners and faces with one another and form a three-dimensional network; no two Ti share an anion; no two Ge share an anion; no two Ru share an anion. All the bonds between cations and anions together form a three-dimensional network.

A calculation below may use another cell or other axes, or relax the structure again.

## Native point defects in polymorph F1 of Sr₆Ti₃Ge₂RuO₁₈

### The set-up

The host is state F1-2, which belongs to polymorph F1. Its space group is Cc, with 60 atoms in its smallest cell. Only one of the polymorph's orderings was used, and it stands for orderings with 48% of the weight at 300 K.

Each defect is put in a supercell of 60 atoms, whose edges are 9.47, 9.47 and 9.47 Å and whose angles are 99.7°, 99.7° and 119.9°. A defect lies 9.47 Å from its nearest image. The supercell's vectors are the rows (1, 0, 0), (0, 1, 0) and (0, 0, 1) in the small cell's. The cell is held at the perfect crystal's size and shape, as suits a dilute defect, and all the atoms move, with no symmetry imposed.

The energies are from VASP in r²SCAN+rVV10, with plane waves to 420 eV and lighter PAW datasets than the crystal's own relaxation had, as is usual for supercells. The supercell has one k-point, (0.147, 0.187, 0.250), chosen so that the waves of the shortest lattice vectors are small there, which is meant to average a defect level's dispersion. A second point, (0.188, 0.228, −0.250), is used to measure the error of that choice. VASP's output for the small cell, with these settings, ended as follows.

```
       N       E                     dE             d eps       ncg     rms          rms(c)
...
DAV:  15    -0.742250757703E+03    0.75983E-02   -0.10070E-01 13830   0.654E-01    0.569E-01
DAV:  16    -0.742252311671E+03   -0.15540E-02   -0.88660E-03 16260   0.209E-01    0.347E-01
DAV:  17    -0.742252655553E+03   -0.34388E-03   -0.64381E-03 12920   0.182E-01    0.190E-01
DAV:  18    -0.742253152933E+03   -0.49738E-03   -0.96821E-04 13570   0.774E-02    0.119E-01
DAV:  19    -0.742253158304E+03   -0.53709E-05   -0.33746E-04 13920   0.571E-02    0.772E-02
DAV:  20    -0.742253196233E+03   -0.37929E-04   -0.27210E-04 10630   0.339E-02    0.454E-02
DAV:  21    -0.742253237589E+03   -0.41355E-04   -0.32826E-05  7540   0.207E-02    0.245E-02
DAV:  22    -0.742253242838E+03   -0.52491E-05   -0.17286E-05  6560   0.107E-02
   1 F= -.74225324E+03 E0= -.74225324E+03  d E =-.149957E-18  mag=     4.0000

  free  energy   TOTEN  =      -742.25324284 eV
  energy  without entropy=     -742.25324284  energy(sigma->0) =     -742.25324284
```

The perfect supercell's runs took 9 min of wall time on 16 CPU cores. VASP's last iterations for it, and its energy in eV, were these.

```
       N       E                     dE             d eps       ncg     rms          rms(c)
...
DAV:   2    -0.742409915107E+03    0.13389E-01   -0.11690E-01   940   0.973E-01    0.881E-01
DAV:   3    -0.742393092215E+03    0.16823E-01   -0.15793E-02  1112   0.507E-01    0.590E-01
DAV:   4    -0.742379562858E+03    0.13529E-01   -0.48430E-02  1040   0.790E-01    0.199E-01
DAV:   5    -0.742380461444E+03   -0.89859E-03   -0.16436E-02  1016   0.332E-01    0.225E-01
DAV:   6    -0.742380093381E+03    0.36806E-03   -0.23839E-03  1256   0.127E-01    0.148E-01
DAV:   7    -0.742379997415E+03    0.95966E-04   -0.91161E-04   904   0.893E-02
   1 F= -.74238000E+03 E0= -.74238000E+03  d E =-.267441E-33  mag=     4.0000

  free  energy   TOTEN  =      -742.37999741 eV
  energy  without entropy=     -742.37999741  energy(sigma->0) =     -742.37999741
```

With the second sampling of k, which measures the error of the first, it gave this.

```
   1 F= -.74218693E+03 E0= -.74218693E+03  d E =-.186408E-17  mag=     4.0000
```

Its levels round the gap, in eV, were these.

```
 spin component 1
 k-point     1 :       0.1470    0.1870    0.2500
  band No.  band energies     occupation
    211       3.5133      1.00000
    212       3.5553      1.00000
    213       3.6016      1.00000
    214       3.6271      1.00000
    215       4.0469      1.00000
    216       4.0562      1.00000
    217       7.0426      0.00000
    218       7.0515      0.00000
    219       7.0811      0.00000
    220       7.0862      0.00000
    221       7.1314      0.00000
    222       7.1604      0.00000
 spin component 2
 k-point     1 :       0.1470    0.1870    0.2500
  band No.  band energies     occupation
    207       3.1498      1.00000
    208       3.2128      1.00000
    209       3.2945      1.00000
    210       3.3884      1.00000
    211       4.5205      1.00000
    212       4.5412      1.00000
    213       5.7670      0.00000
    214       5.8156      0.00000
    215       5.8413      0.00000
    216       5.8626      0.00000
    217       7.0609      0.00000
    218       7.0885      0.00000
```

It printed this electrostatic potential at each atom, as an electron's energy in eV. Its atoms are O 1 to 36, Ti 37 to 42, Ge 43 to 46, Sr 47 to 58 and Ru 59 to 60.

```
       1 -73.5350       2 -73.5338       3 -73.9842       4 -73.8195       5 -73.8253
       6 -73.9838       7 -73.5404       8 -73.4841       9 -73.9373      10 -73.5400
      11 -73.4777      12 -73.5664      13 -73.9836      14 -73.5338      15 -73.5323
      16 -73.4769      17 -73.4688      18 -73.6447      19 -73.5300      20 -73.7651
      21 -73.5113      22 -73.5662      23 -73.4800      24 -73.5386      25 -73.9379
      26 -73.4833      27 -73.5390      28 -73.9864      29 -73.8251      30 -73.8205
      31 -73.5118      32 -73.7654      33 -73.5286      34 -73.6441      35 -73.4686
      36 -73.4732      37 -57.8797      38 -57.8935      39 -57.8803      40 -57.8095
      41 -57.8901      42 -57.8107      43 -35.8215      44 -35.8124      45 -35.8219
      46 -35.8120      47 -39.2455      48 -39.2292      49 -39.1538      50 -39.1772
      51 -39.2464      52 -39.1484      53 -39.1591      54 -39.1774      55 -39.1505
      56 -39.2288      57 -39.1572      58 -39.1470      59 -68.9223      60 -68.9175
```

With these settings the largest force in the small cell was 0.175 eV/Å, so its atoms were relaxed again, which left 0.018 eV/Å on a 3×3×3 mesh. All the work on the small cell took 30 min of wall time on 60 CPU cores. The perfect supercell's energy is −742.3800 eV, or −12.3730 eV per atom, against −742.2532/60 = −12.3709 from the small cell on that mesh. Defects are compared with the perfect supercell, and the second sampling shows how much of that difference cancels. The ions' moments start parallel. A Hubbard term is added, with U − J = 1.7 eV on the d shell of Ru (fitted so that the shell has HSE06's moment), in the crystal and in every phase that holds that element.

A defect's formation energy is

E_f = E_defect − E_perfect + E_corr − Σ n_i μ_i + q (E_v + E_F),

where n_i atoms of element i are added from a reservoir at the chemical potential μ_i, q is the defect's charge, E_v is the top of the valence band, E_F is the Fermi level above it, and E_corr removes what the charge owes to the cell's finite size. The sections that follow find each term.

### The band edges and the screening

These are the small cell's levels, in eV, at the k-points that hold the valence band's top and the conduction band's bottom.

```
 spin component 2
 k-point     6 :       0.3333    0.0000    0.3333
  band No.  band energies     occupation
    209       3.3635      1.00000
    210       3.4114      1.00000
    211       4.5166      1.00000
    212       4.5317      1.00000
    213       5.7355      0.00000
    214       5.8055      0.00000
    215       5.8290      0.00000

 spin component 2
 k-point     2 :       0.0000    0.0000    0.0000
  band No.  band energies     occupation
    210       3.5601      1.00000
    211       4.4468      1.00000
    212       4.4475      1.00000
    213       5.5386      0.00000
    214       5.7996      0.00000
    215       5.8109      0.00000
    216       5.9245      0.00000
```

In the small cell the valence band's top is at 4.532 eV and the conduction band's bottom at 5.539 eV, from the cell's mean electrostatic potential. That is a gap of 1.01 eV with the Hubbard term, against 0.44 eV with the fuller PAW datasets and cutoff of the crystal's own relaxation and no such term.

The edges aren't shifted to a hybrid functional's here, so E_v = 4.532 eV and the gap of 1.01 eV are those of r²SCAN+rVV10+U. The calculation of the optical properties, which has its error bar, gave this polymorph an HSE06 gap of 1.69 eV, 0.68 eV wider than the one used here. So a level's distance from an edge may be off by about that much, and the free carriers are probably overcounted.

A charged defect is screened by both the electrons and the relaxed ions, so its correction needs the static permittivity.

The tensor is the one that DFT gave for this polymorph's dielectric response, and its principal values are 31.8, 34.7 and 34.8.

| Static permittivity | x | y | z |
|---|---|---|---|
| x | 32.84 | 0.00 | 1.43 |
| y | 0.00 | 34.67 | 0.00 |
| z | 1.43 | 0.00 | 33.71 |

### The chemical potentials

The potentials must add up to the crystal's energy, and mustn't be so high that another phase would grow instead. From the competing phases that the structure search had relaxed in its learned potential, those that bound this region were picked, with the pure elements, and calculated with the supercells' settings. Each takes the form that that potential puts lowest at 0 K, or a nearly equal one, so molecular elements are solids or lone molecules with no thermal energy. A U suits ions and not metals, so the pure metals that have one, and their alloys, may be far too high, the more so if they ran without moments. That shifts their Δμ and every value against the pure elements, but cancels under any condition that those phases don't bound. A phase whose cell had already been relaxed in DFT, for the crystal's stability, keeps that cell, and only its atoms move. A large or difficult phase's cell was relaxed in the machine-learned potential that the table names, and only its atoms in DFT.

VASP's last line for each phase is this, with the cell that it's for.

```
Sr8Ge4O16       1 F= -.34367191E+03 E0= -.34367191E+03  d E =-.435244E-45
O36Ge12Sr12     1 F= -.70267259E+03 E0= -.70267259E+03  d E =-.598175E-26
Sr4Ru4O12       1 F= -.26534092E+03 E0= -.26534027E+03  d E =-.129308E-02  mag=     8.0013
Sr4Ti4Ge4O20    1 F= -.37264290E+03 E0= -.37264290E+03  d E =-.293851E-34
O6Ti2Sr2        1 F= -.12470686E+03 E0= -.12470686E+03  d E =-.234396E-44
Ru2O4           1 F= -.77476504E+02 E0= -.77471582E+02  d E =-.984302E-02
Ti2             1 F= -.25395693E+02 E0= -.25391303E+02  d E =-.878019E-02
Ge2             1 F= -.27570389E+02 E0= -.27570388E+02  d E =-.188582E-05
Sr1             1 F= -.14837438E+02 E0= -.14833116E+02  d E =-.864406E-02
Sr12Ru6O27      1 F= -.58232511E+03 E0= -.58232511E+03  d E =-.245624E-40  mag=    18.0016
Sr10Ru8O30      1 F= -.61292417E+03 E0= -.61292417E+03  d E =-.217202E-23  mag=    24.0070
O6Ti1Sr2Ru1     1 F= -.12879941E+03 E0= -.12879933E+03  d E =-.154616E-03  mag=     2.0000
Ru2             1 F= -.46824328E+02 E0= -.46819408E+02  d E =-.983972E-02
O2              1 F= -.11352063E+02 E0= -.11352063E+02  d E =-.307837E-23  mag=     2.0000
```

A phase's energy is its E0 over its atoms, and its formation energy is that less the pure elements' in the same proportions. For the crystal that is −12.3709 − (0.2000 × (−14.8331) + 0.1000 × (−12.6957) + 0.0667 × (−13.7852) + 0.0333 × (−23.4097) + 0.6000 × (−5.6760)) = −3.030 eV per atom.

| Phase | Space group | Energy (eV/atom) | Formation energy (eV/atom) | In the learned potential | Source | Wall time |
|---|---|---|---|---|---|---|
| Sr₂GeO₄ | P2_1/c | −12.2740 | −2.823 | −2.851 | DFT | 5 min on 60 CPU cores, with the cell's relaxation |
| SrGeO₃ | P-1 | −11.7112 | −2.582 | −2.639 | DFT | 43 min on 60 CPU cores, with the cell held |
| SrRuO₃ | Pnma | −13.2670 | −2.213 | −1.959 | DFT | 28 min on 60 CPU cores, with the cell's relaxation |
| SrTiGeO₅ | P2_1/c | −11.6451 | −2.933 | −2.899 | DFT | 15 min on 60 CPU cores, with the cell's relaxation |
| SrTiO₃ | I4/mcm | −12.4707 | −3.559 | −3.437 | DFT | 16 min on 16 CPU cores, with the cell held |
| RuO₂ | P4_2/mnm | −12.9119 | −1.325 | −1.041 | DFT | 10 min on 16 CPU cores, with the cell's relaxation |
| Ti | P6_3/mmc | −12.6957 | 0.000 | 0.000 | DFT | 56 s on 16 CPU cores, with the cell's relaxation |
| Ge | Fd-3m | −13.7852 | 0.000 | 0.000 | DFT | 2 min on 16 CPU cores, with the cell's relaxation |
| Sr | Fm-3m | −14.8331 | 0.000 | 0.000 | DFT | 1 min on 16 CPU cores, with the cell's relaxation |
| Sr₄Ru₂O₉ | P321 | −12.9406 | −2.458 | −2.238 | DFT, in PET-MAD's cell | 57 min on 60 CPU cores, with the cell held |
| Sr₅Ru₄O₁₅ | P-3c1 | −12.7693 | −2.230 | −1.957 | DFT, in PET-MAD's cell | 19 min on 60 CPU cores, with the cell held |
| Sr₂TiRuO₆ | Fm-3m | −12.8799 | −2.897 | −2.710 | DFT | 45 min on 16 CPU cores, with the cell held |
| Ru | P6_3/mmc | −23.4097 | 0.000 | 0.000 | DFT | 3 min on 16 CPU cores, with the cell's relaxation |
| O | a lone molecule | −5.6760 | 0.000 | 0.000 | DFT | 9 min on 16 CPU cores, with the cell held |
| Sr₆Ti₃Ge₂RuO₁₈ | Cc | −12.3709 | −3.030 |  | DFT |  |

With these settings the crystal lies 17 meV per atom below a mixture of SrGeO₃, SrTiO₃ and Sr₂TiRuO₆, so it has a region of its own.

Writing Δμ for a potential less the pure element's, the crystal requires 0.2000 Δμ(Sr) + 0.1000 Δμ(Ti) + 0.0667 Δμ(Ge) + 0.0333 Δμ(Ru) + 0.6000 Δμ(O) = −3.030 eV. The region's corners are these, in eV.

| Δμ(Sr) | Δμ(Ti) | Δμ(Ge) | Δμ(Ru) | Δμ(O) | Phases that it touches |
|---|---|---|---|---|---|
| −7.30 | −10.49 | −5.67 | −4.25 | 0.00 | SrTiGeO₅, SrTiO₃, Sr₅Ru₄O₁₅, O |
| −6.85 | −10.95 | −6.07 | −4.82 | 0.00 | Sr₂GeO₄, SrGeO₃, SrTiO₃, Sr₅Ru₄O₁₅, O |
| −4.44 | −6.11 | −1.23 | 0.00 | −2.42 | Sr₂GeO₄, SrGeO₃, SrTiO₃, Ru |
| −4.31 | −6.62 | −1.99 | 0.00 | −2.29 | Sr₂GeO₄, SrTiO₃, Sr₂TiRuO₆, Ru |
| −5.02 | −6.11 | −1.23 | 0.00 | −2.22 | SrGeO₃, SrTiGeO₅, SrTiO₃, Ru |
| −7.28 | −10.56 | −5.63 | −4.28 | 0.00 | SrGeO₃, SrTiGeO₅, Sr₅Ru₄O₁₅, O |
| −7.24 | −10.56 | −5.67 | −4.44 | 0.00 | SrGeO₃, SrTiGeO₅, SrTiO₃, O |
| −7.08 | −9.76 | −5.03 | −3.33 | −0.32 | SrTiGeO₅, SrTiO₃, RuO₂, Sr₅Ru₄O₁₅ |
| −5.27 | −8.55 | −3.92 | −1.93 | −1.33 | Sr₂GeO₄, SrTiO₃, Sr₄Ru₂O₉, Sr₂TiRuO₆ |
| −5.65 | −8.74 | −3.65 | −1.80 | −1.20 | Sr₂GeO₄, SrGeO₃, SrRuO₃, Sr₅Ru₄O₁₅ |
| −5.37 | −6.58 | −1.58 | 0.00 | −1.99 | SrGeO₃, SrTiGeO₅, RuO₂, Ru |
| −5.10 | −6.94 | −1.85 | 0.00 | −1.99 | SrGeO₃, SrRuO₃, RuO₂, Ru |
| −6.00 | −8.65 | −3.79 | −1.80 | −1.09 | SrRuO₃, RuO₂, Sr₅Ru₄O₁₅, Sr₂TiRuO₆ |
| −4.53 | −6.84 | −1.99 | 0.00 | −2.18 | Sr₂GeO₄, SrRuO₃, Sr₂TiRuO₆, Ru |
| −5.41 | −6.43 | −1.70 | 0.00 | −1.99 | SrTiGeO₅, SrTiO₃, RuO₂, Ru |
| −5.10 | −6.84 | −1.99 | 0.00 | −1.99 | SrRuO₃, RuO₂, Sr₂TiRuO₆, Ru |
| −5.38 | −8.55 | −3.69 | −1.70 | −1.33 | Sr₂GeO₄, SrRuO₃, Sr₄Ru₂O₉, Sr₂TiRuO₆ |
| −6.28 | −10.13 | −5.35 | −3.80 | −0.46 | Sr₂GeO₄, SrTiO₃, Sr₄Ru₂O₉, Sr₅Ru₄O₁₅ |
| −4.75 | −6.94 | −1.85 | 0.00 | −2.11 | Sr₂GeO₄, SrGeO₃, SrRuO₃, Ru |
| −6.39 | −8.98 | −4.35 | −2.36 | −0.81 | SrTiO₃, RuO₂, Sr₅Ru₄O₁₅, Sr₂TiRuO₆ |

Two conditions are followed in full, each the mean of the corners at one extreme. O-rich, where the crystal touches O, has Δμ = −7.17 eV for Sr, −10.64 eV for Ti, −5.76 eV for Ge, −4.45 eV for Ru and 0.00 eV for O. O-poor, where the crystal touches Sr₂GeO₄, SrGeO₃, SrTiO₃ and Ru, has Δμ = −4.44 eV for Sr, −6.11 eV for Ti, −1.23 eV for Ge, 0.00 eV for Ru and −2.42 eV for O.

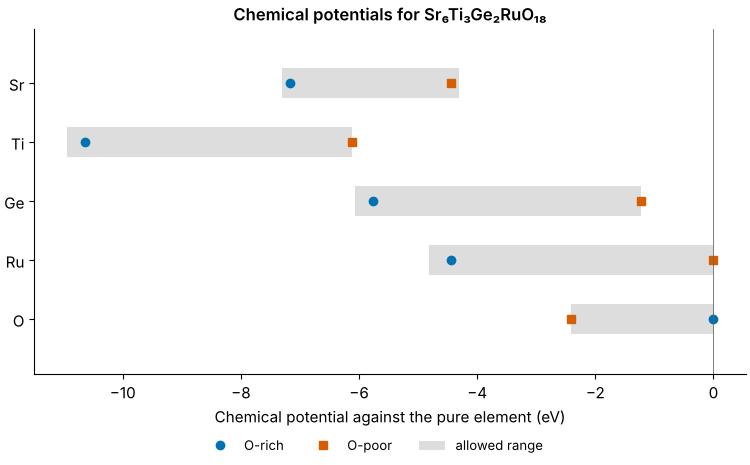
The range over which each element's chemical potential can vary, and its values under the two conditions that are used. The ranges aren't independent, since the potentials must add up to the crystal's own energy.

### Choosing each defect's site

The small cell has 30 distinct sites, and the widest corners of the atoms' Voronoi cells give 8 distinct voids. Its vectors are (4.740, −8.197, −0.001), (4.740, 8.197, −0.001) and (−3.173, 0.000, 8.928) Å.

| Site | Fractional coordinates | In the small cell | Nearest atom (Å) |
|---|---|---|---|
| Sr1 | 0.706 0.875 0.624 | 2 |  |
| Sr2 | 0.622 0.454 0.371 | 2 |  |
| Sr3 | 0.539 0.041 0.122 | 2 |  |
| Sr4 | 0.959 0.126 0.374 | 2 |  |
| Sr5 | 0.790 0.289 0.873 | 2 |  |
| Sr6 | 0.206 0.372 0.122 | 2 |  |
| Ti1 | 0.833 0.003 0.000 | 2 |  |
| Ti2 | 0.664 0.163 0.497 | 2 |  |
| Ti3 | 0.329 0.497 0.497 | 2 |  |
| Ge1 | 0.081 0.248 0.748 | 2 |  |
| Ge2 | 0.915 0.416 0.249 | 2 |  |
| Ru1 | 0.747 0.582 0.747 | 2 |  |
| O1 | 0.621 0.957 0.870 | 2 |  |
| O2 | 0.958 0.125 0.869 | 2 |  |
| O3 | 0.790 0.790 0.871 | 2 |  |
| O4 | 0.534 0.538 0.620 | 2 |  |
| O5 | 0.876 0.710 0.620 | 2 |  |
| O6 | 0.707 0.375 0.622 | 2 |  |
| O7 | 0.453 0.124 0.373 | 2 |  |
| O8 | 0.792 0.293 0.371 | 2 |  |
| O9 | 0.624 0.960 0.376 | 2 |  |
| O10 | 0.876 0.208 0.626 | 2 |  |
| O11 | 0.202 0.371 0.626 | 2 |  |
| O12 | 0.040 0.044 0.623 | 2 |  |
| O13 | 0.710 0.373 0.126 | 2 |  |
| O14 | 0.040 0.539 0.127 | 2 |  |
| O15 | 0.876 0.212 0.124 | 2 |  |
| O16 | 0.117 0.455 0.372 | 2 |  |
| O17 | 0.451 0.619 0.373 | 2 |  |
| O18 | 0.285 0.284 0.371 | 2 |  |
| void 1 | 0.663 0.664 0.496 | 2 | 1.95 |
| void 2 | 0.747 0.081 0.248 | 2 | 1.94 |
| void 3 | 0.748 0.580 0.247 | 2 | 1.93 |
| void 4 | 0.833 0.497 0.000 | 2 | 1.93 |
| void 5 | 0.411 0.412 0.749 | 2 | 1.93 |
| void 6 | 0.918 0.917 0.747 | 2 | 1.93 |
| void 7 | 0.832 0.500 0.496 | 2 | 1.93 |
| void 8 | 0.665 0.164 0.998 | 2 | 1.93 |

Every vacancy, interstitial and antisite was first relaxed, shaken and neutral, in the potential PET-MAD, with the far atoms held, and the lowest site of each kind went on to DFT. Cations and anions were put on one another's sites only where their electronegativities are close. Such a potential knows no charge states, so a charged defect may prefer another site. The table gives the energy that it returned for each, in eV, with a star where the relaxation hadn't ended. The perfect supercell's was −480.671.

| Defect | Sites | Chosen |
|---|---|---|
| Sr vacancy | Sr1 −471.366; Sr2 −471.373; Sr3 −471.296; Sr4 −471.342; Sr5 −471.297; Sr6 −471.346 | Sr2 |
| Sr interstitial | void 1 −478.102; void 2 −477.724; void 3 −478.099; void 4 −477.738; void 5 −478.159; void 6 −477.977; void 7 −478.167; void 8 −477.857 | void 7 |
| Sr-on-Ti antisite | Ti1 −467.825; Ti2 −467.842; Ti3 −467.818 | Ti2 |
| Sr-on-Ge antisite | Ge1 −473.824; Ge2 −473.743* | Ge1 |
| Sr-on-Ru antisite | Ru1 −471.917 | Ru1 |
| Ti vacancy | Ti1 −461.677; Ti2 −461.653; Ti3 −461.667 | Ti1 |
| Ti interstitial | void 1 −486.090; void 2 −485.900; void 3 −486.237; void 4 −486.022; void 5 −486.106; void 6 −486.087; void 7 −486.055; void 8 −485.200 | void 3 |
| Ti-on-Sr antisite | Sr1 −484.082; Sr2 −484.123*; Sr3 −484.153; Sr4 −484.122; Sr5 −484.287; Sr6 −484.270 | Sr5 |
| Ti-on-Ge antisite | Ge1 −487.578; Ge2 −487.575 | Ge1 |
| Ti-on-Ru antisite | Ru1 −485.857 | Ru1 |
| Ge vacancy | Ge1 −467.603; Ge2 −467.604 | Ge2 |
| Ge interstitial | void 1 −479.646; void 2 −479.673; void 3 −480.003; void 4 −479.636; void 5 −480.009; void 6 −479.077; void 7 −479.654; void 8 −479.918 | void 5 |
| Ge-on-Sr antisite | Sr1 −478.199; Sr2 −478.155; Sr3 −478.131; Sr4 −478.072; Sr5 −478.076; Sr6 −478.147 | Sr1 |
| Ge-on-Ti antisite | Ti1 −472.941; Ti2 −472.976; Ti3 −472.943 | Ti2 |
| Ge-on-Ru antisite | Ru1 −478.931 | Ru1 |
| Ru vacancy | Ru1 −464.936 | Ru1 |
| Ru interstitial | void 1 −484.580; void 2 −484.449; void 3 −484.743; void 4 −484.511; void 5 −484.637; void 6 −484.602; void 7 −484.565; void 8 −483.934 | void 3 |
| Ru-on-Sr antisite | Sr1 −480.151*; Sr2 −480.235; Sr3 −476.782*; Sr4 −476.934*; Sr5 −476.904*; Sr6 −478.091* | Sr2 |
| Ru-on-Ti antisite | Ti1 −475.263; Ti2 −475.365; Ti3 −475.255 | Ti2 |
| Ru-on-Ge antisite | Ge1 −482.486; Ge2 −482.479 | Ge1 |
| O vacancy | O1 −471.560; O2 −471.528; O3 −470.782; O4 −470.801; O5 −470.774; O6 −470.771; O7 −471.636; O8 −471.615; O9 −470.759; O10 −471.617; O11 −471.527; O12 −471.620; O13 −471.560; O14 −471.620; O15 −471.527; O16 −471.526; O17 −470.781; O18 −471.604 | O7 |
| O interstitial | void 1 −484.151; void 2 −484.048; void 3 −484.226; void 4 −484.283; void 5 −484.263; void 6 −484.265; void 7 −484.272; void 8 −484.128 | void 4 |

Together these 106 relaxations took 3 min of wall time on 60 CPU cores.

### How a charged supercell is read

A charged supercell has a neutralising background, and its charge meets its own images. The correction is that of Kumagai and Oba: the energy of a point charge's lattice in the permittivity above is taken away, and so is q times the constant by which the potential at the far atoms differs from that point charge's. The scatter about that constant, to which strain, shifted layers and any carrier held far from the defect also add, goes into the error bar. One thing is added to their method. A host atom whose potential misses the far atoms' median by over 1.5 V, and five times their median miss, has usually changed its charge or its bonds. So it and its nearest neighbours aren't counted among the far atoms.

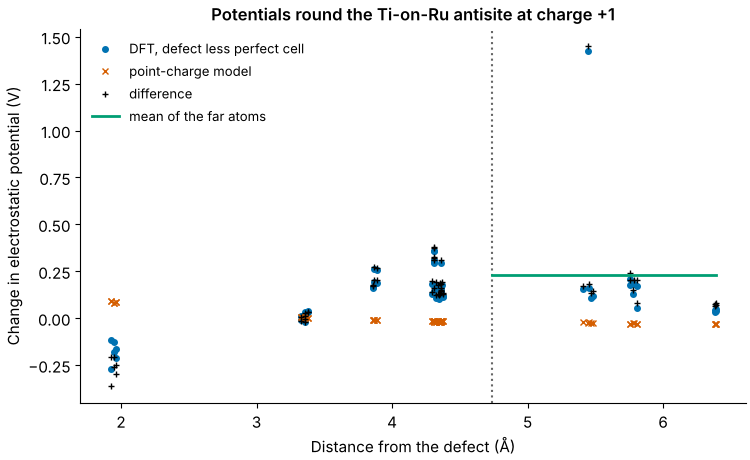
The change in potential at each atom round the Ti-on-Ru antisite at charge +1, against that of a screened point charge. Beyond the dotted line, at 4.73 Å, the difference averages 0.230 V and scatters by 0.331 V.

Each defect's orbitals are measured from the perfect supercell's highest filled level, 4.541 eV, after aligning the two cells' mean potentials. Those well inside its gap, which ends at 1.23 eV on this scale, are listed, with the last filled and first empty ones. That highest level isn't E_v, since the supercell's one k-point misses the true band edges. In the same functional those lie at −0.01 and 1.00 eV on this scale. Atoms are numbered as in each supercell.

An orbital spans 1/Σw² atoms, where w are its shares in the atoms' spheres. The perfect supercell's highest filled and lowest empty orbitals span 4.8 and 5. A carrier counts as gone to a band if its orbital spans over 40% as many atoms as that band's, and lies no more than 0.35 eV into the gap from it. If the orbital closely resembles the band's own, twice that depth is allowed. An orbital that spans at most 12 atoms, and is centred within 3.2 Å of the defect, always counts as the defect's own. So does one that is mostly on a single ion, or whose band's edge is itself a level of single ions.

### The defects, one by one

Each energy's error bar adds these in quadrature, in this order: its change with the second sampling of k, the charge times the scatter of the far atoms' potentials, and the energy that the optimiser still expected to gain, or that of the last three steps where a large force was left. The sum goes up to the next 0.01 eV, unless it's within 0.003 eV of the one below, and is never under 0.01 eV. In VASP's lines F is the free energy and E0 the energy without smearing, which is the one used, and the count of steps starts again whenever the program did. Each defect's first charges were guessed from its ions' nominal charges or valence electrons, and go up to three steps towards neutral or just past it. The cheaper defects at least got a further charge where the last was stable and wouldn't repel another carrier, or lost a carrier to a band, and some a second start where two charges had relaxed to different structures. Where a cation can lose or gain a lone pair, a charge two away from the nominal one was also started that way, though its carriers may have ended elsewhere, as its orbitals show. A transition level's error bar is found in the same way, from the difference of its two states' changes with k and from their other parts, over the change of charge.

The nominal charges, +2 for Sr, +4 for Ti, +4 for Ge, +4 for Ru and −2 for O, balance the formula and choose the charges and dopants that are tried. They needn't be the ions' real ones.

#### The Sr vacancy, on site Sr2

##### Charge +1

VASP printed this energy after each step of the relaxation, in eV, and then these last iterations.

```
   1 F= -.72115587E+03 E0= -.72115023E+03  d E =-.112721E-01  mag=     5.9136
   1 F= -.72056658E+03 E0= -.72056620E+03  d E =-.720567E+03  mag=     7.0000
   2 F= -.72329936E+03 E0= -.72329716E+03  d E =-.723299E+03  mag=     6.8296
   3 F= -.72343770E+03 E0= -.72343485E+03  d E =-.723438E+03  mag=     6.7580
   4 F= -.72361956E+03 E0= -.72361517E+03  d E =-.723620E+03  mag=     6.5211
   5 F= -.72363376E+03 E0= -.72362820E+03  d E =-.723634E+03  mag=     6.1353
   6 F= -.72370364E+03 E0= -.72370364E+03  d E =-.723704E+03  mag=     5.0000
   7 F= -.72368185E+03 E0= -.72368185E+03  d E =-.723682E+03  mag=     5.0000
   8 F= -.72375197E+03 E0= -.72375197E+03  d E =-.723752E+03  mag=     5.0000
   9 F= -.72371972E+03 E0= -.72371972E+03  d E =-.723720E+03  mag=     5.0000
  10 F= -.72377420E+03 E0= -.72377420E+03  d E =-.723774E+03  mag=     5.0000
  11 F= -.72376984E+03 E0= -.72376984E+03  d E =-.723770E+03  mag=     5.0000
  12 F= -.72378001E+03 E0= -.72378001E+03  d E =-.723780E+03  mag=     5.0000
  13 F= -.72376524E+03 E0= -.72376524E+03  d E =-.723765E+03  mag=     5.0000
  14 F= -.72378015E+03 E0= -.72378015E+03  d E =-.723780E+03  mag=     5.0000
  15 F= -.72367382E+03 E0= -.72367382E+03  d E =-.723674E+03  mag=     5.0000
  16 F= -.72378379E+03 E0= -.72378379E+03  d E =-.723784E+03  mag=     5.0000
  17 F= -.72377903E+03 E0= -.72377903E+03  d E =-.723779E+03  mag=     5.0000
  18 F= -.72378225E+03 E0= -.72378225E+03  d E =-.723782E+03  mag=     5.0000
  19 F= -.72377769E+03 E0= -.72377769E+03  d E =-.723778E+03  mag=     5.0000
   1 F= -.72377882E+03 E0= -.72377882E+03  d E =-.881060E-14  mag=     5.0000

       N       E                     dE             d eps       ncg     rms          rms(c)
DAV:   1    -0.723778817274E+03   -0.72378E+03   -0.37198E-04   544   0.747E-02    0.630E-02
DAV:   2    -0.723778823638E+03   -0.63636E-05   -0.90974E-05   512   0.281E-02    0.563E-02
DAV:   3    -0.723778824221E+03   -0.58295E-06   -0.24492E-05   496   0.154E-02
   1 F= -.72377882E+03 E0= -.72377882E+03  d E =-.881060E-14  mag=     5.0000

  free  energy   TOTEN  =      -723.77882422 eV
  energy  without entropy=     -723.77882422  energy(sigma->0) =     -723.77882422
```

It started from the perfect crystal's positions, with the bonds round one or two ions bent to hold the extra charge, slightly shaken. In 21 steps F fell by 2.62 eV, E0 ended at −723.7788 eV, and the largest force ended at 0.150 eV/Å. The cell's moment is 5.00 μB, against 4.00 without the defect. The relaxation and the second sampling of k took 21 min of wall time on 16 CPU cores.

Its atoms are O 1 to 36, Ti 37 to 42, Ge 43 to 46, Sr 47 to 57 and Ru 58 to 59. These are the relaxed atoms nearest to the defect, and any others that moved far, with the moments that VASP found in their spheres.

| Atom | From the defect (Å) | Offset x, y, z (Å) | Moved (Å) | Moment (μB) |
|---|---|---|---|---|
| O20 | 2.78 | 0.01 2.78 0.00 | 0.05 | 0.08 |
| O13 | 2.78 | 2.41 1.39 0.02 | 0.04 | 0.08 |
| O23 | 2.78 | −1.64 0.01 −2.25 | 0.08 | 0.00 |
| O4 | 2.78 | −0.79 1.37 2.29 | 0.09 | 0.07 |
| O8 | 2.79 | 0.03 −2.79 −0.01 | 0.08 | 0.00 |
| O7 | 2.79 | −2.43 −1.37 −0.01 | 0.08 | 0.01 |
| O6 | 2.79 | −0.80 −1.39 2.29 | 0.07 | 0.11 |
| O5 | 2.80 | 1.58 0.00 2.31 | 0.11 | 0.04 |
| O15 | 2.81 | 2.42 −1.41 0.00 | 0.05 | 0.01 |
| O30 | 2.81 | 0.84 1.40 −2.28 | 0.10 | 0.14 |
| O16 | 2.81 | 0.84 −1.41 −2.28 | 0.09 | 0.00 |
| O21 | 2.81 | −2.44 1.39 0.00 | 0.04 | 0.02 |
| Ti38 | 3.25 | −1.53 −2.65 1.08 | 0.11 | 0.00 |
| Ti42 | 3.25 | −0.07 −0.04 −3.25 | 0.11 | 0.00 |
| Ru58 | 3.32 | 0.00 0.04 3.32 | 0.05 | 1.62 |

VASP's levels round the last filled one were these, in eV.

```
 spin component 1
 k-point     1 :       0.1470    0.1870    0.2500
  band No.  band energies     occupation
    206       2.8760      1.00000
    207       2.8920      1.00000
    208       2.9384      1.00000
    209       2.9891      1.00000
    210       3.0307      1.00000
    211       3.0383      1.00000
    212       3.3482      0.00000
    213       6.2896      0.00000
    214       6.4923      0.00000
    215       6.5533      0.00000
    216       6.5705      0.00000
    217       6.6194      0.00000
 spin component 2
 k-point     1 :       0.1470    0.1870    0.2500
  band No.  band energies     occupation
    201       2.7311      1.00000
    202       2.8065      1.00000
    203       2.8182      1.00000
    204       2.8982      1.00000
    205       3.0238      1.00000
    206       3.0500      1.00000
    207       4.3628      0.00000
    208       4.6874      0.00000
    209       4.7012      0.00000
    210       4.9512      0.00000
    211       5.0075      0.00000
    212       5.0843      0.00000
```

The mean potential at the atoms differs from the perfect cell's so that +0.466 eV is added to each, and the perfect cell's highest filled level, 4.541 eV, is taken away. The shares are from VASP's projections on the atoms.

| Spin | Band | Level (eV) | Filling | Atoms spanned | Largest shares |
|---|---|---|---|---|---|
| up | 211 | −1.04 | 1.00 | 15 | Ru59 16%, Ru58 12%, O32 6% |
| up | 212 | −0.73 | 0.00 | 6.3 | Ru58 34%, O5 12%, O4 10% |
| down | 206 | −1.02 | 1.00 | 29.3 | O35 7%, O8 6%, O36 5% |
| down | 207 | 0.29 | 0.00 | 3 | Ru58 55%, Ru59 9%, O32 6% |
| down | 208 | 0.61 | 0.00 | 3.2 | Ru58 54%, Ru59 9%, O5 4% |
| down | 209 | 0.63 | 0.00 | 2.9 | Ru58 57%, Ru59 6%, O6 5% |
| down | 210 | 0.88 | 0.00 | 3 | Ru59 56%, Ru58 8%, O13 6% |
| down | 211 | 0.93 | 0.00 | 2.6 | Ru59 61%, O13 6%, O30 6% |
| down | 212 | 1.01 | 0.00 | 3.4 | Ru59 51%, Ru58 12%, O30 5% |

The orbital that holds the hole, or part of it, spans 6.3 atoms and lies near the valence band's edge, so the hole has gone to the band. From this start the defect doesn't localise that carrier, so this isn't counted as a charge state of its own. The carrier is taken as free, which leaves out any weaker binding.

##### Charge 0

VASP printed this energy after each step of the relaxation, in eV, and then these last iterations.

```
   1 F= -.71788134E+03 E0= -.71788134E+03  d E =-.942614E-36  mag=     6.0001
   1 F= -.71892860E+03 E0= -.71892860E+03  d E =-.718929E+03  mag=     6.0020
   2 F= -.72025262E+03 E0= -.72025262E+03  d E =-.720253E+03  mag=     6.0022
   3 F= -.72003696E+03 E0= -.72003696E+03  d E =-.720037E+03  mag=     6.0014
   4 F= -.72053862E+03 E0= -.72053862E+03  d E =-.720539E+03  mag=     6.0003
   5 F= -.72053793E+03 E0= -.72053793E+03  d E =-.720538E+03  mag=     6.0003
   6 F= -.72055434E+03 E0= -.72055434E+03  d E =-.720554E+03  mag=     6.0000
   7 F= -.72055420E+03 E0= -.72055420E+03  d E =-.720554E+03  mag=     5.9997
   8 F= -.72055557E+03 E0= -.72055557E+03  d E =-.720556E+03  mag=     6.0004
   1 F= -.72055569E+03 E0= -.72055569E+03  d E =-.182755E-25  mag=     6.0000

       N       E                     dE             d eps       ncg     rms          rms(c)
...
DAV:   2    -0.720584840410E+03    0.12976E-01   -0.12216E-01   936   0.106E+00    0.956E-01
DAV:   3    -0.720570201535E+03    0.14639E-01   -0.12016E-02  1128   0.444E-01    0.684E-01
DAV:   4    -0.720555248519E+03    0.14953E-01   -0.41894E-02  1040   0.765E-01    0.214E-01
DAV:   5    -0.720555978287E+03   -0.72977E-03   -0.15401E-02  1048   0.328E-01    0.224E-01
DAV:   6    -0.720555766953E+03    0.21133E-03   -0.22044E-03  1176   0.120E-01    0.130E-01
DAV:   7    -0.720555688504E+03    0.78449E-04   -0.41745E-04   712   0.724E-02
   1 F= -.72055569E+03 E0= -.72055569E+03  d E =-.182755E-25  mag=     6.0000

  free  energy   TOTEN  =      -720.55568850 eV
  energy  without entropy=     -720.55568850  energy(sigma->0) =     -720.55568850
```

It has 2 holes more than the nominal charges would give. It started from PET-MAD's structure, with the bonds round one or two ions bent to hold the extra charge, slightly shaken. In 10 steps F fell by 2.67 eV, E0 ended at −720.5557 eV, and the largest force ended at 0.036 eV/Å. The cell's moment is 6.00 μB, against 4.00 without the defect. The relaxation and the second sampling of k took 13 min of wall time on 16 CPU cores.

Its atoms are O 1 to 36, Ti 37 to 42, Ge 43 to 46, Sr 47 to 57 and Ru 58 to 59. These are the relaxed atoms nearest to the defect, and any others that moved far, with the moments that VASP found in their spheres.

| Atom | From the defect (Å) | Offset x, y, z (Å) | Moved (Å) | Moment (μB) |
|---|---|---|---|---|
| O23 | 2.78 | −1.63 0.00 −2.25 | 0.07 | 0.00 |
| O20 | 2.79 | 0.00 2.79 −0.01 | 0.06 | 0.13 |
| O6 | 2.79 | −0.79 −1.39 2.29 | 0.07 | 0.10 |
| O7 | 2.80 | −2.43 −1.38 −0.01 | 0.08 | 0.01 |
| O13 | 2.80 | 2.42 1.40 0.01 | 0.05 | 0.13 |
| O16 | 2.80 | 0.83 −1.42 −2.27 | 0.08 | 0.01 |
| O8 | 2.80 | 0.02 −2.80 −0.01 | 0.09 | 0.01 |
| O15 | 2.81 | 2.42 −1.42 0.00 | 0.06 | 0.01 |
| O21 | 2.81 | −2.44 1.39 0.00 | 0.04 | 0.01 |
| O30 | 2.81 | 0.84 1.40 −2.28 | 0.10 | 0.13 |
| O4 | 2.81 | −0.80 1.41 2.30 | 0.08 | 0.13 |
| O5 | 2.82 | 1.62 0.01 2.31 | 0.10 | 0.13 |
| Ti38 | 3.26 | −1.54 −2.66 1.09 | 0.10 | 0.00 |
| Ti42 | 3.27 | −0.05 −0.04 −3.26 | 0.09 | 0.00 |
| Ru59 | 3.31 | 1.58 2.70 −1.09 | 0.04 | 2.08 |

VASP's levels round the last filled one were these, in eV.

```
 spin component 1
 k-point     1 :       0.1470    0.1870    0.2500
  band No.  band energies     occupation
    207       2.9194      1.00000
    208       2.9667      1.00000
    209       3.0018      1.00000
    210       3.0275      1.00000
    211       3.0839      1.00000
    212       3.1516      1.00000
    213       6.3129      0.00000
    214       6.4998      0.00000
    215       6.5697      0.00000
    216       6.6139      0.00000
    217       6.6326      0.00000
    218       6.6523      0.00000
 spin component 2
 k-point     1 :       0.1470    0.1870    0.2500
  band No.  band energies     occupation
    201       2.8140      1.00000
    202       2.8386      1.00000
    203       2.8671      1.00000
    204       2.9149      1.00000
    205       3.0358      1.00000
    206       3.0979      1.00000
    207       4.8653      0.00000
    208       4.9295      0.00000
    209       5.0278      0.00000
    210       5.0937      0.00000
    211       5.2518      0.00000
    212       5.3171      0.00000
```

The mean potential at the atoms differs from the perfect cell's so that +0.414 eV is added to each, and the perfect cell's highest filled level, 4.541 eV, is taken away. The shares are from VASP's projections on the atoms.

| Spin | Band | Level (eV) | Filling | Atoms spanned | Largest shares |
|---|---|---|---|---|---|
| up | 212 | −0.97 | 1.00 | 12.8 | Ru58 17%, Ru59 14%, O5 8% |
| up | 213 | 2.19 | 0.00 | 9.8 | Ru58 19%, Ru59 18%, Ti38 11% |
| down | 206 | −1.03 | 1.00 | 30.6 | O35 6%, O8 6%, O10 5% |
| down | 207 | 0.74 | 0.00 | 4.7 | Ru59 35%, Ru58 28%, Ti40 5% |
| down | 208 | 0.80 | 0.00 | 4.6 | Ru59 34%, Ru58 31%, Ti42 3% |
| down | 209 | 0.90 | 0.00 | 4.2 | Ru58 44%, Ru59 18%, Ti38 4% |
| down | 210 | 0.97 | 0.00 | 4.1 | Ru59 45%, Ru58 18%, O13 4% |
| down | 211 | 1.13 | 0.00 | 4.8 | Ru58 34%, Ru59 29%, Ti38 6% |

E_defect − E_perfect = −720.5557 − (−742.3800) = 21.824 eV.

With the second sampling of k the same atoms gave this.

```
   1 F= -.72030547E+03 E0= -.72030547E+03  d E =-.118916E-11  mag=     6.0000
```

There the difference is −720.3055 − (−742.1869) = 21.881 eV. The error bar is √(0.057² + 0.001²), which is rounded to 0.06 eV.

Against the pure elements, with E_F = 0, E_f = 21.824 + (−14.833) = 6.99 ± 0.06 eV. It becomes 6.99 + (−7.17) = −0.18 eV when O-rich and 6.99 + (−4.44) = 2.55 eV when O-poor.

##### Charge −1

VASP printed this energy after each step of the relaxation, in eV, and then these last iterations.

```
   1 F= -.71435261E+03 E0= -.71435261E+03  d E =-.643728E-40  mag=     5.0000
   1 F= -.71274478E+03 E0= -.71274478E+03  d E =-.712745E+03  mag=     5.0009
   2 F= -.71582659E+03 E0= -.71582659E+03  d E =-.715827E+03  mag=     5.0002
   3 F= -.71585638E+03 E0= -.71585638E+03  d E =-.715856E+03  mag=     4.9981
   4 F= -.71594916E+03 E0= -.71594916E+03  d E =-.715949E+03  mag=     4.9991
   5 F= -.71593983E+03 E0= -.71593983E+03  d E =-.715940E+03  mag=     5.0001
   6 F= -.71596330E+03 E0= -.71596330E+03  d E =-.715963E+03  mag=     5.0010
   7 F= -.71596186E+03 E0= -.71596186E+03  d E =-.715962E+03  mag=     5.0010
   8 F= -.71596455E+03 E0= -.71596455E+03  d E =-.715965E+03  mag=     4.9996
   1 F= -.71596439E+03 E0= -.71596439E+03  d E =-.750043E-16  mag=     5.0000

       N       E                     dE             d eps       ncg     rms          rms(c)
...
DAV:   2    -0.715988406248E+03    0.12314E-01   -0.10037E-01   928   0.996E-01    0.893E-01
DAV:   3    -0.715975183858E+03    0.13222E-01   -0.12990E-02  1120   0.474E-01    0.592E-01
DAV:   4    -0.715964133915E+03    0.11050E-01   -0.40239E-02  1080   0.749E-01    0.219E-01
DAV:   5    -0.715964668644E+03   -0.53473E-03   -0.10887E-02   968   0.286E-01    0.205E-01
DAV:   6    -0.715964445087E+03    0.22356E-03   -0.22848E-03  1272   0.119E-01    0.111E-01
DAV:   7    -0.715964388555E+03    0.56532E-04   -0.25406E-04   576   0.556E-02
   1 F= -.71596439E+03 E0= -.71596439E+03  d E =-.750043E-16  mag=     5.0000

  free  energy   TOTEN  =      -715.96438855 eV
  energy  without entropy=     -715.96438855  energy(sigma->0) =     -715.96438855
```

It has 1 hole more than the nominal charges would give. It started from the perfect crystal's positions, with the bonds round one or two ions bent to hold the extra charge, slightly shaken. In 10 steps F fell by 1.61 eV, E0 ended at −715.9644 eV, and the largest force ended at 0.042 eV/Å. The cell's moment is 5.00 μB, against 4.00 without the defect. The relaxation and the second sampling of k took 17 min of wall time on 16 CPU cores.

Its atoms are O 1 to 36, Ti 37 to 42, Ge 43 to 46, Sr 47 to 57 and Ru 58 to 59. These are the relaxed atoms nearest to the defect, and any others that moved far, with the moments that VASP found in their spheres.

| Atom | From the defect (Å) | Offset x, y, z (Å) | Moved (Å) | Moment (μB) |
|---|---|---|---|---|
| O23 | 2.78 | −1.64 0.00 −2.25 | 0.06 | 0.00 |
| O6 | 2.78 | −0.78 −1.38 2.29 | 0.06 | 0.10 |
| O16 | 2.79 | 0.83 −1.43 −2.25 | 0.07 | 0.00 |
| O7 | 2.79 | −2.43 −1.38 0.00 | 0.08 | 0.01 |
| O30 | 2.80 | 0.83 1.41 −2.27 | 0.09 | 0.13 |
| O8 | 2.80 | 0.02 −2.80 −0.01 | 0.09 | 0.01 |
| O21 | 2.81 | −2.44 1.39 −0.01 | 0.04 | 0.01 |
| O20 | 2.81 | 0.00 2.81 −0.02 | 0.07 | 0.13 |
| O13 | 2.81 | 2.43 1.40 0.00 | 0.06 | 0.14 |
| O15 | 2.81 | 2.43 −1.42 0.00 | 0.07 | 0.01 |
| O4 | 2.82 | −0.81 1.45 2.27 | 0.07 | 0.05 |
| O5 | 2.83 | 1.67 0.01 2.28 | 0.08 | 0.05 |
| Ti38 | 3.26 | −1.53 −2.66 1.10 | 0.10 | 0.01 |
| Ti42 | 3.29 | −0.02 −0.04 −3.29 | 0.07 | −0.01 |
| Ru59 | 3.32 | 1.58 2.71 −1.09 | 0.03 | 2.04 |

VASP's levels round the last filled one were these, in eV.

```
 spin component 1
 k-point     1 :       0.1470    0.1870    0.2500
  band No.  band energies     occupation
    207       2.9756      1.00000
    208       3.0365      1.00000
    209       3.0844      1.00000
    210       3.2521      1.00000
    211       3.3046      1.00000
    212       3.6799      1.00000
    213       6.4943      0.00000
    214       6.6017      0.00000
    215       6.6611      0.00000
    216       6.6862      0.00000
    217       6.7157      0.00000
    218       6.7465      0.00000
 spin component 2
 k-point     1 :       0.1470    0.1870    0.2500
  band No.  band energies     occupation
    202       2.8535      1.00000
    203       2.8913      1.00000
    204       2.9360      1.00000
    205       3.0410      1.00000
    206       3.1218      1.00000
    207       4.2199      1.00000
    208       5.0457      0.00000
    209       5.1021      0.00000
    210       5.1425      0.00000
    211       5.4121      0.00000
    212       5.5236      0.00000
    213       6.6842      0.00000
```

The mean potential at the atoms differs from the perfect cell's so that +0.361 eV is added to each, and the perfect cell's highest filled level, 4.541 eV, is taken away. The shares are from VASP's projections on the atoms.

| Spin | Band | Level (eV) | Filling | Atoms spanned | Largest shares |
|---|---|---|---|---|---|
| up | 212 | −0.50 | 1.00 | 3.9 | Ru58 48%, O5 9%, O4 8% |
| up | 213 | 2.31 | 0.00 | 8.9 | Ru59 25%, Ti42 11%, Ti39 10% |
| down | 207 | 0.04 | 1.00 | 2.9 | Ru58 58%, O32 6%, O5 5% |
| down | 208 | 0.87 | 0.00 | 3.1 | Ru59 55%, Ru58 9%, O20 5% |
| down | 209 | 0.92 | 0.00 | 2.7 | Ru59 60%, O13 5%, O20 4% |
| down | 210 | 0.96 | 0.00 | 2.6 | Ru59 61%, O13 5%, O28 3% |

VASP's potentials at the atoms were these, in eV.

```
       1 -73.8752       2 -74.0339       3 -74.2937       4 -74.1878       5 -74.1404
       6 -74.4407       7 -73.9332       8 -73.9100       9 -74.2814      10 -73.6822
      11 -73.8459      12 -73.7201      13 -74.3707      14 -73.6432      15 -73.8760
      16 -73.8598      17 -73.7897      18 -74.0170      19 -73.6809      20 -74.3735
      21 -73.9222      22 -73.9047      23 -73.8721      24 -73.8598      25 -74.2437
      26 -73.8029      27 -73.8680      28 -74.2699      29 -74.2623      30 -74.3757
      31 -73.6860      32 -73.9458      33 -73.8747      34 -73.8337      35 -73.6663
      36 -73.6829      37 -58.3150      38 -58.2982      39 -58.1593      40 -58.1642
      41 -58.2383      42 -58.2686      43 -36.1676      44 -36.2040      45 -36.2096
      46 -36.1554      47 -39.6212      48 -39.5758      49 -39.3972      50 -39.6388
      51 -39.4812      52 -39.5847      53 -39.4863      54 -39.5661      55 -39.5195
      56 -39.5557      57 -39.3695      58 -69.3595      59 -70.4579
```

The point-charge model gives +0.069 eV for the images. Beyond 4.73 Å the 25 far atoms' potentials differ from the model's by +0.273 V, with a scatter of 0.087 V. So E_corr = 0.069 − (−1)(0.273) = +0.343 eV.

E_defect − E_perfect = −715.9644 − (−742.3800) = 26.416 eV.

With the second sampling of k the same atoms gave this.

```
   1 F= -.71576097E+03 E0= -.71576097E+03  d E =-.140682E-37  mag=     4.9999
```

There the difference is −715.7610 − (−742.1869) = 26.426 eV. The error bar is √(0.010² + 0.087² + 0.001²), which is rounded to 0.09 eV.

Against the pure elements, with E_F = 0, E_f = 26.416 + (0.343) + (−14.833) + (−1)(4.532) = 7.39 ± 0.09 eV. It becomes 7.39 + (−7.17) = 0.23 eV when O-rich and 7.39 + (−4.44) = 2.96 eV when O-poor.

##### Charge −2

VASP printed this energy after each step of the relaxation, in eV, and then these last iterations.

```
   1 F= -.71026469E+03 E0= -.71026469E+03  d E =-.323876E-37  mag=     4.0000
   1 F= -.70810693E+03 E0= -.70810693E+03  d E =-.708107E+03  mag=     4.0001
   2 F= -.71128742E+03 E0= -.71128742E+03  d E =-.711287E+03  mag=     4.0000
   3 F= -.71127935E+03 E0= -.71127935E+03  d E =-.711279E+03  mag=     4.0003
   4 F= -.71132498E+03 E0= -.71132498E+03  d E =-.711325E+03  mag=     4.0000
   5 F= -.71132364E+03 E0= -.71132364E+03  d E =-.711324E+03  mag=     4.0000
   6 F= -.71133176E+03 E0= -.71133176E+03  d E =-.711332E+03  mag=     4.0000
   7 F= -.71133104E+03 E0= -.71133104E+03  d E =-.711331E+03  mag=     4.0001
   8 F= -.71133282E+03 E0= -.71133282E+03  d E =-.711333E+03  mag=     4.0000
   1 F= -.71133253E+03 E0= -.71133253E+03  d E =-.173331E-26  mag=     4.0000

       N       E                     dE             d eps       ncg     rms          rms(c)
...
DAV:   3    -0.711357887231E+03    0.32724E-01   -0.28494E-02  1128   0.740E-01    0.809E-01
DAV:   4    -0.711332115241E+03    0.25772E-01   -0.12151E-01  1104   0.126E+00    0.331E-01
DAV:   5    -0.711333899580E+03   -0.17843E-02   -0.32082E-02   952   0.492E-01    0.347E-01
DAV:   6    -0.711332554296E+03    0.13453E-02   -0.12067E-02  1128   0.278E-01    0.155E-01
DAV:   7    -0.711332650273E+03   -0.95978E-04   -0.19503E-03  1032   0.130E-01    0.115E-01
DAV:   8    -0.711332534575E+03    0.11570E-03   -0.67471E-04   800   0.101E-01
   1 F= -.71133253E+03 E0= -.71133253E+03  d E =-.173331E-26  mag=     4.0000

  free  energy   TOTEN  =      -711.33253457 eV
  energy  without entropy=     -711.33253457  energy(sigma->0) =     -711.33253457
```

At this charge every ion could keep its nominal one. It started from the perfect crystal's positions, slightly shaken. In 10 steps F fell by 1.07 eV, E0 ended at −711.3325 eV, and the largest force ended at 0.034 eV/Å. The cell's moment is 4.00 μB, against 4.00 without the defect. The relaxation and the second sampling of k took 14 min of wall time on 16 CPU cores.

Its atoms are O 1 to 36, Ti 37 to 42, Ge 43 to 46, Sr 47 to 57 and Ru 58 to 59. These are the relaxed atoms nearest to the defect, and any others that moved far, with the moments that VASP found in their spheres.

| Atom | From the defect (Å) | Offset x, y, z (Å) | Moved (Å) | Moment (μB) |
|---|---|---|---|---|
| O6 | 2.78 | −0.77 −1.39 2.28 | 0.06 | 0.11 |
| O23 | 2.78 | −1.64 −0.01 −2.25 | 0.07 | 0.00 |
| O7 | 2.79 | −2.43 −1.37 0.01 | 0.07 | 0.01 |
| O8 | 2.79 | 0.02 −2.79 −0.02 | 0.08 | 0.01 |
| O16 | 2.80 | 0.84 −1.44 −2.26 | 0.08 | 0.00 |
| O13 | 2.81 | 2.43 1.40 −0.01 | 0.06 | 0.14 |
| O30 | 2.81 | 0.81 1.37 −2.32 | 0.09 | 0.04 |
| O15 | 2.82 | 2.44 −1.42 −0.01 | 0.07 | 0.01 |
| O5 | 2.83 | 1.68 0.01 2.28 | 0.08 | 0.04 |
| O21 | 2.83 | −2.46 1.39 0.00 | 0.06 | 0.01 |
| O4 | 2.83 | −0.82 1.46 2.28 | 0.08 | 0.04 |
| O20 | 2.83 | −0.04 2.83 0.01 | 0.07 | 0.04 |
| Ti42 | 3.27 | 0.00 −0.01 −3.27 | 0.08 | −0.01 |
| Ti38 | 3.28 | −1.55 −2.68 1.08 | 0.08 | 0.01 |

VASP's levels round the last filled one were these, in eV.

```
 spin component 1
 k-point     1 :       0.1470    0.1870    0.2500
  band No.  band energies     occupation
    207       3.2106      1.00000
    208       3.2755      1.00000
    209       3.3042      1.00000
    210       3.3373      1.00000
    211       3.7412      1.00000
    212       3.7771      1.00000
    213       6.6952      0.00000
    214       6.7287      0.00000
    215       6.7554      0.00000
    216       6.7634      0.00000
    217       6.8169      0.00000
    218       6.8411      0.00000
 spin component 2
 k-point     1 :       0.1470    0.1870    0.2500
  band No.  band energies     occupation
    203       2.9119      1.00000
    204       2.9617      1.00000
    205       3.0474      1.00000
    206       3.1376      1.00000
    207       4.2125      1.00000
    208       4.2571      1.00000
    209       5.4407      0.00000
    210       5.4940      0.00000
    211       5.5365      0.00000
    212       5.5663      0.00000
    213       6.7444      0.00000
    214       6.7867      0.00000
```

The mean potential at the atoms differs from the perfect cell's so that +0.309 eV is added to each, and the perfect cell's highest filled level, 4.541 eV, is taken away. The shares are from VASP's projections on the atoms.

| Spin | Band | Level (eV) | Filling | Atoms spanned | Largest shares |
|---|---|---|---|---|---|
| up | 212 | −0.46 | 1.00 | 5.3 | Ru58 39%, Ru59 13%, O5 7% |
| up | 213 | 2.46 | 0.00 | 10.8 | Ti41 13%, Ti39 13%, Ti42 11% |
| down | 208 | 0.02 | 1.00 | 4.5 | Ru58 40%, Ru59 22%, O32 4% |
| down | 209 | 1.21 | 0.00 | 5 | Ru58 34%, Ru59 28%, Ti38 6% |

VASP's potentials at the atoms were these, in eV.

```
       1 -73.8760       2 -73.9020       3 -74.2617       4 -74.1285       5 -74.1170
       6 -74.3154       7 -73.9190       8 -73.8755       9 -74.0855      10 -73.6777
      11 -73.6581      12 -73.7229      13 -74.3059      14 -73.6430      15 -73.8754
      16 -73.8432      17 -73.8109      18 -73.9595      19 -73.6644      20 -74.0875
      21 -73.8739      22 -73.8911      23 -73.8195      24 -73.8704      25 -74.2623
      26 -73.8214      27 -73.8752      28 -74.2788      29 -74.1599      30 -74.1657
      31 -73.6629      32 -73.9039      33 -73.6923      34 -73.8227      35 -73.6234
      36 -73.6266      37 -58.2144      38 -58.2004      39 -58.1234      40 -58.0313
      41 -58.2151      42 -58.1110      43 -36.1400      44 -36.2118      45 -36.2157
      46 -36.1307      47 -39.7037      48 -39.6639      49 -39.4725      50 -39.7422
      51 -39.5235      52 -39.6649      53 -39.5500      54 -39.6209      55 -39.5941
      56 -39.5934      57 -39.4373      58 -69.2423      59 -69.2358
```

The point-charge model gives +0.277 eV for the images. Beyond 4.73 Å the 25 far atoms' potentials differ from the model's by +0.226 V, with a scatter of 0.079 V. So E_corr = 0.277 − (−2)(0.226) = +0.729 eV.

E_defect − E_perfect = −711.3325 − (−742.3800) = 31.047 eV.

With the second sampling of k the same atoms gave this.

```
   1 F= -.71116197E+03 E0= -.71116197E+03  d E =-.521550E-13  mag=     4.0000
```

There the difference is −711.1620 − (−742.1869) = 31.025 eV. The error bar is √(0.023² + 0.157² + 0.001²), which is rounded to 0.16 eV.

Against the pure elements, with E_F = 0, E_f = 31.047 + (0.729) + (−14.833) + (−2)(4.532) = 7.88 ± 0.16 eV. It becomes 7.88 + (−7.17) = 0.71 eV when O-rich and 7.88 + (−4.44) = 3.44 eV when O-poor.

##### Its transition levels

Its lowest states cross where E_F = (7.39 − (6.99))/1 = 0.40 eV, from 0 to −1 and E_F = (7.88 − (7.39))/1 = 0.49 eV, from −1 to −2.

#### The Sr interstitial, from void 7

##### Charge +2

VASP printed this energy after each step of the relaxation, in eV, and then these last iterations.

```
   1 F= -.76252213E+03 E0= -.76252213E+03  d E =-.318949E-12  mag=     4.0000
   1 F= -.76332410E+03 E0= -.76332410E+03  d E =-.763324E+03  mag=     4.0000
   2 F= -.76345365E+03 E0= -.76345365E+03  d E =-.763454E+03  mag=     4.0000
   3 F= -.76359352E+03 E0= -.76359352E+03  d E =-.763594E+03  mag=     4.0000
   4 F= -.76343028E+03 E0= -.76343028E+03  d E =-.763430E+03  mag=     4.0000
   5 F= -.76362043E+03 E0= -.76362043E+03  d E =-.763620E+03  mag=     4.0000
   6 F= -.76362656E+03 E0= -.76362656E+03  d E =-.763627E+03  mag=     4.0000
   7 F= -.76364183E+03 E0= -.76364183E+03  d E =-.763642E+03  mag=     4.0000
   8 F= -.76364158E+03 E0= -.76364158E+03  d E =-.763642E+03  mag=     4.0000
   9 F= -.76364499E+03 E0= -.76364499E+03  d E =-.763645E+03  mag=     4.0000
  10 F= -.76364447E+03 E0= -.76364447E+03  d E =-.763644E+03  mag=     4.0000
  11 F= -.76364546E+03 E0= -.76364546E+03  d E =-.763645E+03  mag=     4.0000
   1 F= -.76364533E+03 E0= -.76364533E+03  d E =-.541695E-13  mag=     4.0000

       N       E                     dE             d eps       ncg     rms          rms(c)
...
DAV:   4    -0.763644762866E+03    0.17601E-01   -0.77070E-02  1056   0.103E+00    0.315E-01
DAV:   5    -0.763645868776E+03   -0.11059E-02   -0.20049E-02  1000   0.407E-01    0.255E-01
DAV:   6    -0.763645198178E+03    0.67060E-03   -0.86856E-03  1016   0.248E-01    0.160E-01
DAV:   7    -0.763645349905E+03   -0.15173E-03   -0.19602E-03  1176   0.119E-01    0.127E-01
DAV:   8    -0.763645220243E+03    0.12966E-03   -0.10005E-03   888   0.132E-01    0.102E-01
DAV:   9    -0.763645332859E+03   -0.11262E-03   -0.11150E-03   944   0.864E-02
   1 F= -.76364533E+03 E0= -.76364533E+03  d E =-.541695E-13  mag=     4.0000

  free  energy   TOTEN  =      -763.64533286 eV
  energy  without entropy=     -763.64533286  energy(sigma->0) =     -763.64533286
```

At this charge every ion could keep its nominal one. It started from PET-MAD's structure, slightly shaken. In 13 steps F fell by 1.12 eV, E0 ended at −763.6453 eV, and the largest force ended at 0.047 eV/Å. The cell's moment is 4.00 μB, against 4.00 without the defect. The relaxation and the second sampling of k took 15 min of wall time on 16 CPU cores.

Its atoms are O 1 to 36, Ti 37 to 42, Ge 43 to 46, Sr 47 to 59 and Ru 60 to 61. These are the relaxed atoms nearest to the defect, and any others that moved far, with the moments that VASP found in their spheres.

| Atom | From the defect (Å) | Offset x, y, z (Å) | Moved (Å) | Moment (μB) |
|---|---|---|---|---|
| Sr59 (the defect's) | 0.00 | 0.00 0.00 0.00 |  | 0.00 |
| O6 | 2.26 | −1.25 −0.77 1.72 | 0.35 | 0.04 |
| O8 | 2.27 | −0.43 −2.10 −0.73 | 0.23 | 0.00 |
| O5 | 2.27 | 1.31 0.75 1.70 | 0.31 | 0.04 |
| O15 | 2.27 | 2.05 −0.68 −0.70 | 0.22 | 0.00 |
| Sr48 | 2.44 | −0.93 1.71 −1.48 | 1.21 | 0.00 |
| O4 | 2.71 | −1.21 2.07 1.26 | 0.28 | 0.06 |
| O7 | 2.80 | −2.67 −0.38 −0.73 | 0.23 | 0.01 |
| O13 | 2.80 | 1.71 2.09 −0.74 | 0.22 | 0.10 |
| Ru60 | 2.81 | −0.46 0.81 2.66 | 0.08 | 1.54 |
| O16 | 2.82 | 0.28 −0.44 −2.77 | 0.23 | 0.01 |
| Ge44 | 2.91 | 1.12 −1.92 −1.87 | 0.04 | 0.00 |
| Sr55 | 2.93 | 1.19 −2.08 1.69 | 0.28 | 0.00 |
| Ti38 | 2.96 | −2.11 −2.02 0.44 | 0.15 | 0.00 |

These pairs are much closer than any of their kind in the perfect crystal: Sr–Sr at 2.44 Å, Ru–Sr at 2.81 Å, Sr–Ru at 2.82 Å and Sr–Sr at 2.93 Å.

VASP's levels round the last filled one were these, in eV.

```
 spin component 1
 k-point     1 :       0.1470    0.1870    0.2500
  band No.  band energies     occupation
    215       3.5354      1.00000
    216       3.6671      1.00000
    217       3.7071      1.00000
    218       3.8033      1.00000
    219       3.8994      1.00000
    220       4.1462      1.00000
    221       6.9760      0.00000
    222       7.0687      0.00000
    223       7.1278      0.00000
    224       7.1804      0.00000
    225       7.2257      0.00000
    226       7.2735      0.00000
 spin component 2
 k-point     1 :       0.1470    0.1870    0.2500
  band No.  band energies     occupation
    211       3.2620      1.00000
    212       3.3368      1.00000
    213       3.4362      1.00000
    214       3.5122      1.00000
    215       4.3771      1.00000
    216       4.6678      1.00000
    217       5.8203      0.00000
    218       5.8683      0.00000
    219       5.9323      0.00000
    220       6.0160      0.00000
    221       7.0610      0.00000
    222       7.1155      0.00000
```

The mean potential at the atoms differs from the perfect cell's so that −0.210 eV is added to each, and the perfect cell's highest filled level, 4.541 eV, is taken away. The shares are from VASP's projections on the atoms.

| Spin | Band | Level (eV) | Filling | Atoms spanned | Largest shares |
|---|---|---|---|---|---|
| up | 220 | −0.60 | 1.00 | 6.9 | Ru61 26%, Ru60 25%, O29 7% |
| up | 221 | 2.23 | 0.00 | 5.9 | Ti40 34%, Ti39 18%, Ru60 11% |
| down | 216 | −0.08 | 1.00 | 5.7 | Ru60 30%, Ru61 28%, O29 5% |
| down | 217 | 1.07 | 0.00 | 4 | Ru60 45%, Ru61 20%, Ti42 4% |
| down | 218 | 1.12 | 0.00 | 4.3 | Ru60 39%, Ru61 27%, Ti41 4% |

VASP's potentials at the atoms were these, in eV.

```
       1 -73.2822       2 -73.2780       3 -73.7142       4 -73.5150       5 -73.5984
       6 -73.6576       7 -73.1647       8 -73.1784       9 -73.9292      10 -73.4588
      11 -73.5560      12 -73.5712      13 -73.5733      14 -73.6272      15 -73.2560
      16 -73.2393      17 -73.3874      18 -73.3405      19 -73.4574      20 -73.5667
      21 -73.3211      22 -73.2792      23 -73.3079      24 -73.5321      25 -73.8972
      26 -73.3404      27 -73.2976      28 -73.8779      29 -73.6669      30 -73.5206
      31 -73.4967      32 -73.9327      33 -73.6023      34 -73.5123      35 -73.5120
      36 -73.5548      37 -57.5978      38 -57.6545      39 -57.7043      40 -57.6814
      41 -57.7407      42 -57.6667      43 -35.6189      44 -35.6464      45 -35.6818
      46 -35.6047      47 -38.8179      48 -38.7019      49 -38.7447      50 -38.5115
      51 -38.8279      52 -38.6642      53 -39.0635      54 -38.4354      55 -39.0801
      56 -38.6807      57 -38.7990      58 -38.5161      59 -38.6847      60 -68.8742
      61 -68.8435
```

The point-charge model gives +0.277 eV for the images. Beyond 4.73 Å the 18 far atoms' potentials differ from the model's by −0.098 V, with a scatter of 0.150 V. So E_corr = 0.277 − (+2)(−0.098) = +0.473 eV.

E_defect − E_perfect = −763.6453 − (−742.3800) = −21.265 eV.

With the second sampling of k the same atoms gave this.

```
   1 F= -.76343596E+03 E0= -.76343596E+03  d E =-.253267E-31  mag=     4.0000
```

There the difference is −763.4360 − (−742.1869) = −21.249 eV. The error bar is √(0.016² + 0.301² + 0.001²), which is rounded to 0.30 eV.

Against the pure elements, with E_F = 0, E_f = −21.265 + (0.473) − (−14.833) + (+2)(4.532) = 3.10 ± 0.30 eV. It becomes 3.10 − (−7.17) = 10.27 eV when O-rich and 3.10 − (−4.44) = 7.54 eV when O-poor.

##### Charge +1

VASP printed this energy after each step of the relaxation, in eV, and then these last iterations.

```
   1 F= -.75677511E+03 E0= -.75677511E+03  d E =-.294504E-43  mag=     2.9996
   1 F= -.75741696E+03 E0= -.75741696E+03  d E =-.757417E+03  mag=     2.9992
   2 F= -.75657778E+03 E0= -.75657778E+03  d E =-.756578E+03  mag=     2.9994
   3 F= -.75800072E+03 E0= -.75800072E+03  d E =-.758001E+03  mag=     3.0000
   4 F= -.75816905E+03 E0= -.75816905E+03  d E =-.758169E+03  mag=     2.9999
   5 F= -.75818476E+03 E0= -.75818476E+03  d E =-.758185E+03  mag=     3.0000
   6 F= -.75823036E+03 E0= -.75823036E+03  d E =-.758230E+03  mag=     3.0000
   7 F= -.75823243E+03 E0= -.75823243E+03  d E =-.758232E+03  mag=     3.0002
   8 F= -.75824316E+03 E0= -.75824316E+03  d E =-.758243E+03  mag=     2.9999
   9 F= -.75824342E+03 E0= -.75824342E+03  d E =-.758243E+03  mag=     2.9999
  10 F= -.75824555E+03 E0= -.75824555E+03  d E =-.758246E+03  mag=     3.0001
  11 F= -.75824536E+03 E0= -.75824536E+03  d E =-.758245E+03  mag=     3.0003
  12 F= -.75824616E+03 E0= -.75824616E+03  d E =-.758246E+03  mag=     3.0000
   1 F= -.75824599E+03 E0= -.75824599E+03  d E =-.430745E-45  mag=     3.0000

       N       E                     dE             d eps       ncg     rms          rms(c)
...
DAV:   2    -0.758283116647E+03    0.12832E-01   -0.15498E-01   952   0.119E+00    0.103E+00
DAV:   3    -0.758258900220E+03    0.24216E-01   -0.23088E-02  1072   0.671E-01    0.614E-01
DAV:   4    -0.758245649751E+03    0.13250E-01   -0.52253E-02  1040   0.830E-01    0.256E-01
DAV:   5    -0.758246316486E+03   -0.66673E-03   -0.14290E-02  1064   0.344E-01    0.204E-01
DAV:   6    -0.758245924692E+03    0.39179E-03   -0.48243E-03  1008   0.191E-01    0.136E-01
DAV:   7    -0.758245994976E+03   -0.70284E-04   -0.10724E-03  1048   0.955E-02
   1 F= -.75824599E+03 E0= -.75824599E+03  d E =-.430745E-45  mag=     3.0000

  free  energy   TOTEN  =      -758.24599498 eV
  energy  without entropy=     -758.24599498  energy(sigma->0) =     -758.24599498
```

It has 1 electron more than the nominal charges would give. It started from PET-MAD's structure, with the bonds round one or two ions bent to hold the extra charge, slightly shaken. In 14 steps F fell by 1.47 eV, E0 ended at −758.2460 eV, and the largest force ended at 0.033 eV/Å. The cell's moment is 3.00 μB, against 4.00 without the defect. The relaxation and the second sampling of k took 20 min of wall time on 16 CPU cores.

Its atoms are O 1 to 36, Ti 37 to 42, Ge 43 to 46, Sr 47 to 59 and Ru 60 to 61. These are the relaxed atoms nearest to the defect, and any others that moved far, with the moments that VASP found in their spheres.

| Atom | From the defect (Å) | Offset x, y, z (Å) | Moved (Å) | Moment (μB) |
|---|---|---|---|---|
| Sr59 (the defect's) | 0.00 | 0.00 0.00 0.00 |  | 0.00 |
| O6 | 2.26 | −1.29 −0.77 1.68 | 0.34 | 0.03 |
| O5 | 2.26 | 1.36 0.78 1.64 | 0.31 | 0.00 |
| O8 | 2.28 | −0.44 −2.10 −0.75 | 0.22 | 0.00 |
| O15 | 2.28 | 2.05 −0.69 −0.72 | 0.22 | 0.00 |
| Sr48 | 2.45 | −0.93 1.69 −1.50 | 1.21 | 0.00 |
| O4 | 2.70 | −1.23 2.09 1.19 | 0.29 | 0.03 |
| Ru60 | 2.78 | −0.46 0.80 2.62 | 0.07 | 0.84 |
| O13 | 2.81 | 1.71 2.09 −0.77 | 0.21 | 0.09 |
| O7 | 2.81 | −2.68 −0.39 −0.75 | 0.22 | 0.01 |
| O16 | 2.82 | 0.27 −0.44 −2.77 | 0.25 | 0.00 |
| Ge44 | 2.92 | 1.12 −1.93 −1.88 | 0.04 | 0.00 |
| Sr55 | 2.92 | 1.20 −2.08 1.66 | 0.28 | 0.00 |
| Ti38 | 2.95 | −2.11 −2.02 0.43 | 0.15 | 0.00 |
| O30 | 4.03 | 0.32 2.34 −3.27 | 0.30 | 0.03 |

These pairs are much closer than any of their kind in the perfect crystal: Sr–Sr at 2.45 Å, Ru–Sr at 2.78 Å, Sr–Ru at 2.82 Å and Sr–Sr at 2.92 Å.

VASP's levels round the last filled one were these, in eV.

```
 spin component 1
 k-point     1 :       0.1470    0.1870    0.2500
  band No.  band energies     occupation
    215       3.7141      1.00000
    216       3.8081      1.00000
    217       3.9932      1.00000
    218       4.1451      1.00000
    219       4.4968      1.00000
    220       4.6716      1.00000
    221       7.0991      0.00000
    222       7.1702      0.00000
    223       7.2222      0.00000
    224       7.2689      0.00000
    225       7.3032      0.00000
    226       7.3716      0.00000
 spin component 2
 k-point     1 :       0.1470    0.1870    0.2500
  band No.  band energies     occupation
    212       3.3542      1.00000
    213       3.4489      1.00000
    214       3.5264      1.00000
    215       4.4889      1.00000
    216       4.8228      1.00000
    217       5.0118      1.00000
    218       5.9713      0.00000
    219       6.0224      0.00000
    220       6.3288      0.00000
    221       7.1373      0.00000
    222       7.1928      0.00000
    223       7.2440      0.00000
```

The mean potential at the atoms differs from the perfect cell's so that −0.258 eV is added to each, and the perfect cell's highest filled level, 4.541 eV, is taken away. The shares are from VASP's projections on the atoms.

| Spin | Band | Level (eV) | Filling | Atoms spanned | Largest shares |
|---|---|---|---|---|---|
| up | 220 | −0.13 | 1.00 | 2.7 | Ru60 60%, O32 5%, O5 4% |
| up | 221 | 2.30 | 0.00 | 4.5 | Ti40 40%, Ti39 23%, Ti42 6% |
| down | 217 | 0.21 | 1.00 | 2.7 | Ru60 59%, Ru61 6%, O32 4% |
| down | 218 | 1.17 | 0.00 | 2.3 | Ru61 65%, Ti38 5%, Ti41 4% |

VASP's potentials at the atoms were these, in eV.

```
       1 -73.2908       2 -73.2746       3 -73.6185       4 -73.3884       5 -73.4656
       6 -73.5763       7 -73.1489       8 -73.1845       9 -73.8696      10 -73.4599
      11 -73.5631      12 -73.5475      13 -73.4897      14 -73.5013      15 -73.2496
      16 -73.2203      17 -73.3616      18 -73.2547      19 -73.3478      20 -73.5655
      21 -73.3064      22 -73.2718      23 -73.2241      24 -73.5090      25 -73.7390
      26 -73.3170      27 -73.3104      28 -73.7815      29 -73.6168      30 -73.4997
      31 -73.4549      32 -73.8037      33 -73.5596      34 -73.4792      35 -73.5002
      36 -73.5607      37 -57.4901      38 -57.5852      39 -57.5848      40 -57.6136
      41 -57.6000      42 -57.4626      43 -35.6300      44 -35.6381      45 -35.6518
      46 -35.6110      47 -38.9238      48 -38.7473      49 -38.8095      50 -38.5678
      51 -38.9169      52 -38.7466      53 -39.1166      54 -38.5337      55 -39.1986
      56 -38.7836      57 -38.8883      58 -38.5768      59 -38.7086      60 -67.5102
      61 -68.7635
```

The point-charge model gives +0.069 eV for the images. Beyond 4.73 Å the 18 far atoms' potentials differ from the model's by −0.143 V, with a scatter of 0.146 V. So E_corr = 0.069 − (+1)(−0.143) = +0.212 eV.

E_defect − E_perfect = −758.2460 − (−742.3800) = −15.866 eV.

With the second sampling of k the same atoms gave this.

```
   1 F= -.75807127E+03 E0= -.75807127E+03  d E =-.466322E-33  mag=     3.0000
```

There the difference is −758.0713 − (−742.1869) = −15.884 eV. The error bar is √(0.018² + 0.146² + 0.001²), which is rounded to 0.15 eV.

Against the pure elements, with E_F = 0, E_f = −15.866 + (0.212) − (−14.833) + (+1)(4.532) = 3.71 ± 0.15 eV. It becomes 3.71 − (−7.17) = 10.88 eV when O-rich and 3.71 − (−4.44) = 8.15 eV when O-poor.

##### Charge 0

VASP printed this energy after each step of the relaxation, in eV, and then these last iterations.

```
   1 F= -.74989516E+03 E0= -.74989516E+03  d E =-.434356E-21  mag=     2.0013
   1 F= -.75164767E+03 E0= -.75164767E+03  d E =-.751648E+03  mag=     2.0000
   2 F= -.75071425E+03 E0= -.75071425E+03  d E =-.750714E+03  mag=     2.0000
   3 F= -.75215156E+03 E0= -.75215156E+03  d E =-.752152E+03  mag=     2.0000
   4 F= -.75231015E+03 E0= -.75231015E+03  d E =-.752310E+03  mag=     2.0000
   5 F= -.75234117E+03 E0= -.75234117E+03  d E =-.752341E+03  mag=     2.0000
   6 F= -.75239419E+03 E0= -.75239419E+03  d E =-.752394E+03  mag=     2.0000
   7 F= -.75240037E+03 E0= -.75240037E+03  d E =-.752400E+03  mag=     2.0000
   8 F= -.75240910E+03 E0= -.75240910E+03  d E =-.752409E+03  mag=     2.0000
   9 F= -.75241150E+03 E0= -.75241150E+03  d E =-.752412E+03  mag=     2.0000
  10 F= -.75241399E+03 E0= -.75241399E+03  d E =-.752414E+03  mag=     2.0000
  11 F= -.75241447E+03 E0= -.75241447E+03  d E =-.752414E+03  mag=     2.0000
  12 F= -.75241522E+03 E0= -.75241522E+03  d E =-.752415E+03  mag=     2.0000
  13 F= -.75241532E+03 E0= -.75241532E+03  d E =-.752415E+03  mag=     2.0000
  14 F= -.75241578E+03 E0= -.75241578E+03  d E =-.752416E+03  mag=     2.0000
   1 F= -.75241592E+03 E0= -.75241592E+03  d E =-.142380E-22  mag=     2.0000

       N       E                     dE             d eps       ncg     rms          rms(c)
...
DAV:   2    -0.752455070097E+03    0.13640E-01   -0.15075E-01   996   0.108E+00    0.112E+00
DAV:   3    -0.752428729547E+03    0.26341E-01   -0.23259E-02  1096   0.596E-01    0.666E-01
DAV:   4    -0.752415074861E+03    0.13655E-01   -0.53881E-02  1048   0.759E-01    0.212E-01
DAV:   5    -0.752416025554E+03   -0.95069E-03   -0.13542E-02  1056   0.325E-01    0.186E-01
DAV:   6    -0.752415914145E+03    0.11141E-03   -0.29866E-03  1104   0.136E-01    0.120E-01
DAV:   7    -0.752415920798E+03   -0.66528E-05   -0.46717E-04   740   0.673E-02
   1 F= -.75241592E+03 E0= -.75241592E+03  d E =-.142380E-22  mag=     2.0000

  free  energy   TOTEN  =      -752.41592080 eV
  energy  without entropy=     -752.41592080  energy(sigma->0) =     -752.41592080
```

It has 2 electrons more than the nominal charges would give. It started from PET-MAD's structure, with the bonds round one or two ions bent to hold the extra charge, slightly shaken. In 16 steps F fell by 2.52 eV, E0 ended at −752.4159 eV, and the largest force ended at 0.039 eV/Å. The cell's moment is 2.00 μB, against 4.00 without the defect. The relaxation and the second sampling of k took 17 min of wall time on 16 CPU cores.

Its atoms are O 1 to 36, Ti 37 to 42, Ge 43 to 46, Sr 47 to 59 and Ru 60 to 61. These are the relaxed atoms nearest to the defect, and any others that moved far, with the moments that VASP found in their spheres.

| Atom | From the defect (Å) | Offset x, y, z (Å) | Moved (Å) | Moment (μB) |
|---|---|---|---|---|
| Sr59 (the defect's) | 0.00 | 0.00 0.00 0.00 |  | 0.00 |
| O6 | 2.24 | −1.27 −0.85 1.64 | 0.38 | 0.00 |
| O5 | 2.26 | 1.39 0.78 1.60 | 0.31 | 0.01 |
| O8 | 2.29 | −0.43 −2.10 −0.80 | 0.20 | 0.00 |
| O15 | 2.30 | 2.05 −0.69 −0.76 | 0.20 | 0.00 |
| Sr48 | 2.45 | −0.89 1.67 −1.55 | 1.21 | 0.00 |
| O4 | 2.67 | −1.20 2.11 1.11 | 0.31 | 0.01 |
| Ru60 | 2.74 | −0.44 0.79 2.59 | 0.07 | 0.02 |
| O7 | 2.79 | −2.65 −0.38 −0.78 | 0.23 | 0.00 |
| O13 | 2.82 | 1.73 2.08 −0.80 | 0.22 | 0.09 |
| O16 | 2.87 | 0.30 −0.45 −2.82 | 0.25 | 0.00 |
| Sr55 | 2.92 | 1.21 −2.10 1.62 | 0.28 | 0.00 |
| Ti38 | 2.94 | −2.08 −2.04 0.41 | 0.16 | 0.00 |
| Ge44 | 2.95 | 1.14 −1.94 −1.91 | 0.03 | 0.00 |

These pairs are much closer than any of their kind in the perfect crystal: Sr–Sr at 2.45 Å, Ru–Sr at 2.74 Å, Sr–Ru at 2.82 Å and Sr–Sr at 2.92 Å.

VASP's levels round the last filled one were these, in eV.

```
 spin component 1
 k-point     1 :       0.1470    0.1870    0.2500
  band No.  band energies     occupation
    215       3.7756      1.00000
    216       3.8545      1.00000
    217       4.0697      1.00000
    218       5.0549      1.00000
    219       5.2975      1.00000
    220       5.3326      1.00000
    221       7.2198      0.00000
    222       7.2597      0.00000
    223       7.3215      0.00000
    224       7.3543      0.00000
    225       7.4078      0.00000
    226       7.4851      0.00000
 spin component 2
 k-point     1 :       0.1470    0.1870    0.2500
  band No.  band energies     occupation
    213       3.4654      1.00000
    214       3.5361      1.00000
    215       4.5713      1.00000
    216       5.0916      1.00000
    217       5.3231      1.00000
    218       5.3560      1.00000
    219       6.0432      0.00000
    220       6.0915      0.00000
    221       7.2354      0.00000
    222       7.2706      0.00000
    223       7.3353      0.00000
    224       7.3805      0.00000
```

The mean potential at the atoms differs from the perfect cell's so that −0.304 eV is added to each, and the perfect cell's highest filled level, 4.541 eV, is taken away. The shares are from VASP's projections on the atoms.

| Spin | Band | Level (eV) | Filling | Atoms spanned | Largest shares |
|---|---|---|---|---|---|
| up | 218 | 0.21 | 1.00 | 2.3 | Ru60 66%, O3 4%, O32 4% |
| up | 219 | 0.45 | 1.00 | 2.1 | Ru60 69%, O32 3%, O5 3% |
| up | 220 | 0.49 | 1.00 | 2.1 | Ru60 68%, O3 4%, O4 3% |
| up | 221 | 2.38 | 0.00 | 4.5 | Ti40 38%, Ti39 25%, Ti38 7% |
| down | 216 | 0.25 | 1.00 | 2.5 | Ru60 63%, Ru61 4%, O3 4% |
| down | 217 | 0.48 | 1.00 | 2.2 | Ru60 67%, O3 3%, O32 3% |
| down | 218 | 0.51 | 1.00 | 2.2 | Ru60 67%, O25 3%, O3 3% |
| down | 219 | 1.20 | 0.00 | 2.3 | Ru61 66%, Ti38 5%, O28 4% |

E_defect − E_perfect = −752.4159 − (−742.3800) = −10.036 eV.

With the second sampling of k the same atoms gave this.

```
   1 F= -.75229604E+03 E0= -.75229604E+03  d E =-.385793E-17  mag=     2.0000
```

There the difference is −752.2960 − (−742.1869) = −10.109 eV. The error bar is √(0.073² + 0.001²), which is rounded to 0.08 eV.

Against the pure elements, with E_F = 0, E_f = −10.036 − (−14.833) = 4.80 ± 0.08 eV. It becomes 4.80 − (−7.17) = 11.96 eV when O-rich and 4.80 − (−4.44) = 9.23 eV when O-poor.

##### Its transition levels

Its lowest states cross where E_F = (3.71 − (3.10))/1 = 0.61 eV, from +2 to +1.

#### The Sr-on-Ti antisite, on site Ti2

##### Charge +1

VASP printed this energy after each step of the relaxation, in eV, and then these last iterations.

```
   1 F= -.73504932E+03 E0= -.73504480E+03  d E =-.902606E-02  mag=     5.0000
   1 F= -.74111666E+03 E0= -.74111618E+03  d E =-.741117E+03  mag=     5.0001
   2 F= -.74090192E+03 E0= -.74090192E+03  d E =-.740902E+03  mag=     5.0000
   3 F= -.74157018E+03 E0= -.74157018E+03  d E =-.741570E+03  mag=     5.0000
   4 F= -.74156680E+03 E0= -.74156680E+03  d E =-.741567E+03  mag=     5.0000
   5 F= -.74162850E+03 E0= -.74162850E+03  d E =-.741629E+03  mag=     5.0000
   6 F= -.74162584E+03 E0= -.74162584E+03  d E =-.741626E+03  mag=     5.0000
   7 F= -.74164387E+03 E0= -.74164387E+03  d E =-.741644E+03  mag=     5.0000
   8 F= -.74163775E+03 E0= -.74163775E+03  d E =-.741638E+03  mag=     5.0000
   9 F= -.74165289E+03 E0= -.74165289E+03  d E =-.741653E+03  mag=     5.0000
  10 F= -.74115140E+03 E0= -.74115140E+03  d E =-.741151E+03  mag=     5.0000
  11 F= -.74167930E+03 E0= -.74167930E+03  d E =-.741679E+03  mag=     5.0000
  12 F= -.74136834E+03 E0= -.74136834E+03  d E =-.741368E+03  mag=     5.0000
  13 F= -.74169746E+03 E0= -.74169746E+03  d E =-.741697E+03  mag=     5.0000
  14 F= -.74156378E+03 E0= -.74156378E+03  d E =-.741564E+03  mag=     5.0000
  15 F= -.74172201E+03 E0= -.74172201E+03  d E =-.741722E+03  mag=     5.0000
  16 F= -.74161661E+03 E0= -.74161661E+03  d E =-.741617E+03  mag=     5.0000
  17 F= -.74174218E+03 E0= -.74174218E+03  d E =-.741742E+03  mag=     5.0000
  18 F= -.74172091E+03 E0= -.74172091E+03  d E =-.741721E+03  mag=     5.0000
  19 F= -.74175401E+03 E0= -.74175401E+03  d E =-.741754E+03  mag=     5.0000
  20 F= -.74175798E+03 E0= -.74175798E+03  d E =-.741758E+03  mag=     5.0000
  21 F= -.74166283E+03 E0= -.74166283E+03  d E =-.741663E+03  mag=     5.0000
  22 F= -.74176511E+03 E0= -.74176511E+03  d E =-.741765E+03  mag=     5.0000
  23 F= -.74176555E+03 E0= -.74176555E+03  d E =-.741766E+03  mag=     5.0000
  24 F= -.74169328E+03 E0= -.74169328E+03  d E =-.741693E+03  mag=     5.0000
  25 F= -.74176914E+03 E0= -.74176914E+03  d E =-.741769E+03  mag=     5.0000
  26 F= -.74176161E+03 E0= -.74176161E+03  d E =-.741762E+03  mag=     5.0000
  27 F= -.74177237E+03 E0= -.74177237E+03  d E =-.741772E+03  mag=     5.0000
  28 F= -.74169068E+03 E0= -.74169068E+03  d E =-.741691E+03  mag=     5.0000
  29 F= -.74177443E+03 E0= -.74177443E+03  d E =-.741774E+03  mag=     5.0000
  30 F= -.74176748E+03 E0= -.74176748E+03  d E =-.741767E+03  mag=     5.0000
  31 F= -.74177485E+03 E0= -.74177485E+03  d E =-.741775E+03  mag=     5.0000
  32 F= -.74174690E+03 E0= -.74174690E+03  d E =-.741747E+03  mag=     5.0000
   1 F= -.74177538E+03 E0= -.74177538E+03  d E =-.195038E-23  mag=     5.0000
   1 F= -.74173432E+03 E0= -.74173432E+03  d E =-.859316E-29  mag=     5.0000
   1 F= -.74177733E+03 E0= -.74177733E+03  d E =-.219859E-25  mag=     5.0000

       N       E                     dE             d eps       ncg     rms          rms(c)
DAV:   1    -0.741777310801E+03   -0.74178E+03   -0.34468E-04   528   0.618E-02    0.793E-02
DAV:   2    -0.741777322836E+03   -0.12034E-04   -0.13573E-04   520   0.337E-02    0.778E-02
DAV:   3    -0.741777326710E+03   -0.38747E-05   -0.56428E-05   480   0.233E-02
   1 F= -.74177733E+03 E0= -.74177733E+03  d E =-.219859E-25  mag=     5.0000

  free  energy   TOTEN  =      -741.77732671 eV
  energy  without entropy=     -741.77732671  energy(sigma->0) =     -741.77732671
```

It started from the perfect crystal's positions, with the bonds round one or two ions bent to hold the extra charge, slightly shaken. In 36 steps F fell by 6.73 eV, E0 ended at −741.7773 eV, and the largest force ended at 0.086 eV/Å. The cell's moment is 5.00 μB, against 4.00 without the defect. The relaxation and the second sampling of k took 58 min of wall time on 16 CPU cores.

Its atoms are O 1 to 36, Ti 37 to 41, Ge 42 to 45, Sr 46 to 58 and Ru 59 to 60. These are the relaxed atoms nearest to the defect, and any others that moved far, with the moments that VASP found in their spheres.

| Atom | From the defect (Å) | Offset x, y, z (Å) | Moved (Å) | Moment (μB) |
|---|---|---|---|---|
| Sr46 (the defect's) | 0.00 | 0.00 0.00 0.00 | 0.02 | 0.00 |
| O9 | 2.20 | −0.93 −1.70 −1.04 | 0.40 | 0.15 |
| O7 | 2.20 | −0.97 1.43 −1.37 | 0.30 | 0.00 |
| O35 | 2.21 | −1.73 0.10 1.37 | 0.27 | 0.00 |
| O10 | 2.21 | 0.96 −1.44 1.36 | 0.28 | 0.01 |
| O8 | 2.21 | 1.72 −0.10 −1.38 | 0.30 | 0.00 |
| O6 | 2.21 | 0.99 1.70 1.01 | 0.38 | 0.11 |
| Sr47 | 3.33 | −1.57 −2.70 1.17 | 0.06 | 0.01 |
| Sr49 | 3.33 | −0.01 0.00 −3.33 | 0.03 | 0.00 |
| Sr52 | 3.34 | 0.00 −0.02 3.34 | 0.03 | 0.00 |
| Sr48 | 3.35 | 1.56 2.70 −1.21 | 0.08 | 0.00 |
| Sr57 | 3.35 | −1.63 2.72 1.06 | 0.08 | 0.00 |
| Sr50 | 3.35 | 1.61 −2.73 −1.08 | 0.03 | 0.00 |
| Sr58 | 3.35 | −3.17 0.01 −1.09 | 0.02 | 0.00 |
| Ru59 | 3.96 | 1.60 2.82 2.27 | 0.09 | 1.64 |

VASP's levels round the last filled one were these, in eV.

```
 spin component 1
 k-point     1 :       0.1470    0.1870    0.2500
  band No.  band energies     occupation
    211       3.2100      1.00000
    212       3.2480      1.00000
    213       3.3235      1.00000
    214       3.3450      1.00000
    215       3.4077      1.00000
    216       3.4282      1.00000
    217       3.7275      0.00000
    218       6.7798      0.00000
    219       6.9555      0.00000
    220       7.0458      0.00000
    221       7.0736      0.00000
    222       7.0925      0.00000
 spin component 2
 k-point     1 :       0.1470    0.1870    0.2500
  band No.  band energies     occupation
    206       3.0978      1.00000
    207       3.1464      1.00000
    208       3.1651      1.00000
    209       3.1911      1.00000
    210       3.3105      1.00000
    211       3.3483      1.00000
    212       4.8794      0.00000
    213       5.0092      0.00000
    214       5.2665      0.00000
    215       5.4022      0.00000
    216       5.4685      0.00000
    217       5.5444      0.00000
```

The mean potential at the atoms differs from the perfect cell's so that +0.052 eV is added to each, and the perfect cell's highest filled level, 4.541 eV, is taken away. The shares are from VASP's projections on the atoms.

| Spin | Band | Level (eV) | Filling | Atoms spanned | Largest shares |
|---|---|---|---|---|---|
| up | 216 | −1.06 | 1.00 | 18.5 | Ru60 16%, Ru59 7%, O8 6% |
| up | 217 | −0.76 | 0.00 | 6.2 | Ru59 34%, Ru60 12%, O3 11% |
| down | 211 | −1.14 | 1.00 | 22.7 | O10 9%, O7 8%, O35 7% |
| down | 212 | 0.39 | 0.00 | 2.7 | Ru59 59%, O6 9%, Ru60 6% |
| down | 213 | 0.52 | 0.00 | 3.3 | Ru59 53%, Ru60 12%, O32 6% |
| down | 214 | 0.78 | 0.00 | 2.5 | Ru59 61%, O6 8%, O3 6% |
| down | 215 | 0.91 | 0.00 | 3.4 | Ru60 52%, Ru59 13%, O20 5% |
| down | 216 | 0.98 | 0.00 | 2.6 | Ru60 60%, O9 7%, Ru59 7% |
| down | 217 | 1.05 | 0.00 | 2.4 | Ru60 63%, O9 8%, O30 5% |

The orbital that holds the hole, or part of it, spans 6.2 atoms and lies near the valence band's edge, so the hole has gone to the band. From this start the defect doesn't localise that carrier, so this isn't counted as a charge state of its own. The carrier is taken as free, which leaves out any weaker binding.

##### Charge 0

VASP printed this energy after each step of the relaxation, in eV, and then these last iterations.

```
   1 F= -.73414776E+03 E0= -.73414776E+03  d E =-.156067E-32  mag=     5.9995
   1 F= -.73691508E+03 E0= -.73691508E+03  d E =-.736915E+03  mag=     6.0022
   2 F= -.73764627E+03 E0= -.73764627E+03  d E =-.737646E+03  mag=     5.9984
   3 F= -.73772218E+03 E0= -.73772218E+03  d E =-.737722E+03  mag=     5.9987
   4 F= -.73798957E+03 E0= -.73798957E+03  d E =-.737990E+03  mag=     6.0004
   5 F= -.73793415E+03 E0= -.73793415E+03  d E =-.737934E+03  mag=     6.0003
   6 F= -.73802635E+03 E0= -.73802635E+03  d E =-.738026E+03  mag=     6.0000
   7 F= -.73803944E+03 E0= -.73803944E+03  d E =-.738039E+03  mag=     5.9997
   8 F= -.73807777E+03 E0= -.73807777E+03  d E =-.738078E+03  mag=     6.0003
   9 F= -.73808959E+03 E0= -.73808959E+03  d E =-.738090E+03  mag=     6.0002
  10 F= -.73812169E+03 E0= -.73812169E+03  d E =-.738122E+03  mag=     6.0004
  11 F= -.73812531E+03 E0= -.73812531E+03  d E =-.738125E+03  mag=     5.9998
  12 F= -.73813228E+03 E0= -.73813228E+03  d E =-.738132E+03  mag=     5.9997
  13 F= -.73813792E+03 E0= -.73813792E+03  d E =-.738138E+03  mag=     6.0002
  14 F= -.73814512E+03 E0= -.73814512E+03  d E =-.738145E+03  mag=     6.0000
  15 F= -.73816272E+03 E0= -.73816272E+03  d E =-.738163E+03  mag=     5.9998
  16 F= -.73816616E+03 E0= -.73816616E+03  d E =-.738166E+03  mag=     6.0000
  17 F= -.73819101E+03 E0= -.73819101E+03  d E =-.738191E+03  mag=     5.9998
  18 F= -.73819870E+03 E0= -.73819870E+03  d E =-.738199E+03  mag=     6.0001
  19 F= -.73819837E+03 E0= -.73819837E+03  d E =-.738198E+03  mag=     5.9999
  20 F= -.73820205E+03 E0= -.73820205E+03  d E =-.738202E+03  mag=     5.9999
   1 F= -.73820169E+03 E0= -.73820169E+03  d E =-.121211E-47  mag=     6.0000

       N       E                     dE             d eps       ncg     rms          rms(c)
...
DAV:   3    -0.738265152992E+03    0.14019E+00   -0.11009E-01   996   0.132E+00    0.143E+00
DAV:   4    -0.738197139306E+03    0.68014E-01   -0.27958E-01  1016   0.172E+00    0.452E-01
DAV:   5    -0.738202223468E+03   -0.50842E-02   -0.66214E-02   960   0.733E-01    0.438E-01
DAV:   6    -0.738201752549E+03    0.47092E-03   -0.14178E-02  1288   0.294E-01    0.294E-01
DAV:   7    -0.738201623585E+03    0.12896E-03   -0.19624E-03   928   0.141E-01    0.237E-01
DAV:   8    -0.738201687095E+03   -0.63510E-04   -0.11953E-03   944   0.106E-01
   1 F= -.73820169E+03 E0= -.73820169E+03  d E =-.121211E-47  mag=     6.0000

  free  energy   TOTEN  =      -738.20168710 eV
  energy  without entropy=     -738.20168710  energy(sigma->0) =     -738.20168710
```

It has 2 holes more than the nominal charges would give. It started from PET-MAD's structure, with the bonds round one or two ions bent to hold the extra charge, slightly shaken. In 22 steps F fell by 4.05 eV, E0 ended at −738.2017 eV, and the largest force ended at 0.042 eV/Å. The cell's moment is 6.00 μB, against 4.00 without the defect. The relaxation and the second sampling of k took 30 min of wall time on 16 CPU cores.

Its atoms are O 1 to 36, Ti 37 to 41, Ge 42 to 45, Sr 46 to 58 and Ru 59 to 60. These are the relaxed atoms nearest to the defect, and any others that moved far, with the moments that VASP found in their spheres.

| Atom | From the defect (Å) | Offset x, y, z (Å) | Moved (Å) | Moment (μB) |
|---|---|---|---|---|
| Sr46 (the defect's) | 0.00 | 0.00 0.00 0.00 | 0.01 | 0.00 |
| O6 | 2.19 | 0.69 1.77 1.09 | 0.41 | 0.16 |
| O9 | 2.19 | −0.69 −1.78 −1.08 | 0.46 | 0.16 |
| O8 | 2.20 | 1.80 0.09 −1.27 | 0.25 | 0.01 |
| O35 | 2.20 | −1.80 −0.08 1.27 | 0.26 | 0.01 |
| O7 | 2.22 | −1.04 1.39 −1.38 | 0.36 | 0.01 |
| O10 | 2.22 | 1.05 −1.38 1.38 | 0.34 | 0.01 |
| Sr47 | 3.32 | −1.54 −2.70 1.17 | 0.06 | 0.00 |
| Sr48 | 3.33 | 1.54 2.71 −1.16 | 0.06 | 0.00 |
| Sr49 | 3.34 | 0.03 0.02 −3.34 | 0.02 | 0.00 |
| Sr52 | 3.34 | −0.03 −0.02 3.34 | 0.04 | 0.00 |
| Sr58 | 3.34 | −3.17 −0.01 −1.07 | 0.04 | 0.00 |
| Sr55 | 3.35 | 3.17 0.01 1.08 | 0.04 | 0.00 |
| Sr50 | 3.36 | 1.66 −2.72 −1.08 | 0.06 | 0.00 |
| Ru60 | 3.94 | −1.60 −2.81 −2.26 | 0.08 | 2.10 |
| O24 | 4.59 | −2.52 1.56 −3.50 | 0.31 | 0.01 |
| O4 | 4.61 | 0.98 4.33 1.25 | 0.32 | 0.08 |
| O13 | 4.61 | −0.99 −4.33 −1.25 | 0.34 | 0.08 |

VASP's levels round the last filled one were these, in eV.

```
 spin component 1
 k-point     1 :       0.1470    0.1870    0.2500
  band No.  band energies     occupation
    212       3.2382      1.00000
    213       3.2886      1.00000
    214       3.4261      1.00000
    215       3.4465      1.00000
    216       3.4703      1.00000
    217       3.5141      1.00000
    218       6.7235      0.00000
    219       6.9365      0.00000
    220       7.0204      0.00000
    221       7.0668      0.00000
    222       7.0758      0.00000
    223       7.1316      0.00000
 spin component 2
 k-point     1 :       0.1470    0.1870    0.2500
  band No.  band energies     occupation
    206       3.1068      1.00000
    207       3.1313      1.00000
    208       3.1718      1.00000
    209       3.2028      1.00000
    210       3.2551      1.00000
    211       3.3423      1.00000
    212       5.2813      0.00000
    213       5.4791      0.00000
    214       5.6184      0.00000
    215       5.6353      0.00000
    216       5.7124      0.00000
    217       5.8697      0.00000
```

The mean potential at the atoms differs from the perfect cell's so that +0.006 eV is added to each, and the perfect cell's highest filled level, 4.541 eV, is taken away. The shares are from VASP's projections on the atoms.

| Spin | Band | Level (eV) | Filling | Atoms spanned | Largest shares |
|---|---|---|---|---|---|
| up | 217 | −1.02 | 1.00 | 9.4 | Ru59 20%, Ru60 19%, O3 8% |
| up | 218 | 2.19 | 0.00 | 8.1 | Ti40 22%, Ru60 17%, Ru59 16% |
| down | 211 | −1.19 | 1.00 | 24.9 | O8 8%, O35 8%, O10 6% |
| down | 212 | 0.75 | 0.00 | 4.4 | Ru60 34%, Ru59 33%, O32 3% |
| down | 213 | 0.94 | 0.00 | 4.6 | Ru60 33%, Ru59 32%, O9 5% |
| down | 214 | 1.08 | 0.00 | 4.6 | Ru60 32%, Ru59 32%, Ti40 5% |
| down | 215 | 1.10 | 0.00 | 4.7 | Ru60 33%, Ru59 31%, O9 4% |

E_defect − E_perfect = −738.2017 − (−742.3800) = 4.178 eV.

With the second sampling of k the same atoms gave this.

```
   1 F= -.73795552E+03 E0= -.73795552E+03  d E =-.431261E-19  mag=     6.0001
```

There the difference is −737.9555 − (−742.1869) = 4.231 eV. The error bar is √(0.053² + 0.003²), which is rounded to 0.06 eV.

Against the pure elements, with E_F = 0, E_f = 4.178 − (−14.833) + (−12.696) = 6.32 ± 0.06 eV. It becomes 6.32 − (−7.17) + (−10.64) = 2.84 eV when O-rich and 6.32 − (−4.44) + (−6.11) = 4.64 eV when O-poor.

##### Charge −1

VASP printed this energy after each step of the relaxation, in eV, and then these last iterations.

```
   1 F= -.72701377E+03 E0= -.72701377E+03  d E =-.495669E-42  mag=     4.9999
   1 F= -.73272749E+03 E0= -.73272749E+03  d E =-.732727E+03  mag=     1.0001
   2 F= -.73275482E+03 E0= -.73275482E+03  d E =-.732755E+03  mag=     0.9999
   3 F= -.73291404E+03 E0= -.73291404E+03  d E =-.732914E+03  mag=     1.0003
   4 F= -.73293463E+03 E0= -.73293463E+03  d E =-.732935E+03  mag=     1.0000
   5 F= -.73295262E+03 E0= -.73295262E+03  d E =-.732953E+03  mag=     0.9999
   6 F= -.73295848E+03 E0= -.73295848E+03  d E =-.732958E+03  mag=     0.9999
   7 F= -.73297296E+03 E0= -.73297296E+03  d E =-.732973E+03  mag=     1.0000
   8 F= -.73306410E+03 E0= -.73306410E+03  d E =-.733064E+03  mag=     0.9999
   9 F= -.73300783E+03 E0= -.73300783E+03  d E =-.733008E+03  mag=     0.9998
  10 F= -.73314513E+03 E0= -.73314513E+03  d E =-.733145E+03  mag=     1.0001
  11 F= -.73316753E+03 E0= -.73316753E+03  d E =-.733168E+03  mag=     1.0000
  12 F= -.73319260E+03 E0= -.73319260E+03  d E =-.733193E+03  mag=     1.0001
  13 F= -.73319736E+03 E0= -.73319736E+03  d E =-.733197E+03  mag=     1.0000
  14 F= -.73320174E+03 E0= -.73320174E+03  d E =-.733202E+03  mag=     1.0000
  15 F= -.73320321E+03 E0= -.73320321E+03  d E =-.733203E+03  mag=     0.9999
  16 F= -.73320582E+03 E0= -.73320582E+03  d E =-.733206E+03  mag=     0.9999
  17 F= -.73320766E+03 E0= -.73320766E+03  d E =-.733208E+03  mag=     1.0000
  18 F= -.73321006E+03 E0= -.73321006E+03  d E =-.733210E+03  mag=     0.9999
  19 F= -.73321186E+03 E0= -.73321186E+03  d E =-.733212E+03  mag=     1.0001
  20 F= -.73321826E+03 E0= -.73321826E+03  d E =-.733218E+03  mag=     0.9999
  21 F= -.73322045E+03 E0= -.73322045E+03  d E =-.733220E+03  mag=     0.9999
  22 F= -.73322379E+03 E0= -.73322379E+03  d E =-.733224E+03  mag=     1.0000
  23 F= -.73321964E+03 E0= -.73321964E+03  d E =-.733220E+03  mag=     1.0000
  24 F= -.73322579E+03 E0= -.73322579E+03  d E =-.733226E+03  mag=     1.0001
  25 F= -.73322352E+03 E0= -.73322352E+03  d E =-.733224E+03  mag=     1.0000
  26 F= -.73322586E+03 E0= -.73322586E+03  d E =-.733226E+03  mag=     1.0000
  27 F= -.73322018E+03 E0= -.73322018E+03  d E =-.733220E+03  mag=     1.0000
  28 F= -.73322660E+03 E0= -.73322660E+03  d E =-.733227E+03  mag=     1.0000
   1 F= -.73322634E+03 E0= -.73322634E+03  d E =-.148596E-22  mag=     1.0000

       N       E                     dE             d eps       ncg     rms          rms(c)
...
DAV:   5    -0.733226034092E+03   -0.68242E-02   -0.73608E-02   944   0.728E-01    0.413E-01
DAV:   6    -0.733226840086E+03   -0.80599E-03   -0.13596E-02  1312   0.280E-01    0.318E-01
DAV:   7    -0.733226358037E+03    0.48205E-03   -0.19067E-03   916   0.133E-01    0.267E-01
DAV:   8    -0.733226521619E+03   -0.16358E-03   -0.83066E-04   848   0.905E-02    0.152E-01
DAV:   9    -0.733226374732E+03    0.14689E-03   -0.60494E-04   876   0.847E-02    0.573E-02
DAV:  10    -0.733226338880E+03    0.35853E-04   -0.33615E-04   592   0.558E-02
   1 F= -.73322634E+03 E0= -.73322634E+03  d E =-.148596E-22  mag=     1.0000

  free  energy   TOTEN  =      -733.22633888 eV
  energy  without entropy=     -733.22633888  energy(sigma->0) =     -733.22633888
```

It has 1 hole more than the nominal charges would give. It started from the perfect crystal's positions, with the bonds round one or two ions bent to hold the extra charge, slightly shaken. In 30 steps F fell by 6.21 eV, E0 ended at −733.2263 eV, and the largest force ended at 0.053 eV/Å. The cell's moment is 1.00 μB, against 4.00 without the defect. The relaxation and the second sampling of k took 23 min of wall time on 16 CPU cores.

Its atoms are O 1 to 36, Ti 37 to 41, Ge 42 to 45, Sr 46 to 58 and Ru 59 to 60. These are the relaxed atoms nearest to the defect, and any others that moved far, with the moments that VASP found in their spheres.

| Atom | From the defect (Å) | Offset x, y, z (Å) | Moved (Å) | Moment (μB) |
|---|---|---|---|---|
| Sr46 (the defect's) | 0.00 | 0.00 0.00 0.00 | 0.02 | 0.00 |
| O9 | 2.19 | −1.02 −1.68 −0.97 | 0.44 | 0.15 |
| O6 | 2.19 | 1.03 1.68 0.97 | 0.39 | −0.16 |
| O7 | 2.20 | −0.92 1.44 −1.39 | 0.30 | 0.00 |
| O10 | 2.20 | 0.91 −1.43 1.41 | 0.30 | 0.00 |
| O35 | 2.21 | −1.71 0.18 1.38 | 0.31 | 0.00 |
| O8 | 2.21 | 1.73 −0.19 −1.36 | 0.34 | 0.00 |
| Sr49 | 3.33 | 0.00 0.02 −3.33 | 0.03 | 0.00 |
| Sr52 | 3.34 | 0.01 0.01 3.34 | 0.02 | 0.00 |
| Sr55 | 3.34 | 3.16 −0.02 1.08 | 0.03 | 0.00 |
| Sr57 | 3.34 | −1.59 2.74 1.08 | 0.04 | 0.00 |
| Sr58 | 3.35 | −3.17 0.04 −1.10 | 0.04 | 0.00 |
| Sr48 | 3.36 | 1.57 2.71 −1.20 | 0.07 | 0.00 |
| Sr50 | 3.36 | 1.61 −2.74 −1.09 | 0.03 | 0.00 |

On the way, 1 of the magnetic ions' moments turned over, so this energy also has that change of spin order in it.

VASP's levels round the last filled one were these, in eV.

```
 spin component 1
 k-point     1 :       0.1470    0.1870    0.2500
  band No.  band energies     occupation
    210       3.2245      1.00000
    211       3.2655      1.00000
    212       3.3458      1.00000
    213       3.3873      1.00000
    214       3.4390      1.00000
    215       4.5649      1.00000
    216       6.0794      0.00000
    217       6.0956      0.00000
    218       6.9315      0.00000
    219       7.0785      0.00000
    220       7.1256      0.00000
    221       7.1691      0.00000
 spin component 2
 k-point     1 :       0.1470    0.1870    0.2500
  band No.  band energies     occupation
    209       3.2056      1.00000
    210       3.2578      1.00000
    211       3.3074      1.00000
    212       3.7853      1.00000
    213       3.8025      1.00000
    214       4.0134      1.00000
    215       5.4837      0.00000
    216       5.6633      0.00000
    217       5.6736      0.00000
    218       7.0538      0.00000
    219       7.0812      0.00000
    220       7.1239      0.00000
```

The mean potential at the atoms differs from the perfect cell's so that −0.039 eV is added to each, and the perfect cell's highest filled level, 4.541 eV, is taken away. The shares are from VASP's projections on the atoms.

| Spin | Band | Level (eV) | Filling | Atoms spanned | Largest shares |
|---|---|---|---|---|---|
| up | 215 | −0.02 | 1.00 | 2.6 | Ru59 61%, O5 7%, O4 6% |
| up | 216 | 1.50 | 0.00 | 2.4 | Ru59 63%, O6 7%, Ti37 7% |
| down | 214 | −0.57 | 1.00 | 3.2 | Ru59 54%, O5 8%, O32 8% |
| down | 215 | 0.90 | 0.00 | 2.3 | Ru60 65%, O20 6%, O13 5% |
| down | 216 | 1.08 | 0.00 | 2.2 | Ru60 66%, O9 7%, O30 5% |
| down | 217 | 1.09 | 0.00 | 2.2 | Ru60 66%, O9 8%, O30 5% |

VASP's potentials at the atoms were these, in eV.

```
       1 -73.6318       2 -73.5925       3 -73.9423       4 -73.7859       5 -73.7317
       6 -73.7618       7 -72.9402       8 -72.9022       9 -73.9187      10 -72.9448
      11 -73.5866      12 -73.4669      13 -73.9713      14 -73.4330      15 -73.4369
      16 -73.5782      17 -73.7825      18 -73.6377      19 -73.4897      20 -73.9396
      21 -73.4573      22 -73.7601      23 -73.4114      24 -73.4428      25 -73.8983
      26 -73.7968      27 -73.4508      28 -73.9364      29 -73.9315      30 -73.9711
      31 -73.7132      32 -73.7298      33 -73.6177      34 -73.6007      35 -72.8987
      36 -73.4365      37 -57.8327      38 -57.7549      39 -57.7569      40 -57.8589
      41 -57.7711      42 -35.6216      43 -35.6185      44 -35.5878      45 -35.6330
      46 -36.8752      47 -39.1671      48 -39.1650      49 -39.1720      50 -39.1825
      51 -39.1383      52 -39.1508      53 -38.9504      54 -39.0176      55 -39.2487
      56 -39.1354      57 -39.1918      58 -39.2394      59 -68.7364      60 -70.0544
```

The point-charge model gives +0.069 eV for the images. Beyond 4.73 Å the 15 far atoms' potentials differ from the model's by −0.009 V, with a scatter of 0.165 V. So E_corr = 0.069 − (−1)(−0.009) = +0.061 eV.

E_defect − E_perfect = −733.2263 − (−742.3800) = 9.154 eV.

With the second sampling of k the same atoms gave this.

```
   1 F= -.73303763E+03 E0= -.73303763E+03  d E =-.361419E-36  mag=     1.0000
```

There the difference is −733.0376 − (−742.1869) = 9.149 eV. The error bar is √(0.004² + 0.165² + 0.001²), which is rounded to 0.17 eV.

Against the pure elements, with E_F = 0, E_f = 9.154 + (0.061) − (−14.833) + (−12.696) + (−1)(4.532) = 6.82 ± 0.17 eV. It becomes 6.82 − (−7.17) + (−10.64) = 3.35 eV when O-rich and 6.82 − (−4.44) + (−6.11) = 5.14 eV when O-poor.

##### Charge −2

VASP printed this energy after each step of the relaxation, in eV, and then these last iterations.

```
   1 F= -.72194896E+03 E0= -.72194896E+03  d E =-.355751E-42  mag=     4.0000
   1 F= -.72742417E+03 E0= -.72742417E+03  d E =-.727424E+03  mag=     3.9999
   2 F= -.72755855E+03 E0= -.72755855E+03  d E =-.727559E+03  mag=     3.9952
   3 F= -.72770537E+03 E0= -.72770537E+03  d E =-.727705E+03  mag=     3.9920
   4 F= -.72775261E+03 E0= -.72775261E+03  d E =-.727753E+03  mag=     3.9985
   5 F= -.72777322E+03 E0= -.72777322E+03  d E =-.727773E+03  mag=     3.9996
   6 F= -.72778629E+03 E0= -.72778629E+03  d E =-.727786E+03  mag=     4.0000
   7 F= -.72780948E+03 E0= -.72780948E+03  d E =-.727809E+03  mag=     4.0000
   8 F= -.72789967E+03 E0= -.72789967E+03  d E =-.727900E+03  mag=     3.9999
   9 F= -.72798361E+03 E0= -.72798361E+03  d E =-.727984E+03  mag=     4.0000
  10 F= -.72803358E+03 E0= -.72803358E+03  d E =-.728034E+03  mag=     4.0000
  11 F= -.72793953E+03 E0= -.72793953E+03  d E =-.727940E+03  mag=     3.9999
  12 F= -.72811759E+03 E0= -.72811759E+03  d E =-.728118E+03  mag=     4.0000
  13 F= -.72812096E+03 E0= -.72812096E+03  d E =-.728121E+03  mag=     4.0000
  14 F= -.72812957E+03 E0= -.72812957E+03  d E =-.728130E+03  mag=     3.9999
  15 F= -.72812977E+03 E0= -.72812977E+03  d E =-.728130E+03  mag=     4.0000
  16 F= -.72813320E+03 E0= -.72813320E+03  d E =-.728133E+03  mag=     4.0000
  17 F= -.72813418E+03 E0= -.72813418E+03  d E =-.728134E+03  mag=     4.0001
  18 F= -.72813642E+03 E0= -.72813642E+03  d E =-.728136E+03  mag=     4.0000
  19 F= -.72814081E+03 E0= -.72814081E+03  d E =-.728141E+03  mag=     4.0000
  20 F= -.72814654E+03 E0= -.72814654E+03  d E =-.728147E+03  mag=     4.0000
  21 F= -.72813636E+03 E0= -.72813636E+03  d E =-.728136E+03  mag=     4.0000
  22 F= -.72816170E+03 E0= -.72816170E+03  d E =-.728162E+03  mag=     4.0000
  23 F= -.72816509E+03 E0= -.72816509E+03  d E =-.728165E+03  mag=     4.0000
  24 F= -.72816819E+03 E0= -.72816819E+03  d E =-.728168E+03  mag=     3.9999
  25 F= -.72816287E+03 E0= -.72816287E+03  d E =-.728163E+03  mag=     4.0000
  26 F= -.72816984E+03 E0= -.72816984E+03  d E =-.728170E+03  mag=     4.0000
  27 F= -.72816808E+03 E0= -.72816808E+03  d E =-.728168E+03  mag=     4.0000
  28 F= -.72817042E+03 E0= -.72817042E+03  d E =-.728170E+03  mag=     4.0000
  29 F= -.72816646E+03 E0= -.72816646E+03  d E =-.728166E+03  mag=     4.0000
  30 F= -.72817041E+03 E0= -.72817041E+03  d E =-.728170E+03  mag=     4.0000
   1 F= -.72817002E+03 E0= -.72817002E+03  d E =-.590888E-30  mag=     4.0000

       N       E                     dE             d eps       ncg     rms          rms(c)
...
DAV:   5    -0.728170163417E+03   -0.14826E-01   -0.17091E-01   944   0.111E+00    0.672E-01
DAV:   6    -0.728172065489E+03   -0.19021E-02   -0.35263E-02  1272   0.467E-01    0.520E-01
DAV:   7    -0.728170221976E+03    0.18435E-02   -0.69948E-03   924   0.257E-01    0.397E-01
DAV:   8    -0.728170316751E+03   -0.94776E-04   -0.16565E-03  1104   0.139E-01    0.197E-01
DAV:   9    -0.728170023759E+03    0.29299E-03   -0.11728E-03   912   0.114E-01    0.733E-02
DAV:  10    -0.728170019022E+03    0.47371E-05   -0.48860E-04   760   0.634E-02
   1 F= -.72817002E+03 E0= -.72817002E+03  d E =-.590888E-30  mag=     4.0000

  free  energy   TOTEN  =      -728.17001902 eV
  energy  without entropy=     -728.17001902  energy(sigma->0) =     -728.17001902
```

At this charge every ion could keep its nominal one. It started from the perfect crystal's positions, slightly shaken. In 32 steps F fell by 6.22 eV, E0 ended at −728.1700 eV, and the largest force ended at 0.060 eV/Å. The cell's moment is 4.00 μB, against 4.00 without the defect. The relaxation and the second sampling of k took 53 min of wall time on 16 CPU cores.

Its atoms are O 1 to 36, Ti 37 to 41, Ge 42 to 45, Sr 46 to 58 and Ru 59 to 60. These are the relaxed atoms nearest to the defect, and any others that moved far, with the moments that VASP found in their spheres.

| Atom | From the defect (Å) | Offset x, y, z (Å) | Moved (Å) | Moment (μB) |
|---|---|---|---|---|
| Sr46 (the defect's) | 0.00 | 0.00 0.00 0.00 | 0.01 | 0.01 |
| O10 | 2.20 | 0.86 −1.46 1.39 | 0.27 | 0.00 |
| O7 | 2.20 | −0.86 1.46 −1.39 | 0.29 | 0.00 |
| O9 | 2.20 | −1.09 −1.64 −0.97 | 0.46 | 0.16 |
| O6 | 2.20 | 1.10 1.64 0.97 | 0.41 | 0.16 |
| O35 | 2.21 | −1.71 0.24 1.38 | 0.33 | 0.00 |
| O8 | 2.21 | 1.71 −0.23 −1.39 | 0.38 | 0.00 |
| Sr49 | 3.34 | −0.02 0.01 −3.34 | 0.04 | 0.00 |
| Sr52 | 3.34 | 0.02 −0.01 3.34 | 0.04 | 0.00 |
| Sr55 | 3.36 | 3.17 −0.04 1.09 | 0.04 | 0.00 |
| Sr58 | 3.36 | −3.17 0.03 −1.10 | 0.03 | 0.00 |
| Sr50 | 3.36 | 1.59 −2.75 −1.08 | 0.04 | 0.00 |
| Sr57 | 3.36 | −1.59 2.76 1.07 | 0.05 | 0.00 |
| Sr48 | 3.37 | 1.59 2.72 −1.20 | 0.07 | 0.00 |
| O20 | 4.62 | −3.30 −2.99 −1.22 | 0.32 | 0.01 |

VASP's levels round the last filled one were these, in eV.

```
 spin component 1
 k-point     1 :       0.1470    0.1870    0.2500
  band No.  band energies     occupation
    212       3.6311      1.00000
    213       3.7586      1.00000
    214       3.8017      1.00000
    215       3.9179      1.00000
    216       3.9365      1.00000
    217       4.2343      1.00000
    218       7.0450      0.00000
    219       7.0768      0.00000
    220       7.1088      0.00000
    221       7.1872      0.00000
    222       7.2199      0.00000
    223       7.2630      0.00000
 spin component 2
 k-point     1 :       0.1470    0.1870    0.2500
  band No.  band energies     occupation
    208       3.1880      1.00000
    209       3.2184      1.00000
    210       3.2794      1.00000
    211       3.3070      1.00000
    212       4.4514      1.00000
    213       4.7755      1.00000
    214       5.9315      0.00000
    215       6.0476      0.00000
    216       6.1555      0.00000
    217       6.3324      0.00000
    218       7.0808      0.00000
    219       7.1968      0.00000
```

The mean potential at the atoms differs from the perfect cell's so that −0.086 eV is added to each, and the perfect cell's highest filled level, 4.541 eV, is taken away. The shares are from VASP's projections on the atoms.

| Spin | Band | Level (eV) | Filling | Atoms spanned | Largest shares |
|---|---|---|---|---|---|
| up | 217 | −0.39 | 1.00 | 6.2 | Ru59 27%, Ru60 26%, O5 7% |
| up | 218 | 2.42 | 0.00 | 7.3 | Ti40 27%, Ti39 15%, Ti38 13% |
| down | 213 | 0.15 | 1.00 | 5 | Ru59 31%, Ru60 30%, O5 5% |
| down | 214 | 1.31 | 0.00 | 4.8 | Ru60 31%, Ru59 30%, Ti41 8% |

VASP's potentials at the atoms were these, in eV.

```
       1 -73.6192       2 -73.4317       3 -73.9261       4 -73.7300       5 -73.6536
       6 -73.7868       7 -72.9922       8 -72.9142       9 -73.7829      10 -72.9931
      11 -73.4074      12 -73.4805      13 -73.7281      14 -73.3957      15 -73.4307
      16 -73.6170      17 -73.7455      18 -73.6342      19 -73.4753      20 -73.6621
      21 -73.4806      22 -73.7374      23 -73.4270      24 -73.4634      25 -73.7914
      26 -73.7520      27 -73.4644      28 -73.7949      29 -73.7212      30 -73.9256
      31 -73.7295      32 -73.7245      33 -73.6337      34 -73.4608      35 -72.9064
      36 -73.4437      37 -57.7720      38 -57.6844      39 -57.6924      40 -57.7723
      41 -57.7703      42 -35.6307      43 -35.6524      44 -35.6324      45 -35.6514
      46 -36.9341      47 -39.2102      48 -39.2041      49 -39.2047      50 -39.2200
      51 -39.1989      52 -39.2034      53 -39.0215      54 -39.0222      55 -39.2715
      56 -39.1973      57 -39.2123      58 -39.2767      59 -68.7049      60 -68.7075
```

The point-charge model gives +0.277 eV for the images. Beyond 4.73 Å the 15 far atoms' potentials differ from the model's by −0.051 V, with a scatter of 0.155 V. So E_corr = 0.277 − (−2)(−0.051) = +0.175 eV.

E_defect − E_perfect = −728.1700 − (−742.3800) = 14.210 eV.

With the second sampling of k the same atoms gave this.

```
   1 F= -.72796489E+03 E0= -.72796489E+03  d E =-.115015E-46  mag=     4.0000
```

There the difference is −727.9649 − (−742.1869) = 14.222 eV. The error bar is √(0.012² + 0.310² + 0.002²), which is rounded to 0.31 eV.

Against the pure elements, with E_F = 0, E_f = 14.210 + (0.175) − (−14.833) + (−12.696) + (−2)(4.532) = 7.46 ± 0.31 eV. It becomes 7.46 − (−7.17) + (−10.64) = 3.99 eV when O-rich and 7.46 − (−4.44) + (−6.11) = 5.78 eV when O-poor.

##### Its transition levels

Its lowest states cross where E_F = (6.82 − (6.32))/1 = 0.50 eV, from 0 to −1 and E_F = (7.46 − (6.82))/1 = 0.64 eV, from −1 to −2.

#### The Sr-on-Ge antisite, on site Ge1

##### Charge 0

VASP printed this energy after each step of the relaxation, in eV, and then these last iterations.

```
   1 F= -.73779561E+03 E0= -.73779561E+03  d E =-.594094E-12  mag=     5.9998
   1 F= -.73829342E+03 E0= -.73829342E+03  d E =-.738293E+03  mag=     5.9991
   2 F= -.73993664E+03 E0= -.73993664E+03  d E =-.739937E+03  mag=     6.0051
   3 F= -.74008580E+03 E0= -.74008580E+03  d E =-.740086E+03  mag=     5.9997
   4 F= -.74073204E+03 E0= -.74073204E+03  d E =-.740732E+03  mag=     6.0001
   5 F= -.74067574E+03 E0= -.74067574E+03  d E =-.740676E+03  mag=     6.0008
   6 F= -.74078490E+03 E0= -.74078490E+03  d E =-.740785E+03  mag=     5.9999
   7 F= -.74077883E+03 E0= -.74077883E+03  d E =-.740779E+03  mag=     5.9999
   8 F= -.74078901E+03 E0= -.74078901E+03  d E =-.740789E+03  mag=     6.0000
   9 F= -.74078761E+03 E0= -.74078761E+03  d E =-.740788E+03  mag=     5.9997
  10 F= -.74078979E+03 E0= -.74078979E+03  d E =-.740790E+03  mag=     6.0003
   1 F= -.74078948E+03 E0= -.74078948E+03  d E =-.575266E-13  mag=     6.0000
   1 F= -.74078983E+03 E0= -.74078983E+03  d E =-.125872E-12  mag=     6.0000

       N       E                     dE             d eps       ncg     rms          rms(c)
DAV:   1    -0.740813571369E+03   -0.74081E+03   -0.10121E+00   960   0.307E+00    0.988E-01
DAV:   2    -0.740805863841E+03    0.77075E-02   -0.60411E-02   944   0.712E-01    0.806E-01
DAV:   3    -0.740791561907E+03    0.14302E-01   -0.24535E-02  1016   0.583E-01    0.328E-01
DAV:   4    -0.740789851536E+03    0.17104E-02   -0.15770E-02  1096   0.356E-01    0.167E-01
DAV:   5    -0.740789834222E+03    0.17313E-04   -0.27321E-03  1376   0.143E-01    0.105E-01
DAV:   6    -0.740789830868E+03    0.33542E-05   -0.69057E-04   848   0.686E-02
   1 F= -.74078983E+03 E0= -.74078983E+03  d E =-.125872E-12  mag=     6.0000

  free  energy   TOTEN  =      -740.78983087 eV
  energy  without entropy=     -740.78983087  energy(sigma->0) =     -740.78983087
```

It has 2 holes more than the nominal charges would give. It started from PET-MAD's structure, with the bonds round one or two ions bent to hold the extra charge, slightly shaken. In 13 steps F fell by 2.99 eV, E0 ended at −740.7898 eV, and the largest force ended at 0.034 eV/Å. The cell's moment is 6.00 μB, against 4.00 without the defect. The relaxation and the second sampling of k took 14 min of wall time on 16 CPU cores.

Its atoms are O 1 to 36, Ti 37 to 42, Ge 43 to 45, Sr 46 to 58 and Ru 59 to 60. These are the relaxed atoms nearest to the defect, and any others that moved far, with the moments that VASP found in their spheres.

| Atom | From the defect (Å) | Offset x, y, z (Å) | Moved (Å) | Moment (μB) |
|---|---|---|---|---|
| Sr46 (the defect's) | 0.00 | 0.00 0.00 0.00 | 0.10 | 0.00 |
| O11 | 2.19 | 1.88 −0.40 −1.05 | 0.51 | 0.01 |
| O2 | 2.20 | −1.84 0.00 1.21 | 0.26 | 0.01 |
| O27 | 2.21 | 0.63 1.87 1.00 | 0.64 | 0.01 |
| O10 | 2.22 | −1.07 1.11 −1.60 | 0.63 | 0.02 |
| O12 | 2.24 | −0.77 −1.87 −0.97 | 0.47 | 0.01 |
| O31 | 2.26 | 0.90 −1.33 1.58 | 0.50 | 0.02 |
| Sr55 | 3.35 | 1.60 2.71 −1.13 | 0.11 | 0.00 |
| Sr56 | 3.36 | 3.16 −0.09 1.13 | 0.06 | 0.00 |
| Sr50 | 3.40 | −0.01 −0.13 −3.40 | 0.11 | 0.00 |
| Sr52 | 3.40 | −1.71 2.69 1.18 | 0.09 | 0.00 |
| Sr47 | 3.41 | −3.24 −0.06 −1.06 | 0.04 | 0.00 |
| Sr53 | 3.42 | −0.11 −0.05 3.42 | 0.08 | 0.00 |
| Sr57 | 3.45 | 1.56 −2.88 −1.09 | 0.08 | 0.00 |
| O4 | 4.58 | 4.08 −1.61 −1.30 | 0.35 | 0.14 |
| O25 | 4.61 | 0.81 4.32 1.39 | 0.40 | 0.13 |
| O30 | 4.66 | 2.47 −1.66 3.59 | 0.34 | 0.13 |
| O9 | 4.68 | −2.60 1.52 −3.58 | 0.41 | 0.13 |
| Ru60 | 5.46 | 3.10 −0.09 4.49 | 0.01 | 2.09 |

VASP's levels round the last filled one were these, in eV.

```
 spin component 1
 k-point     1 :       0.1470    0.1870    0.2500
  band No.  band energies     occupation
    215       3.1664      1.00000
    216       3.2354      1.00000
    217       3.3707      1.00000
    218       3.4114      1.00000
    219       3.4476      1.00000
    220       3.4608      1.00000
    221       6.7675      0.00000
    222       6.9858      0.00000
    223       7.1265      0.00000
    224       7.1732      0.00000
    225       7.1806      0.00000
    226       7.2575      0.00000
 spin component 2
 k-point     1 :       0.1470    0.1870    0.2500
  band No.  band energies     occupation
    209       3.0169      1.00000
    210       3.0494      1.00000
    211       3.0748      1.00000
    212       3.2140      1.00000
    213       3.2230      1.00000
    214       3.2675      1.00000
    215       5.2827      0.00000
    216       5.3583      0.00000
    217       5.4572      0.00000
    218       5.5174      0.00000
    219       5.6329      0.00000
    220       5.6628      0.00000
```

The mean potential at the atoms differs from the perfect cell's so that −0.023 eV is added to each, and the perfect cell's highest filled level, 4.541 eV, is taken away. The shares are from VASP's projections on the atoms.

| Spin | Band | Level (eV) | Filling | Atoms spanned | Largest shares |
|---|---|---|---|---|---|
| up | 220 | −1.10 | 1.00 | 13.5 | Ru60 17%, Ru59 13%, O9 9% |
| up | 221 | 2.20 | 0.00 | 9.9 | Ru60 21%, Ru59 16%, Ti41 9% |
| down | 214 | −1.30 | 1.00 | 22.5 | O35 9%, O8 8%, O34 6% |
| down | 215 | 0.72 | 0.00 | 4.2 | Ru60 41%, Ru59 25%, O20 3% |
| down | 216 | 0.79 | 0.00 | 4.3 | Ru60 39%, Ru59 27%, O29 3% |
| down | 217 | 0.89 | 0.00 | 3.4 | Ru60 52%, Ru59 14%, O9 6% |
| down | 218 | 0.95 | 0.00 | 3.6 | Ru59 50%, Ru60 16%, O25 6% |
| down | 219 | 1.07 | 0.00 | 4.3 | Ru59 40%, Ru60 25%, O4 3% |
| down | 220 | 1.10 | 0.00 | 4.3 | Ru59 40%, Ru60 25%, O32 4% |

An extra carrier sits on Ru60, 5.5 Å away, so this state is a polaron at a distance from the defect, and a nearer ion might bind it more strongly.

E_defect − E_perfect = −740.7898 − (−742.3800) = 1.590 eV.

With the second sampling of k the same atoms gave this.

```
   1 F= -.74064729E+03 E0= -.74064729E+03  d E =-.528620E-17  mag=     6.0000
```

There the difference is −740.6473 − (−742.1869) = 1.540 eV. The error bar is √(0.051² + 0.001²), which is rounded to 0.05 eV.

Against the pure elements, with E_F = 0, E_f = 1.590 − (−14.833) + (−13.785) = 2.64 ± 0.05 eV. It becomes 2.64 − (−7.17) + (−5.76) = 4.05 eV when O-rich and 2.64 − (−4.44) + (−1.23) = 5.85 eV when O-poor.

##### Charge −1

VASP printed this energy after each step of the relaxation, in eV, and then these last iterations.

```
   1 F= -.72544756E+03 E0= -.72544756E+03  d E =-.180588E-18  mag=     4.9891
   1 F= -.73459697E+03 E0= -.73459697E+03  d E =-.734597E+03  mag=     5.0061
   2 F= -.73484910E+03 E0= -.73484910E+03  d E =-.734849E+03  mag=     4.9965
   3 F= -.73493999E+03 E0= -.73493999E+03  d E =-.734940E+03  mag=     5.0028
   4 F= -.73502705E+03 E0= -.73502705E+03  d E =-.735027E+03  mag=     4.9992
   5 F= -.73506491E+03 E0= -.73506491E+03  d E =-.735065E+03  mag=     5.0002
   6 F= -.73510930E+03 E0= -.73510930E+03  d E =-.735109E+03  mag=     4.9996
   7 F= -.73532639E+03 E0= -.73532639E+03  d E =-.735326E+03  mag=     5.0007
   8 F= -.73520600E+03 E0= -.73520600E+03  d E =-.735206E+03  mag=     4.9992
   9 F= -.73548567E+03 E0= -.73548567E+03  d E =-.735486E+03  mag=     5.0002
  10 F= -.73552291E+03 E0= -.73552291E+03  d E =-.735523E+03  mag=     4.9999
  11 F= -.73566098E+03 E0= -.73566098E+03  d E =-.735661E+03  mag=     5.0001
  12 F= -.73569505E+03 E0= -.73569505E+03  d E =-.735695E+03  mag=     4.9998
  13 F= -.73574487E+03 E0= -.73574487E+03  d E =-.735745E+03  mag=     5.0001
  14 F= -.73575571E+03 E0= -.73575571E+03  d E =-.735756E+03  mag=     5.0001
  15 F= -.73578090E+03 E0= -.73578090E+03  d E =-.735781E+03  mag=     5.0000
  16 F= -.73580429E+03 E0= -.73580429E+03  d E =-.735804E+03  mag=     5.0000
  17 F= -.73582466E+03 E0= -.73582466E+03  d E =-.735825E+03  mag=     5.0000
  18 F= -.73582841E+03 E0= -.73582841E+03  d E =-.735828E+03  mag=     4.9999
  19 F= -.73584110E+03 E0= -.73584110E+03  d E =-.735841E+03  mag=     5.0000
  20 F= -.73584043E+03 E0= -.73584043E+03  d E =-.735840E+03  mag=     5.0000
  21 F= -.73584564E+03 E0= -.73584564E+03  d E =-.735846E+03  mag=     5.0000
  22 F= -.73584520E+03 E0= -.73584520E+03  d E =-.735845E+03  mag=     5.0000
  23 F= -.73584735E+03 E0= -.73584735E+03  d E =-.735847E+03  mag=     5.0000
   1 F= -.73584668E+03 E0= -.73584668E+03  d E =-.938801E-15  mag=     5.0000

       N       E                     dE             d eps       ncg     rms          rms(c)
...
DAV:   6    -0.735847036696E+03   -0.36252E-03   -0.25169E-02  1208   0.402E-01    0.374E-01
DAV:   7    -0.735846564716E+03    0.47198E-03   -0.46290E-03  1024   0.211E-01    0.312E-01
DAV:   8    -0.735846913838E+03   -0.34912E-03   -0.21269E-03  1032   0.142E-01    0.171E-01
DAV:   9    -0.735846732482E+03    0.18136E-03   -0.78423E-04   936   0.109E-01    0.781E-02
DAV:  10    -0.735846720140E+03    0.12342E-04   -0.12466E-03   768   0.938E-02    0.521E-02
DAV:  11    -0.735846681840E+03    0.38300E-04   -0.35664E-04   616   0.708E-02
   1 F= -.73584668E+03 E0= -.73584668E+03  d E =-.938801E-15  mag=     5.0000

  free  energy   TOTEN  =      -735.84668184 eV
  energy  without entropy=     -735.84668184  energy(sigma->0) =     -735.84668184
```

It has 1 hole more than the nominal charges would give. It started from the perfect crystal's positions, with the bonds round one or two ions bent to hold the extra charge, slightly shaken. In 25 steps F fell by 10.40 eV, E0 ended at −735.8467 eV, and the largest force ended at 0.086 eV/Å. The cell's moment is 5.00 μB, against 4.00 without the defect. The relaxation and the second sampling of k took 25 min of wall time on 16 CPU cores.

Its atoms are O 1 to 36, Ti 37 to 42, Ge 43 to 45, Sr 46 to 58 and Ru 59 to 60. These are the relaxed atoms nearest to the defect, and any others that moved far, with the moments that VASP found in their spheres.

| Atom | From the defect (Å) | Offset x, y, z (Å) | Moved (Å) | Moment (μB) |
|---|---|---|---|---|
| Sr46 (the defect's) | 0.00 | 0.00 0.00 0.00 | 0.11 | 0.00 |
| O2 | 2.19 | −1.90 −0.46 1.00 | 0.53 | 0.01 |
| O11 | 2.21 | 1.81 0.11 −1.25 | 0.31 | 0.00 |
| O10 | 2.21 | −0.64 1.87 −0.98 | 0.63 | 0.01 |
| O27 | 2.22 | 1.09 1.07 1.62 | 0.64 | 0.02 |
| O31 | 2.23 | 0.74 −1.88 0.95 | 0.45 | 0.01 |
| O12 | 2.26 | −0.82 −1.35 −1.61 | 0.45 | 0.02 |
| Sr52 | 3.35 | −1.59 2.73 1.13 | 0.12 | 0.00 |
| Sr47 | 3.37 | −3.16 −0.13 −1.15 | 0.08 | 0.00 |
| Sr53 | 3.40 | 0.01 −0.16 3.39 | 0.12 | 0.00 |
| Sr55 | 3.41 | 1.71 2.69 −1.21 | 0.10 | 0.00 |
| Sr56 | 3.41 | 3.25 −0.08 1.04 | 0.05 | 0.00 |
| Sr50 | 3.45 | 0.13 −0.06 −3.44 | 0.08 | 0.00 |
| Sr57 | 3.47 | 1.62 −2.82 −1.21 | 0.04 | 0.00 |
| O9 | 4.02 | −2.25 1.08 −3.16 | 0.32 | 0.07 |
| O3 | 4.60 | −4.10 −1.62 1.30 | 0.37 | 0.14 |
| O6 | 4.62 | −0.79 4.32 −1.43 | 0.41 | 0.13 |
| O13 | 4.67 | −2.44 −1.66 −3.62 | 0.31 | 0.12 |
| O28 | 4.69 | 2.62 1.52 3.58 | 0.43 | 0.14 |
| Ru60 | 5.47 | −3.09 −0.09 −4.51 | 0.03 | 2.07 |

VASP's levels round the last filled one were these, in eV.

```
 spin component 1
 k-point     1 :       0.1470    0.1870    0.2500
  band No.  band energies     occupation
    215       3.2165      1.00000
    216       3.2776      1.00000
    217       3.4599      1.00000
    218       3.7065      1.00000
    219       3.7476      1.00000
    220       4.0067      1.00000
    221       6.8799      0.00000
    222       7.1377      0.00000
    223       7.1863      0.00000
    224       7.2074      0.00000
    225       7.2873      0.00000
    226       7.3453      0.00000
 spin component 2
 k-point     1 :       0.1470    0.1870    0.2500
  band No.  band energies     occupation
    210       3.0295      1.00000
    211       3.0650      1.00000
    212       3.2089      1.00000
    213       3.2327      1.00000
    214       3.2639      1.00000
    215       4.5429      1.00000
    216       5.3675      0.00000
    217       5.4778      0.00000
    218       5.5216      0.00000
    219       5.9342      0.00000
    220       5.9770      0.00000
    221       7.2131      0.00000
```

The mean potential at the atoms differs from the perfect cell's so that −0.068 eV is added to each, and the perfect cell's highest filled level, 4.541 eV, is taken away. The shares are from VASP's projections on the atoms.

| Spin | Band | Level (eV) | Filling | Atoms spanned | Largest shares |
|---|---|---|---|---|---|
| up | 220 | −0.60 | 1.00 | 3.4 | Ru59 52%, O32 9%, O5 8% |
| up | 221 | 2.27 | 0.00 | 6.9 | Ru60 33%, Ti38 13%, Ti42 8% |
| down | 215 | −0.07 | 1.00 | 2.6 | Ru59 60%, O32 7%, O5 6% |
| down | 216 | 0.76 | 0.00 | 2.4 | Ru60 64%, O20 5%, O29 5% |
| down | 217 | 0.87 | 0.00 | 2.3 | Ru60 65%, O28 8%, O13 7% |
| down | 218 | 0.91 | 0.00 | 2.5 | Ru60 63%, O13 5%, O28 5% |

The extra carrier sits on Ru60, 5.5 Å away, so this state is a polaron at a distance from the defect, and a nearer ion might bind it more strongly.

VASP's potentials at the atoms were these, in eV.

```
       1 -73.5349       2 -73.4455       3 -73.7791       4 -73.8145       5 -73.7707
       6 -73.8609       7 -73.4966       8 -73.4698       9 -74.0126      10 -73.2951
      11 -73.3650      12 -73.2141      13 -73.9236      14 -73.4577      15 -73.4391
      16 -73.4313      17 -73.4261      18 -73.7425      19 -73.4958      20 -74.1842
      21 -73.5445      22 -73.5358      23 -73.5012      24 -73.4538      25 -73.8460
      26 -73.4247      27 -73.2403      28 -73.9034      29 -74.1949      30 -73.9739
      31 -73.2229      32 -73.7398      33 -73.4738      34 -73.5800      35 -73.4962
      36 -73.4879      37 -57.5621      38 -57.5629      39 -57.4676      40 -57.4936
      41 -57.4643      42 -57.4656      43 -35.7831      44 -35.7699      45 -35.8386
      46 -36.9907      47 -39.1437      48 -39.0302      49 -38.9498      50 -39.1104
      51 -38.9707      52 -39.1103      53 -39.1233      54 -38.9893      55 -39.0674
      56 -39.1303      57 -39.1427      58 -38.9256      59 -68.8690      60 -70.1440
```

The point-charge model gives +0.069 eV for the images. Beyond 4.73 Å the 15 far atoms' potentials differ from the model's by +0.023 V, with a scatter of 0.367 V. So E_corr = 0.069 − (−1)(0.023) = +0.092 eV.

E_defect − E_perfect = −735.8467 − (−742.3800) = 6.533 eV.

With the second sampling of k the same atoms gave this.

```
   1 F= -.73572017E+03 E0= -.73572017E+03  d E =-.113185E-33  mag=     5.0000
```

There the difference is −735.7202 − (−742.1869) = 6.467 eV. The error bar is √(0.067² + 0.367² + 0.002²), which is rounded to 0.38 eV.

Against the pure elements, with E_F = 0, E_f = 6.533 + (0.092) − (−14.833) + (−13.785) + (−1)(4.532) = 3.14 ± 0.38 eV. It becomes 3.14 − (−7.17) + (−5.76) = 4.55 eV when O-rich and 3.14 − (−4.44) + (−1.23) = 6.35 eV when O-poor.

##### Charge −2

VASP printed this energy after each step of the relaxation, in eV, and then these last iterations.

```
   1 F= -.72099844E+03 E0= -.72099844E+03  d E =-.339486E-12  mag=     4.0031
   1 F= -.72956434E+03 E0= -.72956434E+03  d E =-.729564E+03  mag=     3.9976
   2 F= -.72979522E+03 E0= -.72979522E+03  d E =-.729795E+03  mag=     4.0003
   3 F= -.72987503E+03 E0= -.72987503E+03  d E =-.729875E+03  mag=     3.9998
   4 F= -.72993608E+03 E0= -.72993608E+03  d E =-.729936E+03  mag=     3.9999
   5 F= -.72999113E+03 E0= -.72999113E+03  d E =-.729991E+03  mag=     4.0002
   6 F= -.73015277E+03 E0= -.73015277E+03  d E =-.730153E+03  mag=     3.9999
   7 F= -.73040372E+03 E0= -.73040372E+03  d E =-.730404E+03  mag=     4.0000
   8 F= -.73060523E+03 E0= -.73060523E+03  d E =-.730605E+03  mag=     4.0000
   9 F= -.73072000E+03 E0= -.73072000E+03  d E =-.730720E+03  mag=     3.9993
  10 F= -.73074157E+03 E0= -.73074157E+03  d E =-.730742E+03  mag=     4.0001
  11 F= -.73078490E+03 E0= -.73078490E+03  d E =-.730785E+03  mag=     3.9996
  12 F= -.73080513E+03 E0= -.73080513E+03  d E =-.730805E+03  mag=     4.0002
  13 F= -.73083114E+03 E0= -.73083114E+03  d E =-.730831E+03  mag=     4.0001
  14 F= -.73085124E+03 E0= -.73085124E+03  d E =-.730851E+03  mag=     4.0001
  15 F= -.73086983E+03 E0= -.73086983E+03  d E =-.730870E+03  mag=     4.0000
  16 F= -.73088154E+03 E0= -.73088154E+03  d E =-.730882E+03  mag=     4.0003
  17 F= -.73088773E+03 E0= -.73088773E+03  d E =-.730888E+03  mag=     4.0001
  18 F= -.73089109E+03 E0= -.73089109E+03  d E =-.730891E+03  mag=     4.0001
  19 F= -.73089258E+03 E0= -.73089258E+03  d E =-.730893E+03  mag=     4.0000
  20 F= -.73089385E+03 E0= -.73089385E+03  d E =-.730894E+03  mag=     3.9999
   1 F= -.73089410E+03 E0= -.73089410E+03  d E =-.115190E-12  mag=     4.0000

       N       E                     dE             d eps       ncg     rms          rms(c)
...
DAV:   4    -0.730891743032E+03    0.47340E-01   -0.15950E-01  1064   0.157E+00    0.383E-01
DAV:   5    -0.730896332397E+03   -0.45894E-02   -0.62464E-02  1064   0.655E-01    0.440E-01
DAV:   6    -0.730895004472E+03    0.13279E-02   -0.60741E-03  1328   0.212E-01    0.303E-01
DAV:   7    -0.730894309076E+03    0.69540E-03   -0.46557E-03  1152   0.208E-01    0.182E-01
DAV:   8    -0.730894104549E+03    0.20453E-03   -0.19196E-03   944   0.131E-01    0.120E-01
DAV:   9    -0.730894104684E+03   -0.13462E-06   -0.58409E-04   736   0.858E-02
   1 F= -.73089410E+03 E0= -.73089410E+03  d E =-.115190E-12  mag=     4.0000

  free  energy   TOTEN  =      -730.89410468 eV
  energy  without entropy=     -730.89410468  energy(sigma->0) =     -730.89410468
```

At this charge every ion could keep its nominal one. It started from the perfect crystal's positions, slightly shaken. In 22 steps F fell by 9.90 eV, E0 ended at −730.8941 eV, and the largest force ended at 0.048 eV/Å. The cell's moment is 4.00 μB, against 4.00 without the defect. The relaxation and the second sampling of k took 15 min of wall time on 16 CPU cores.

Its atoms are O 1 to 36, Ti 37 to 42, Ge 43 to 45, Sr 46 to 58 and Ru 59 to 60. These are the relaxed atoms nearest to the defect, and any others that moved far, with the moments that VASP found in their spheres.

| Atom | From the defect (Å) | Offset x, y, z (Å) | Moved (Å) | Moment (μB) |
|---|---|---|---|---|
| Sr46 (the defect's) | 0.00 | 0.00 0.00 0.00 | 0.11 | 0.00 |
| O2 | 2.19 | −1.92 −0.47 0.96 | 0.58 | 0.01 |
| O11 | 2.21 | 1.85 0.18 −1.20 | 0.34 | 0.00 |
| O10 | 2.21 | −0.62 1.89 −0.98 | 0.64 | 0.01 |
| O27 | 2.23 | 1.06 1.08 1.63 | 0.63 | 0.01 |
| O31 | 2.23 | 0.73 −1.87 0.97 | 0.45 | 0.01 |
| O12 | 2.25 | −0.75 −1.36 −1.64 | 0.47 | 0.01 |
| Sr52 | 3.36 | −1.59 2.74 1.12 | 0.12 | 0.00 |
| Sr47 | 3.39 | −3.18 −0.12 −1.17 | 0.10 | 0.00 |
| Sr55 | 3.43 | 1.72 2.71 −1.20 | 0.10 | 0.00 |
| Sr56 | 3.43 | 3.26 −0.06 1.07 | 0.05 | 0.00 |
| Sr53 | 3.43 | 0.05 −0.17 3.42 | 0.14 | 0.00 |
| Sr54 | 3.47 | −1.55 −2.91 1.08 | 0.10 | 0.00 |
| Sr57 | 3.47 | 1.63 −2.81 −1.20 | 0.04 | 0.00 |
| O9 | 4.00 | −2.24 1.13 −3.12 | 0.31 | 0.01 |
| O3 | 4.61 | −4.12 −1.61 1.32 | 0.39 | 0.14 |
| O6 | 4.63 | −0.74 4.33 −1.44 | 0.41 | 0.13 |
| O13 | 4.64 | −2.42 −1.65 −3.60 | 0.30 | 0.12 |
| O28 | 4.69 | 2.63 1.52 3.57 | 0.41 | 0.13 |

VASP's levels round the last filled one were these, in eV.

```
 spin component 1
 k-point     1 :       0.1470    0.1870    0.2500
  band No.  band energies     occupation
    215       3.5891      1.00000
    216       3.7183      1.00000
    217       3.7417      1.00000
    218       3.7879      1.00000
    219       4.0078      1.00000
    220       4.0976      1.00000
    221       7.0800      0.00000
    222       7.1824      0.00000
    223       7.2516      0.00000
    224       7.2782      0.00000
    225       7.3195      0.00000
    226       7.3769      0.00000
 spin component 2
 k-point     1 :       0.1470    0.1870    0.2500
  band No.  band energies     occupation
    211       3.0805      1.00000
    212       3.2203      1.00000
    213       3.2259      1.00000
    214       3.2636      1.00000
    215       4.4859      1.00000
    216       4.6103      1.00000
    217       5.9094      0.00000
    218       5.9472      0.00000
    219       5.9869      0.00000
    220       6.0402      0.00000
    221       7.2410      0.00000
    222       7.2805      0.00000
```

The mean potential at the atoms differs from the perfect cell's so that −0.113 eV is added to each, and the perfect cell's highest filled level, 4.541 eV, is taken away. The shares are from VASP's projections on the atoms.

| Spin | Band | Level (eV) | Filling | Atoms spanned | Largest shares |
|---|---|---|---|---|---|
| up | 220 | −0.56 | 1.00 | 6.2 | Ru60 28%, Ru59 26%, O20 5% |
| up | 221 | 2.43 | 0.00 | 10.6 | Ru59 16%, Ti40 15%, Ru60 11% |
| down | 216 | −0.04 | 1.00 | 4.7 | Ru60 38%, Ru59 24%, O20 5% |
| down | 217 | 1.26 | 0.00 | 4.5 | Ru60 35%, Ru59 31%, O6 3% |

VASP's potentials at the atoms were these, in eV.

```
       1 -73.5397       2 -73.2801       3 -73.7566       4 -73.8080       5 -73.7788
       6 -73.7765       7 -73.5367       8 -73.4552       9 -73.8312      10 -73.2645
      11 -73.2039      12 -73.2534      13 -73.8671      14 -73.4760      15 -73.4670
      16 -73.4729      17 -73.4840      18 -73.7267      19 -73.5153      20 -73.7734
      21 -73.5771      22 -73.5461      23 -73.4856      24 -73.4806      25 -73.8637
      26 -73.4509      27 -73.2649      28 -73.8334      29 -73.8366      30 -73.7769
      31 -73.2321      32 -73.7280      33 -73.3505      34 -73.5983      35 -73.4652
      36 -73.4107      37 -57.4659      38 -57.4696      39 -57.4883      40 -57.4213
      41 -57.4809      42 -57.4054      43 -35.8365      44 -35.8246      45 -35.8420
      46 -37.0203      47 -39.1743      48 -39.0912      49 -39.0054      50 -39.1571
      51 -39.0406      52 -39.1465      53 -39.1603      54 -39.0264      55 -39.0778
      56 -39.1822      57 -39.1913      58 -38.9978      59 -68.8103      60 -68.8073
```

The point-charge model gives +0.277 eV for the images. Beyond 4.73 Å the 15 far atoms' potentials differ from the model's by −0.114 V, with a scatter of 0.078 V. So E_corr = 0.277 − (−2)(−0.114) = +0.049 eV.

E_defect − E_perfect = −730.8941 − (−742.3800) = 11.486 eV.

With the second sampling of k the same atoms gave this.

```
   1 F= -.73078309E+03 E0= -.73078309E+03  d E =-.122709E-14  mag=     4.0000
```

There the difference is −730.7831 − (−742.1869) = 11.404 eV. The error bar is √(0.082² + 0.155² + 0.001²), which is rounded to 0.18 eV.

Against the pure elements, with E_F = 0, E_f = 11.486 + (0.049) − (−14.833) + (−13.785) + (−2)(4.532) = 3.52 ± 0.18 eV. It becomes 3.52 − (−7.17) + (−5.76) = 4.93 eV when O-rich and 3.52 − (−4.44) + (−1.23) = 6.73 eV when O-poor.

##### Its transition levels

Its lowest states cross where E_F = (3.52 − (2.64))/2 = 0.44 eV, from 0 to −2.

#### The Sr-on-Ru antisite, on site Ru1

##### Charge 0

VASP printed this energy after each step of the relaxation, in eV, and then these last iterations.

```
   1 F= -.73005332E+03 E0= -.73005332E+03  d E =-.209468E-28  mag=     1.9996
   1 F= -.72981390E+03 E0= -.72981390E+03  d E =-.729814E+03  mag=     2.0002
   2 F= -.73127013E+03 E0= -.73127013E+03  d E =-.731270E+03  mag=     1.9998
   3 F= -.73157517E+03 E0= -.73157517E+03  d E =-.731575E+03  mag=     2.0001
   4 F= -.73177867E+03 E0= -.73177867E+03  d E =-.731779E+03  mag=     2.0001
   5 F= -.73178607E+03 E0= -.73178607E+03  d E =-.731786E+03  mag=     2.0002
   6 F= -.73186074E+03 E0= -.73186074E+03  d E =-.731861E+03  mag=     2.0000
   7 F= -.73186542E+03 E0= -.73186542E+03  d E =-.731865E+03  mag=     2.0000
   8 F= -.73188323E+03 E0= -.73188323E+03  d E =-.731883E+03  mag=     2.0001
   9 F= -.73189071E+03 E0= -.73189071E+03  d E =-.731891E+03  mag=     2.0000
  10 F= -.73189905E+03 E0= -.73189905E+03  d E =-.731899E+03  mag=     2.0000
  11 F= -.73190169E+03 E0= -.73190169E+03  d E =-.731902E+03  mag=     2.0000
  12 F= -.73190476E+03 E0= -.73190476E+03  d E =-.731905E+03  mag=     2.0000
  13 F= -.73190512E+03 E0= -.73190512E+03  d E =-.731905E+03  mag=     2.0000
  14 F= -.73190587E+03 E0= -.73190587E+03  d E =-.731906E+03  mag=     2.0000
  15 F= -.73190593E+03 E0= -.73190593E+03  d E =-.731906E+03  mag=     2.0000
  16 F= -.73190605E+03 E0= -.73190605E+03  d E =-.731906E+03  mag=     2.0000
   1 F= -.73190601E+03 E0= -.73190601E+03  d E =-.269902E-11  mag=     2.0000

       N       E                     dE             d eps       ncg     rms          rms(c)
...
DAV:   2    -0.731941214655E+03    0.15142E-01   -0.13951E-01   928   0.109E+00    0.109E+00
DAV:   3    -0.731919710163E+03    0.21504E-01   -0.20010E-02  1024   0.567E-01    0.694E-01
DAV:   4    -0.731905636567E+03    0.14074E-01   -0.46566E-02  1000   0.753E-01    0.243E-01
DAV:   5    -0.731906238753E+03   -0.60219E-03   -0.14213E-02  1080   0.324E-01    0.203E-01
DAV:   6    -0.731906091058E+03    0.14769E-03   -0.19230E-03  1144   0.107E-01    0.145E-01
DAV:   7    -0.731906013407E+03    0.77651E-04   -0.34162E-04   600   0.605E-02
   1 F= -.73190601E+03 E0= -.73190601E+03  d E =-.269902E-11  mag=     2.0000

  free  energy   TOTEN  =      -731.90601341 eV
  energy  without entropy=     -731.90601341  energy(sigma->0) =     -731.90601341
```

It started from PET-MAD's structure, with the bonds round one or two ions bent to hold the extra charge, slightly shaken. In 18 steps F fell by 1.85 eV, E0 ended at −731.9060 eV, and the largest force ended at 0.041 eV/Å. The cell's moment is 2.00 μB, against 4.00 without the defect. The relaxation and the second sampling of k took 21 min of wall time on 16 CPU cores.

Its atoms are O 1 to 36, Ti 37 to 42, Ge 43 to 46, Sr 47 to 59 and Ru 60. These are the relaxed atoms nearest to the defect, and any others that moved far, with the moments that VASP found in their spheres.

| Atom | From the defect (Å) | Offset x, y, z (Å) | Moved (Å) | Moment (μB) |
|---|---|---|---|---|
| Sr59 (the defect's) | 0.00 | 0.00 0.00 0.00 | 0.26 | −0.02 |
| O3 | 2.20 | 0.65 1.33 1.63 | 0.51 | 0.01 |
| O32 | 2.21 | −1.91 −0.31 1.07 | 0.38 | 0.01 |
| O6 | 2.22 | −0.59 −1.74 −1.24 | 0.31 | 0.00 |
| O5 | 2.24 | 2.05 −0.31 −0.84 | 0.41 | 0.01 |
| O4 | 2.24 | −0.21 1.40 −1.73 | 0.91 | −0.33 |
| O25 | 2.31 | 0.76 −1.67 1.40 | 0.18 | −0.01 |
| Sr47 | 3.31 | 1.77 2.61 −0.99 | 0.16 | 0.00 |
| Sr56 | 3.32 | −1.54 2.62 1.34 | 0.17 | 0.00 |
| Sr57 | 3.36 | −3.18 −0.31 −1.06 | 0.13 | 0.00 |
| Sr48 | 3.40 | 0.08 −0.36 −3.38 | 0.18 | 0.00 |
| Sr54 | 3.49 | 3.22 −0.24 1.31 | 0.07 | 0.00 |
| Sr51 | 3.50 | 0.08 −0.27 3.49 | 0.03 | 0.00 |
| Sr55 | 3.50 | 1.65 −2.93 −0.97 | 0.06 | 0.00 |
| O11 | 3.84 | −2.91 2.38 −0.78 | 0.32 | −0.01 |
| O20 | 4.34 | −0.03 2.57 −3.50 | 0.27 | −0.30 |
| O29 | 4.57 | 0.16 2.66 3.71 | 0.33 | 0.14 |

VASP's levels round the last filled one were these, in eV.

```
 spin component 1
 k-point     1 :       0.1470    0.1870    0.2500
  band No.  band energies     occupation
    211       2.9783      1.00000
    212       3.0632      1.00000
    213       3.1178      1.00000
    214       3.1305      1.00000
    215       3.1559      1.00000
    216       3.2684      1.00000
    217       4.3201      0.00000
    218       6.9504      0.00000
    219       7.0018      0.00000
    220       7.0264      0.00000
    221       7.0830      0.00000
    222       7.1339      0.00000
 spin component 2
 k-point     1 :       0.1470    0.1870    0.2500
  band No.  band energies     occupation
    209       2.9423      1.00000
    210       2.9753      1.00000
    211       3.0067      1.00000
    212       3.0967      1.00000
    213       3.1525      1.00000
    214       3.1944      1.00000
    215       5.1242      0.00000
    216       5.2073      0.00000
    217       5.3086      0.00000
    218       7.0001      0.00000
    219       7.0372      0.00000
    220       7.0503      0.00000
```

The mean potential at the atoms differs from the perfect cell's so that +0.062 eV is added to each, and the perfect cell's highest filled level, 4.541 eV, is taken away. The shares are from VASP's projections on the atoms.

| Spin | Band | Level (eV) | Filling | Atoms spanned | Largest shares |
|---|---|---|---|---|---|
| up | 216 | −1.21 | 1.00 | 10 | Ru60 24%, O29 15%, O3 7% |
| up | 217 | −0.16 | 0.00 | 3.8 | O20 39%, O4 31%, Ru60 13% |
| down | 214 | −1.28 | 1.00 | 27.5 | O22 7%, O33 6%, O24 6% |
| down | 215 | 0.65 | 0.00 | 2.2 | Ru60 66%, O13 7%, O29 6% |
| down | 216 | 0.73 | 0.00 | 2.3 | Ru60 66%, O13 5%, O28 5% |
| down | 217 | 0.83 | 0.00 | 2.2 | Ru60 67%, O29 9%, O30 6% |

The orbital that holds the hole, or part of it, spans 3.8 atoms and lies near the valence band's edge, so the hole has gone to the band. From this start the defect doesn't localise that carrier, so this isn't counted as a charge state of its own. The carrier is taken as free, which leaves out any weaker binding.

##### Charge −1

VASP printed this energy after each step of the relaxation, in eV, and then these last iterations.

```
   1 F= -.72071153E+03 E0= -.72071153E+03  d E =-.184430E-13  mag=     2.9998
   1 F= -.72763511E+03 E0= -.72763511E+03  d E =-.727635E+03  mag=     2.9999
   2 F= -.72762890E+03 E0= -.72762890E+03  d E =-.727629E+03  mag=     3.0002
   3 F= -.72778612E+03 E0= -.72778612E+03  d E =-.727786E+03  mag=     2.9999
   4 F= -.72779212E+03 E0= -.72779212E+03  d E =-.727792E+03  mag=     3.0000
   5 F= -.72782308E+03 E0= -.72782308E+03  d E =-.727823E+03  mag=     3.0000
   6 F= -.72783333E+03 E0= -.72783333E+03  d E =-.727833E+03  mag=     3.0001
   7 F= -.72786835E+03 E0= -.72786835E+03  d E =-.727868E+03  mag=     3.0000
   8 F= -.72804083E+03 E0= -.72804083E+03  d E =-.728041E+03  mag=     3.0001
   9 F= -.72794585E+03 E0= -.72794585E+03  d E =-.727946E+03  mag=     2.9996
  10 F= -.72815325E+03 E0= -.72815325E+03  d E =-.728153E+03  mag=     3.0000
  11 F= -.72814315E+03 E0= -.72814315E+03  d E =-.728143E+03  mag=     3.0000
  12 F= -.72825810E+03 E0= -.72825810E+03  d E =-.728258E+03  mag=     3.0001
  13 F= -.72828080E+03 E0= -.72828080E+03  d E =-.728281E+03  mag=     3.0000
  14 F= -.72831092E+03 E0= -.72831092E+03  d E =-.728311E+03  mag=     2.9999
  15 F= -.72830958E+03 E0= -.72830958E+03  d E =-.728310E+03  mag=     3.0000
  16 F= -.72831853E+03 E0= -.72831853E+03  d E =-.728319E+03  mag=     3.0000
  17 F= -.72831915E+03 E0= -.72831915E+03  d E =-.728319E+03  mag=     3.0000
  18 F= -.72832181E+03 E0= -.72832181E+03  d E =-.728322E+03  mag=     3.0000
  19 F= -.72832226E+03 E0= -.72832226E+03  d E =-.728322E+03  mag=     3.0001
   1 F= -.72832439E+03 E0= -.72832439E+03  d E =-.880416E-38  mag=     3.0000

       N       E                     dE             d eps       ncg     rms          rms(c)
...
DAV:   3    -0.728348413881E+03    0.64830E-01   -0.76071E-02  1040   0.107E+00    0.905E-01
DAV:   4    -0.728323842983E+03    0.24571E-01   -0.13109E-01  1040   0.114E+00    0.342E-01
DAV:   5    -0.728324904757E+03   -0.10618E-02   -0.26748E-02  1072   0.476E-01    0.291E-01
DAV:   6    -0.728324432986E+03    0.47177E-03   -0.92927E-03  1008   0.257E-01    0.198E-01
DAV:   7    -0.728324464557E+03   -0.31571E-04   -0.23378E-03   928   0.143E-01    0.147E-01
DAV:   8    -0.728324386310E+03    0.78246E-04   -0.73602E-04   864   0.112E-01
   1 F= -.72832439E+03 E0= -.72832439E+03  d E =-.880416E-38  mag=     3.0000

  free  energy   TOTEN  =      -728.32438631 eV
  energy  without entropy=     -728.32438631  energy(sigma->0) =     -728.32438631
```

It has 1 hole more than the nominal charges would give. It started from the perfect crystal's positions, with the bonds round one or two ions bent to hold the extra charge, slightly shaken. In 21 steps F fell by 7.61 eV, E0 ended at −728.3244 eV, and the largest force ended at 0.061 eV/Å. The cell's moment is 3.00 μB, against 4.00 without the defect. The relaxation and the second sampling of k took 14 min of wall time on 16 CPU cores.

Its atoms are O 1 to 36, Ti 37 to 42, Ge 43 to 46, Sr 47 to 59 and Ru 60. These are the relaxed atoms nearest to the defect, and any others that moved far, with the moments that VASP found in their spheres.

| Atom | From the defect (Å) | Offset x, y, z (Å) | Moved (Å) | Moment (μB) |
|---|---|---|---|---|
| Sr59 (the defect's) | 0.00 | 0.00 0.00 0.00 | 0.09 | 0.00 |
| O4 | 2.19 | −0.55 1.46 −1.55 | 0.48 | 0.01 |
| O3 | 2.20 | 0.51 1.49 1.54 | 0.59 | 0.01 |
| O25 | 2.21 | 0.70 −1.58 1.38 | 0.29 | 0.00 |
| O32 | 2.21 | −2.00 −0.26 0.92 | 0.45 | 0.00 |
| O5 | 2.22 | 2.01 −0.07 −0.95 | 0.43 | 0.01 |
| O6 | 2.22 | −0.56 −1.63 −1.41 | 0.38 | 0.00 |
| Sr47 | 3.35 | 1.62 2.70 −1.14 | 0.06 | 0.00 |
| Sr56 | 3.36 | −1.61 2.73 1.11 | 0.09 | 0.00 |
| Sr57 | 3.41 | −3.18 −0.11 −1.21 | 0.10 | 0.00 |
| Sr51 | 3.41 | 0.02 −0.13 3.41 | 0.08 | 0.00 |
| Sr54 | 3.42 | 3.21 −0.11 1.19 | 0.08 | 0.00 |
| Sr48 | 3.42 | 0.02 −0.12 −3.42 | 0.05 | 0.00 |
| Sr52 | 3.43 | −1.56 −2.85 1.12 | 0.03 | 0.00 |
| O20 | 4.57 | −0.12 2.74 −3.66 | 0.32 | 0.14 |
| O29 | 4.60 | 0.16 2.80 3.64 | 0.39 | 0.14 |
| Ru60 | 5.41 | −1.56 2.64 4.45 | 0.01 | 2.09 |

VASP's levels round the last filled one were these, in eV.

```
 spin component 1
 k-point     1 :       0.1470    0.1870    0.2500
  band No.  band energies     occupation
    212       3.0607      1.00000
    213       3.0987      1.00000
    214       3.1120      1.00000
    215       3.1430      1.00000
    216       3.3033      1.00000
    217       3.3254      1.00000
    218       6.9595      0.00000
    219       7.0047      0.00000
    220       7.0196      0.00000
    221       7.0986      0.00000
    222       7.1220      0.00000
    223       7.1375      0.00000
 spin component 2
 k-point     1 :       0.1470    0.1870    0.2500
  band No.  band energies     occupation
    209       2.9560      1.00000
    210       3.0006      1.00000
    211       3.0218      1.00000
    212       3.1421      1.00000
    213       3.1542      1.00000
    214       3.1689      1.00000
    215       5.3157      0.00000
    216       5.4334      0.00000
    217       5.4518      0.00000
    218       7.0253      0.00000
    219       7.0481      0.00000
    220       7.0671      0.00000
```

The mean potential at the atoms differs from the perfect cell's so that +0.028 eV is added to each, and the perfect cell's highest filled level, 4.541 eV, is taken away. The shares are from VASP's projections on the atoms.

| Spin | Band | Level (eV) | Filling | Atoms spanned | Largest shares |
|---|---|---|---|---|---|
| up | 217 | −1.19 | 1.00 | 8.1 | Ru60 28%, O29 14%, O20 13% |
| up | 218 | 2.45 | 0.00 | 9.4 | Ti40 20%, Ru60 16%, Ti37 11% |
| down | 214 | −1.34 | 1.00 | 27.6 | O21 6%, O22 6%, O33 5% |
| down | 215 | 0.80 | 0.00 | 2.2 | Ru60 66%, O9 5%, O28 5% |
| down | 216 | 0.92 | 0.00 | 2.3 | Ru60 66%, O29 7%, O20 5% |
| down | 217 | 0.94 | 0.00 | 2.3 | Ru60 66%, O20 7%, O29 6% |

The extra carrier sits on Ru60, 5.4 Å away, so this state is a polaron at a distance from the defect, and a nearer ion might bind it more strongly.

VASP's potentials at the atoms were these, in eV.

```
       1 -73.6001       2 -73.7823       3 -73.3807       4 -73.3984       5 -73.4136
       6 -73.4501       7 -73.6449       8 -73.4679       9 -74.1493      10 -73.6254
      11 -73.7990      12 -73.5914      13 -74.1372      14 -73.6594      15 -73.6662
      16 -73.6699      17 -73.5080      18 -73.6257      19 -73.6758      20 -73.9492
      21 -73.6242      22 -73.6290      23 -73.6528      24 -73.6344      25 -73.4727
      26 -73.5229      27 -73.6063      28 -74.1983      29 -73.9535      30 -74.1059
      31 -73.6626      32 -73.4426      33 -73.6178      34 -73.7143      35 -73.5401
      36 -73.5738      37 -57.6497      38 -57.6723      39 -57.6903      40 -57.6398
      41 -57.6662      42 -57.6970      43 -36.0325      44 -35.8889      45 -35.9210
      46 -35.9444      47 -39.3274      48 -39.2717      49 -39.0046      50 -39.0127
      51 -39.2872      52 -39.2417      53 -39.0685      54 -39.1739      55 -39.2613
      56 -39.3192      57 -39.1940      58 -39.0832      59 -37.0222      60 -70.2445
```

The point-charge model gives +0.069 eV for the images. Beyond 4.73 Å the 15 far atoms' potentials differ from the model's by +0.122 V, with a scatter of 0.340 V. So E_corr = 0.069 − (−1)(0.122) = +0.191 eV.

E_defect − E_perfect = −728.3244 − (−742.3800) = 14.056 eV.

With the second sampling of k the same atoms gave this.

```
   1 F= -.72812995E+03 E0= -.72812995E+03  d E =-.429438E-26  mag=     3.0000
```

There the difference is −728.1300 − (−742.1869) = 14.057 eV. The error bar is √(0.001² + 0.340² + 0.002²), which is rounded to 0.34 eV.

Against the pure elements, with E_F = 0, E_f = 14.056 + (0.191) − (−14.833) + (−23.410) + (−1)(4.532) = 1.14 ± 0.34 eV. It becomes 1.14 − (−7.17) + (−4.45) = 3.86 eV when O-rich and 1.14 − (−4.44) + (0.00) = 5.58 eV when O-poor.

##### Charge −2

VASP printed this energy after each step of the relaxation, in eV, and then these last iterations.

```
   1 F= -.71634193E+03 E0= -.71634193E+03  d E =-.583489E-20  mag=     1.9950
   1 F= -.72260157E+03 E0= -.72260157E+03  d E =-.722602E+03  mag=     2.0000
   2 F= -.72262624E+03 E0= -.72262624E+03  d E =-.722626E+03  mag=     2.0001
   3 F= -.72275965E+03 E0= -.72275965E+03  d E =-.722760E+03  mag=     2.0000
   4 F= -.72276904E+03 E0= -.72276904E+03  d E =-.722769E+03  mag=     2.0000
   5 F= -.72279285E+03 E0= -.72279285E+03  d E =-.722793E+03  mag=     2.0000
   6 F= -.72280434E+03 E0= -.72280434E+03  d E =-.722804E+03  mag=     2.0000
   7 F= -.72283696E+03 E0= -.72283696E+03  d E =-.722837E+03  mag=     2.0000
   8 F= -.72301621E+03 E0= -.72301621E+03  d E =-.723016E+03  mag=     2.0000
   9 F= -.72283384E+03 E0= -.72283384E+03  d E =-.722834E+03  mag=     2.0000
  10 F= -.72314304E+03 E0= -.72314304E+03  d E =-.723143E+03  mag=     1.9999
  11 F= -.72322436E+03 E0= -.72322436E+03  d E =-.723224E+03  mag=     2.0000
  12 F= -.72327911E+03 E0= -.72327911E+03  d E =-.723279E+03  mag=     1.9999
  13 F= -.72330505E+03 E0= -.72330505E+03  d E =-.723305E+03  mag=     2.0000
  14 F= -.72333116E+03 E0= -.72333116E+03  d E =-.723331E+03  mag=     2.0000
  15 F= -.72333191E+03 E0= -.72333191E+03  d E =-.723332E+03  mag=     2.0000
  16 F= -.72334176E+03 E0= -.72334176E+03  d E =-.723342E+03  mag=     2.0000
  17 F= -.72334100E+03 E0= -.72334100E+03  d E =-.723341E+03  mag=     2.0000
  18 F= -.72334491E+03 E0= -.72334491E+03  d E =-.723345E+03  mag=     2.0000
  19 F= -.72334517E+03 E0= -.72334517E+03  d E =-.723345E+03  mag=     2.0000
   1 F= -.72334715E+03 E0= -.72334715E+03  d E =-.599295E-16  mag=     2.0000
   1 F= -.72333149E+03 E0= -.72333149E+03  d E =-.294907E-49  mag=     2.0000
   1 F= -.72334876E+03 E0= -.72334876E+03  d E =-.301369E-13  mag=     2.0000

       N       E                     dE             d eps       ncg     rms          rms(c)
...
DAV:   6    -0.723350119092E+03    0.77390E-02   -0.90001E-02  1248   0.841E-01    0.689E-01
DAV:   7    -0.723349889052E+03    0.23004E-03   -0.23612E-02  1128   0.506E-01    0.485E-01
DAV:   8    -0.723348979060E+03    0.90999E-03   -0.68069E-03  1104   0.333E-01    0.336E-01
DAV:   9    -0.723349130760E+03   -0.15170E-03   -0.57452E-03  1216   0.213E-01    0.191E-01
DAV:  10    -0.723348796945E+03    0.33382E-03   -0.14148E-03  1136   0.129E-01    0.112E-01
DAV:  11    -0.723348758974E+03    0.37970E-04   -0.70264E-04   816   0.731E-02
   1 F= -.72334876E+03 E0= -.72334876E+03  d E =-.301369E-13  mag=     2.0000

  free  energy   TOTEN  =      -723.34875897 eV
  energy  without entropy=     -723.34875897  energy(sigma->0) =     -723.34875897
```

At this charge every ion could keep its nominal one. It started from the perfect crystal's positions, slightly shaken. In 23 steps F fell by 7.01 eV, E0 ended at −723.3488 eV, and the largest force ended at 0.077 eV/Å. The cell's moment is 2.00 μB, against 4.00 without the defect. The relaxation and the second sampling of k took 27 min of wall time on 16 CPU cores.

Its atoms are O 1 to 36, Ti 37 to 42, Ge 43 to 46, Sr 47 to 59 and Ru 60. These are the relaxed atoms nearest to the defect, and any others that moved far, with the moments that VASP found in their spheres.

| Atom | From the defect (Å) | Offset x, y, z (Å) | Moved (Å) | Moment (μB) |
|---|---|---|---|---|
| Sr59 (the defect's) | 0.00 | 0.00 0.00 0.00 | 0.04 | 0.00 |
| O4 | 2.18 | −0.69 1.50 −1.43 | 0.32 | 0.01 |
| O25 | 2.19 | 0.80 −1.52 1.35 | 0.24 | 0.00 |
| O3 | 2.21 | 0.51 1.53 1.51 | 0.56 | 0.00 |
| O6 | 2.21 | −0.49 −1.57 −1.48 | 0.47 | 0.00 |
| O32 | 2.22 | −1.99 −0.33 0.92 | 0.50 | 0.00 |
| O5 | 2.23 | 2.00 0.17 −0.97 | 0.44 | 0.01 |
| Sr56 | 3.38 | −1.60 2.76 1.10 | 0.07 | 0.00 |
| Sr47 | 3.39 | 1.60 2.76 −1.14 | 0.05 | 0.00 |
| Sr57 | 3.39 | −3.17 −0.03 −1.19 | 0.08 | 0.00 |
| Sr51 | 3.40 | 0.02 −0.08 3.40 | 0.07 | 0.00 |
| Sr54 | 3.41 | 3.19 −0.05 1.18 | 0.07 | 0.00 |
| Sr52 | 3.41 | −1.56 −2.82 1.13 | 0.05 | 0.00 |
| Sr48 | 3.42 | 0.02 −0.01 −3.42 | 0.05 | 0.00 |
| O8 | 4.64 | −0.08 −2.93 −3.59 | 0.32 | 0.00 |
| O29 | 4.65 | 0.23 2.93 3.61 | 0.42 | 0.03 |
| O33 | 4.66 | −4.25 −1.44 1.26 | 0.32 | 0.00 |

VASP's levels round the last filled one were these, in eV.

```
 spin component 1
 k-point     1 :       0.1470    0.1870    0.2500
  band No.  band energies     occupation
    212       3.1199      1.00000
    213       3.1311      1.00000
    214       3.1740      1.00000
    215       3.5154      1.00000
    216       3.5680      1.00000
    217       4.0162      1.00000
    218       7.0262      0.00000
    219       7.0478      0.00000
    220       7.0798      0.00000
    221       7.1479      0.00000
    222       7.1839      0.00000
    223       7.2272      0.00000
 spin component 2
 k-point     1 :       0.1470    0.1870    0.2500
  band No.  band energies     occupation
    210       2.9973      1.00000
    211       3.0697      1.00000
    212       3.1537      1.00000
    213       3.1623      1.00000
    214       3.1908      1.00000
    215       4.5613      1.00000
    216       5.7940      0.00000
    217       5.8400      0.00000
    218       7.0479      0.00000
    219       7.0684      0.00000
    220       7.1194      0.00000
    221       7.1804      0.00000
```

The mean potential at the atoms differs from the perfect cell's so that −0.019 eV is added to each, and the perfect cell's highest filled level, 4.541 eV, is taken away. The shares are from VASP's projections on the atoms.

| Spin | Band | Level (eV) | Filling | Atoms spanned | Largest shares |
|---|---|---|---|---|---|
| up | 217 | −0.54 | 1.00 | 3.3 | Ru60 53%, O29 11%, O30 7% |
| up | 218 | 2.47 | 0.00 | 3.8 | Ti41 44%, Ti40 25%, Ti37 5% |
| down | 215 | 0.00 | 1.00 | 2.6 | Ru60 61%, O29 8%, O30 6% |
| down | 216 | 1.23 | 0.00 | 2.3 | Ru60 66%, Ti39 4%, O13 4% |

VASP's potentials at the atoms were these, in eV.

```
       1 -73.6349       2 -73.5730       3 -73.3294       4 -73.4005       5 -73.4344
       6 -73.3402       7 -73.6628       8 -73.3730       9 -73.8529      10 -73.6351
      11 -73.6079      12 -73.5474      13 -74.1172      14 -73.6871      15 -73.6605
      16 -73.6670      17 -73.5395      18 -73.5321      19 -73.7119      20 -73.7553
      21 -73.6118      22 -73.6571      23 -73.6275      24 -73.6261      25 -73.4921
      26 -73.5404      27 -73.6059      28 -74.1749      29 -73.6333      30 -73.8014
      31 -73.6859      32 -73.3763      33 -73.4673      34 -73.8013      35 -73.5297
      36 -73.5227      37 -57.6053      38 -57.6110      39 -57.6956      40 -57.5941
      41 -57.6514      42 -57.5934      43 -36.0028      44 -35.8798      45 -35.9562
      46 -35.9655      47 -39.3923      48 -39.4057      49 -39.0032      50 -38.9902
      51 -39.3992      52 -39.2658      53 -39.1662      54 -39.2423      55 -39.3179
      56 -39.3888      57 -39.2421      58 -39.2086      59 -36.9963      60 -68.9208
```

The point-charge model gives +0.277 eV for the images. Beyond 4.73 Å the 15 far atoms' potentials differ from the model's by −0.003 V, with a scatter of 0.130 V. So E_corr = 0.277 − (−2)(−0.003) = +0.271 eV.

E_defect − E_perfect = −723.3488 − (−742.3800) = 19.031 eV.

With the second sampling of k the same atoms gave this.

```
   1 F= -.72316349E+03 E0= -.72316349E+03  d E =-.652125E-12  mag=     2.0000
```

There the difference is −723.1635 − (−742.1869) = 19.023 eV. The error bar is √(0.008² + 0.260² + 0.004²), which is rounded to 0.26 eV.

Against the pure elements, with E_F = 0, E_f = 19.031 + (0.271) − (−14.833) + (−23.410) + (−2)(4.532) = 1.66 ± 0.26 eV. It becomes 1.66 − (−7.17) + (−4.45) = 4.38 eV when O-rich and 1.66 − (−4.44) + (0.00) = 6.10 eV when O-poor.

##### Its transition levels

Its lowest states cross where E_F = (1.66 − (1.14))/1 = 0.52 eV, from −1 to −2.

#### The Ti vacancy, on site Ti1

##### Charge −1

VASP printed this energy after each step of the relaxation, in eV, and then these last iterations.

```
   1 F= -.70876336E+03 E0= -.70876336E+03  d E =-.263911E-05  mag=     5.0000
   1 F= -.71337684E+03 E0= -.71337584E+03  d E =-.713377E+03  mag=     5.0000
   2 F= -.71333674E+03 E0= -.71333209E+03  d E =-.713337E+03  mag=     5.0000
   3 F= -.71376892E+03 E0= -.71376779E+03  d E =-.713769E+03  mag=     5.0000
   4 F= -.71369944E+03 E0= -.71369944E+03  d E =-.713699E+03  mag=     5.0000
   5 F= -.71385362E+03 E0= -.71385361E+03  d E =-.713854E+03  mag=     5.0002
   6 F= -.71383033E+03 E0= -.71383033E+03  d E =-.713830E+03  mag=     5.0000
   7 F= -.71387508E+03 E0= -.71387508E+03  d E =-.713875E+03  mag=     5.0000
   8 F= -.71387141E+03 E0= -.71387141E+03  d E =-.713871E+03  mag=     5.0000
   9 F= -.71384974E+03 E0= -.71384974E+03  d E =-.713850E+03  mag=     5.0000
  10 F= -.71387305E+03 E0= -.71387305E+03  d E =-.713873E+03  mag=     5.0000
  11 F= -.71387450E+03 E0= -.71387450E+03  d E =-.713875E+03  mag=     5.0000
  12 F= -.71386722E+03 E0= -.71386722E+03  d E =-.713867E+03  mag=     5.0000
  13 F= -.71387955E+03 E0= -.71387955E+03  d E =-.713880E+03  mag=     5.0000
  14 F= -.71387357E+03 E0= -.71387357E+03  d E =-.713874E+03  mag=     5.0000
   1 F= -.71387420E+03 E0= -.71387420E+03  d E =-.758179E-09  mag=     5.0000

       N       E                     dE             d eps       ncg     rms          rms(c)
DAV:   1    -0.713874195415E+03   -0.71387E+03   -0.68839E-05   528   0.146E-02    0.851E-02
DAV:   2    -0.713874195791E+03   -0.37617E-06   -0.11009E-05   496   0.981E-03    0.823E-02
DAV:   3    -0.713874195090E+03    0.70129E-06   -0.43820E-06   496   0.653E-03
   1 F= -.71387420E+03 E0= -.71387420E+03  d E =-.758179E-09  mag=     5.0000

  free  energy   TOTEN  =      -713.87419509 eV
  energy  without entropy=     -713.87419509  energy(sigma->0) =     -713.87419509
```

It started from the perfect crystal's positions, with the bonds round one or two ions bent to hold the extra charge, slightly shaken. In 16 steps F fell by 5.11 eV, E0 ended at −713.8742 eV, and the largest force ended at 0.136 eV/Å. The cell's moment is 5.00 μB, against 4.00 without the defect. The relaxation and the second sampling of k took 40 min of wall time on 16 CPU cores.

Its atoms are O 1 to 36, Ti 37 to 41, Ge 42 to 45, Sr 46 to 57 and Ru 58 to 59. These are the relaxed atoms nearest to the defect, and any others that moved far, with the moments that VASP found in their spheres.

| Atom | From the defect (Å) | Offset x, y, z (Å) | Moved (Å) | Moment (μB) |
|---|---|---|---|---|
| O18 | 2.06 | 0.78 1.47 1.20 | 0.14 | −0.01 |
| O3 | 2.06 | −0.86 −1.45 −1.18 | 0.08 | 0.10 |
| O29 | 2.07 | −1.71 −0.07 1.16 | 0.17 | 0.14 |
| O2 | 2.10 | 1.67 −0.04 −1.27 | 0.15 | −0.01 |
| O1 | 2.11 | −0.93 1.45 −1.23 | 0.16 | 0.00 |
| O22 | 2.12 | 0.81 −1.55 1.19 | 0.16 | 0.01 |
| Sr52 | 3.01 | 2.85 −0.01 0.98 | 0.30 | 0.00 |
| Sr51 | 3.04 | 1.42 2.47 −1.04 | 0.27 | 0.00 |
| Sr49 | 3.11 | −0.01 −0.03 3.11 | 0.23 | 0.00 |
| Sr48 | 3.14 | −1.52 2.56 1.00 | 0.20 | 0.00 |
| Sr46 | 3.17 | −0.02 0.03 −3.17 | 0.20 | 0.00 |
| Sr53 | 3.18 | 1.48 −2.61 −1.05 | 0.19 | 0.00 |
| Sr55 | 3.29 | −3.09 0.04 −1.13 | 0.13 | 0.01 |
| Sr50 | 3.29 | −1.52 −2.71 1.10 | 0.12 | 0.01 |
| Ru58 | 3.86 | −1.62 −2.73 −2.21 | 0.05 | 1.71 |

VASP's levels round the last filled one were these, in eV.

```
 spin component 1
 k-point     1 :       0.1470    0.1870    0.2500
  band No.  band energies     occupation
    207       3.0799      1.00000
    208       3.1361      1.00000
    209       3.1512      1.00000
    210       3.1864      1.00000
    211       3.2328      1.00000
    212       3.2893      1.00000
    213       3.4614      0.00000
    214       6.5472      0.00000
    215       6.7514      0.00000
    216       6.7794      0.00000
    217       6.8029      0.00000
    218       6.8546      0.00000
 spin component 2
 k-point     1 :       0.1470    0.1870    0.2500
  band No.  band energies     occupation
    202       2.9210      1.00000
    203       3.0359      1.00000
    204       3.1095      1.00000
    205       3.1583      1.00000
    206       3.2374      1.00000
    207       3.2988      1.00000
    208       4.7157      0.00000
    209       4.8203      0.00000
    210       4.9836      0.00000
    211       5.0674      0.00000
    212       5.1362      0.00000
    213       5.2458      0.00000
```

The mean potential at the atoms differs from the perfect cell's so that +0.300 eV is added to each, and the perfect cell's highest filled level, 4.541 eV, is taken away. The shares are from VASP's projections on the atoms.

| Spin | Band | Level (eV) | Filling | Atoms spanned | Largest shares |
|---|---|---|---|---|---|
| up | 212 | −0.95 | 1.00 | 13.9 | O2 18%, O18 12%, O1 9% |
| up | 213 | −0.78 | 0.00 | 7.9 | Ru58 27%, Ru59 15%, O3 12% |
| down | 207 | −0.94 | 1.00 | 14 | O18 15%, O22 14%, O2 12% |
| down | 208 | 0.47 | 0.00 | 3.1 | Ru58 54%, Ru59 13%, O3 9% |
| down | 209 | 0.58 | 0.00 | 3.2 | Ru58 53%, Ru59 11%, O32 6% |
| down | 210 | 0.74 | 0.00 | 3.2 | Ru59 54%, Ru58 10%, O30 6% |
| down | 211 | 0.83 | 0.00 | 3.5 | Ru58 51%, Ru59 13%, O3 10% |
| down | 212 | 0.89 | 0.00 | 3.6 | Ru59 49%, Ru58 15%, O29 9% |
| down | 213 | 1.00 | 0.00 | 3.2 | Ru59 53%, Ru58 11%, O29 9% |

The orbital that holds the hole, or part of it, spans 7.9 atoms and lies near the valence band's edge, so the hole has gone to the band. From this start the defect doesn't localise that carrier, so this isn't counted as a charge state of its own. The carrier is taken as free, which leaves out any weaker binding.

##### Charge −2

VASP printed this energy after each step of the relaxation, in eV, and then these last iterations.

```
   1 F= -.70512833E+03 E0= -.70512833E+03  d E =-.730065E-16  mag=     6.0043
   1 F= -.71007050E+03 E0= -.71007050E+03  d E =-.710070E+03  mag=     6.0010
   2 F= -.70997105E+03 E0= -.70997105E+03  d E =-.709971E+03  mag=     5.9996
   3 F= -.71046685E+03 E0= -.71046685E+03  d E =-.710467E+03  mag=     5.9984
   4 F= -.71045267E+03 E0= -.71045267E+03  d E =-.710453E+03  mag=     5.9990
   5 F= -.71048379E+03 E0= -.71048379E+03  d E =-.710484E+03  mag=     6.0004
   6 F= -.71048270E+03 E0= -.71048270E+03  d E =-.710483E+03  mag=     5.9999
   7 F= -.71048559E+03 E0= -.71048559E+03  d E =-.710486E+03  mag=     6.0004
   8 F= -.71048521E+03 E0= -.71048521E+03  d E =-.710485E+03  mag=     5.9998
   9 F= -.71048615E+03 E0= -.71048615E+03  d E =-.710486E+03  mag=     6.0001
   1 F= -.71048585E+03 E0= -.71048585E+03  d E =-.723087E-26  mag=     6.0000

       N       E                     dE             d eps       ncg     rms          rms(c)
...
DAV:   3    -0.710504383602E+03    0.19056E-01   -0.13719E-02  1144   0.506E-01    0.711E-01
DAV:   4    -0.710485109753E+03    0.19274E-01   -0.58356E-02  1072   0.933E-01    0.225E-01
DAV:   5    -0.710486618650E+03   -0.15089E-02   -0.24278E-02   960   0.395E-01    0.260E-01
DAV:   6    -0.710486152890E+03    0.46576E-03   -0.26258E-03  1208   0.136E-01    0.173E-01
DAV:   7    -0.710485902164E+03    0.25073E-03   -0.11221E-03   896   0.108E-01    0.108E-01
DAV:   8    -0.710485854761E+03    0.47403E-04   -0.64640E-04   848   0.698E-02
   1 F= -.71048585E+03 E0= -.71048585E+03  d E =-.723087E-26  mag=     6.0000

  free  energy   TOTEN  =      -710.48585476 eV
  energy  without entropy=     -710.48585476  energy(sigma->0) =     -710.48585476
```

It has 2 holes more than the nominal charges would give. It started from the perfect crystal's positions, with the bonds round one or two ions bent to hold the extra charge, slightly shaken. In 11 steps F fell by 5.36 eV, E0 ended at −710.4859 eV, and the largest force ended at 0.041 eV/Å. The cell's moment is 6.00 μB, against 4.00 without the defect. The relaxation and the second sampling of k took 19 min of wall time on 16 CPU cores.

Its atoms are O 1 to 36, Ti 37 to 41, Ge 42 to 45, Sr 46 to 57 and Ru 58 to 59. These are the relaxed atoms nearest to the defect, and any others that moved far, with the moments that VASP found in their spheres.

| Atom | From the defect (Å) | Offset x, y, z (Å) | Moved (Å) | Moment (μB) |
|---|---|---|---|---|
| O3 | 2.06 | −0.87 −1.45 −1.16 | 0.08 | 0.23 |
| O18 | 2.06 | 0.81 1.48 1.18 | 0.14 | 0.00 |
| O29 | 2.07 | −1.71 −0.05 1.16 | 0.17 | 0.23 |
| O2 | 2.10 | 1.67 −0.05 −1.27 | 0.15 | 0.00 |
| O1 | 2.11 | −0.92 1.45 −1.22 | 0.15 | 0.01 |
| O22 | 2.11 | 0.81 −1.54 1.19 | 0.15 | 0.01 |
| Sr52 | 3.03 | 2.86 −0.02 0.98 | 0.28 | 0.00 |
| Sr51 | 3.06 | 1.42 2.50 −1.05 | 0.25 | 0.00 |
| Sr49 | 3.10 | 0.00 −0.02 3.10 | 0.24 | 0.00 |
| Sr48 | 3.14 | −1.50 2.57 1.00 | 0.20 | 0.00 |
| Sr46 | 3.15 | −0.02 0.02 −3.15 | 0.22 | 0.00 |
| Sr53 | 3.16 | 1.48 −2.59 −1.04 | 0.21 | 0.00 |
| Sr55 | 3.25 | −3.06 0.02 −1.10 | 0.16 | 0.01 |
| Sr50 | 3.25 | −1.52 −2.67 1.07 | 0.15 | 0.01 |
| Ru58 | 3.88 | −1.61 −2.74 −2.23 | 0.03 | 2.06 |

VASP's levels round the last filled one were these, in eV.

```
 spin component 1
 k-point     1 :       0.1470    0.1870    0.2500
  band No.  band energies     occupation
    208       3.1590      1.00000
    209       3.1922      1.00000
    210       3.2306      1.00000
    211       3.2477      1.00000
    212       3.2905      1.00000
    213       3.3435      1.00000
    214       6.6126      0.00000
    215       6.7624      0.00000
    216       6.7854      0.00000
    217       6.8267      0.00000
    218       6.8904      0.00000
    219       6.9079      0.00000
 spin component 2
 k-point     1 :       0.1470    0.1870    0.2500
  band No.  band energies     occupation
    202       2.9698      1.00000
    203       3.0645      1.00000
    204       3.1235      1.00000
    205       3.1812      1.00000
    206       3.2510      1.00000
    207       3.3110      1.00000
    208       5.1053      0.00000
    209       5.1748      0.00000
    210       5.2834      0.00000
    211       5.4159      0.00000
    212       5.4815      0.00000
    213       5.5859      0.00000
```

The mean potential at the atoms differs from the perfect cell's so that +0.248 eV is added to each, and the perfect cell's highest filled level, 4.541 eV, is taken away. The shares are from VASP's projections on the atoms.

| Spin | Band | Level (eV) | Filling | Atoms spanned | Largest shares |
|---|---|---|---|---|---|
| up | 213 | −0.95 | 1.00 | 11.9 | Ru58 18%, Ru59 16%, O3 10% |
| up | 214 | 2.32 | 0.00 | 7.8 | Ru59 26%, Ru58 16%, Ti40 12% |
| down | 207 | −0.98 | 1.00 | 15.4 | O2 15%, O18 13%, O22 10% |
| down | 208 | 0.81 | 0.00 | 3.9 | Ru58 46%, Ru59 19%, O32 4% |
| down | 209 | 0.88 | 0.00 | 2.7 | Ru59 60%, O30 5%, Ru58 5% |
| down | 210 | 0.99 | 0.00 | 4.3 | Ru59 35%, Ru58 31%, O3 5% |
| down | 211 | 1.12 | 0.00 | 2.7 | Ru58 60%, O3 11%, Ru59 4% |

VASP's potentials at the atoms were these, in eV.

```
       1 -72.6347       2 -72.6787       3 -73.9794       4 -74.2471       5 -74.2324
       6 -74.1655       7 -73.8316       8 -73.7385       9 -74.3144      10 -73.8808
      11 -73.9483      12 -73.9414      13 -74.3306      14 -73.9551      15 -73.8238
      16 -73.7618      17 -73.7483      18 -72.6301      19 -73.9461      20 -74.1085
      21 -73.7773      22 -72.6694      23 -73.9693      24 -73.7370      25 -74.3614
      26 -73.7060      27 -73.7506      28 -74.3592      29 -73.9653      30 -74.2647
      31 -73.7829      32 -74.2568      33 -73.9408      34 -74.0417      35 -73.7012
      36 -73.7314      37 -58.1202      38 -58.2141      39 -58.1159      40 -58.1141
      41 -58.0857      42 -35.8755      43 -35.8317      44 -35.8562      45 -35.8437
      46 -39.4783      47 -39.6494      48 -39.4039      49 -39.4603      50 -39.5371
      51 -39.3350      52 -39.3741      53 -39.4428      54 -39.5620      55 -39.5302
      56 -39.5765      57 -39.5541      58 -70.2824      59 -70.3106
```

The point-charge model gives +0.277 eV for the images. Beyond 4.73 Å the 15 far atoms' potentials differ from the model's by +0.280 V, with a scatter of 0.080 V. So E_corr = 0.277 − (−2)(0.280) = +0.838 eV.

E_defect − E_perfect = −710.4859 − (−742.3800) = 31.894 eV.

With the second sampling of k the same atoms gave this.

```
   1 F= -.71028308E+03 E0= -.71028308E+03  d E =-.665931E-14  mag=     6.0001
```

There the difference is −710.2831 − (−742.1869) = 31.904 eV. The error bar is √(0.010² + 0.160² + 0.001²), which is rounded to 0.16 eV.

Against the pure elements, with E_F = 0, E_f = 31.894 + (0.838) + (−12.696) + (−2)(4.532) = 10.97 ± 0.16 eV. It becomes 10.97 + (−10.64) = 0.33 eV when O-rich and 10.97 + (−6.11) = 4.86 eV when O-poor.

##### Charge −3

VASP printed this energy after each step of the relaxation, in eV, and then these last iterations.

```
   1 F= -.70126038E+03 E0= -.70126038E+03  d E =-.343726E-42  mag=     5.0020
   1 F= -.70537426E+03 E0= -.70537426E+03  d E =-.705374E+03  mag=     5.0005
   2 F= -.70538262E+03 E0= -.70538262E+03  d E =-.705383E+03  mag=     5.0020
   3 F= -.70573405E+03 E0= -.70573405E+03  d E =-.705734E+03  mag=     4.9977
   4 F= -.70572522E+03 E0= -.70572522E+03  d E =-.705725E+03  mag=     5.0009
   5 F= -.70574788E+03 E0= -.70574788E+03  d E =-.705748E+03  mag=     5.0007
   6 F= -.70574788E+03 E0= -.70574788E+03  d E =-.705748E+03  mag=     4.9999
   7 F= -.70575031E+03 E0= -.70575031E+03  d E =-.705750E+03  mag=     5.0003
   8 F= -.70575112E+03 E0= -.70575112E+03  d E =-.705751E+03  mag=     5.0002
   9 F= -.70575330E+03 E0= -.70575330E+03  d E =-.705753E+03  mag=     5.0004
  10 F= -.70576246E+03 E0= -.70576246E+03  d E =-.705762E+03  mag=     4.9998
  11 F= -.70574340E+03 E0= -.70574340E+03  d E =-.705743E+03  mag=     5.0001
  12 F= -.70578187E+03 E0= -.70578187E+03  d E =-.705782E+03  mag=     5.0004
  13 F= -.70579842E+03 E0= -.70579842E+03  d E =-.705798E+03  mag=     4.9996
  14 F= -.70576299E+03 E0= -.70576299E+03  d E =-.705763E+03  mag=     5.0014
  15 F= -.70582472E+03 E0= -.70582472E+03  d E =-.705825E+03  mag=     5.0004
  16 F= -.70582169E+03 E0= -.70582169E+03  d E =-.705822E+03  mag=     5.0001
  17 F= -.70583110E+03 E0= -.70583110E+03  d E =-.705831E+03  mag=     5.0000
  18 F= -.70583024E+03 E0= -.70583024E+03  d E =-.705830E+03  mag=     4.9998
   1 F= -.70583209E+03 E0= -.70583209E+03  d E =-.363905E-18  mag=     5.0000

       N       E                     dE             d eps       ncg     rms          rms(c)
...
DAV:   3    -0.705867045150E+03    0.69585E-01   -0.58462E-02  1024   0.972E-01    0.106E+00
DAV:   4    -0.705830195306E+03    0.36850E-01   -0.15648E-01  1032   0.132E+00    0.362E-01
DAV:   5    -0.705832464797E+03   -0.22695E-02   -0.36766E-02   960   0.558E-01    0.336E-01
DAV:   6    -0.705832051514E+03    0.41328E-03   -0.10807E-02  1136   0.259E-01    0.200E-01
DAV:   7    -0.705832043582E+03    0.79327E-05   -0.15993E-03   904   0.121E-01    0.172E-01
DAV:   8    -0.705832087501E+03   -0.43920E-04   -0.60346E-04   768   0.790E-02
   1 F= -.70583209E+03 E0= -.70583209E+03  d E =-.363905E-18  mag=     5.0000

  free  energy   TOTEN  =      -705.83208750 eV
  energy  without entropy=     -705.83208750  energy(sigma->0) =     -705.83208750
```

It has 1 hole more than the nominal charges would give. It started from the perfect crystal's positions, with the bonds round one or two ions bent to hold the extra charge, slightly shaken. In 20 steps F fell by 4.57 eV, E0 ended at −705.8321 eV, and the largest force ended at 0.026 eV/Å. The cell's moment is 5.00 μB, against 4.00 without the defect. The relaxation and the second sampling of k took 29 min of wall time on 16 CPU cores.

Its atoms are O 1 to 36, Ti 37 to 41, Ge 42 to 45, Sr 46 to 57 and Ru 58 to 59. These are the relaxed atoms nearest to the defect, and any others that moved far, with the moments that VASP found in their spheres.

| Atom | From the defect (Å) | Offset x, y, z (Å) | Moved (Å) | Moment (μB) |
|---|---|---|---|---|
| O18 | 2.05 | 0.82 1.48 1.16 | 0.13 | 0.00 |
| O3 | 2.06 | −0.88 −1.47 −1.14 | 0.10 | 0.24 |
| O29 | 2.08 | −1.66 −0.09 1.24 | 0.21 | 0.21 |
| O22 | 2.10 | 0.88 −1.52 1.16 | 0.16 | 0.01 |
| O1 | 2.11 | −0.98 1.43 −1.20 | 0.19 | 0.00 |
| O2 | 2.12 | 1.64 0.00 −1.34 | 0.18 | 0.00 |
| Sr52 | 3.04 | 2.88 −0.02 0.98 | 0.27 | 0.00 |
| Sr51 | 3.07 | 1.43 2.51 −1.04 | 0.25 | 0.00 |
| Sr49 | 3.11 | 0.01 −0.04 3.11 | 0.23 | 0.00 |
| Sr48 | 3.14 | −1.51 2.57 1.00 | 0.20 | 0.00 |
| Sr46 | 3.15 | −0.02 0.01 −3.15 | 0.22 | 0.00 |
| Sr53 | 3.16 | 1.48 −2.59 −1.04 | 0.21 | 0.00 |
| Sr55 | 3.24 | −3.05 −0.01 −1.10 | 0.16 | 0.01 |
| Sr50 | 3.24 | −1.53 −2.66 1.05 | 0.15 | 0.01 |
| Ru59 | 3.91 | −3.22 −0.03 2.21 | 0.03 | 2.06 |

VASP's levels round the last filled one were these, in eV.

```
 spin component 1
 k-point     1 :       0.1470    0.1870    0.2500
  band No.  band energies     occupation
    208       3.1528      1.00000
    209       3.1801      1.00000
    210       3.2474      1.00000
    211       3.5818      1.00000
    212       3.6113      1.00000
    213       3.7880      1.00000
    214       6.6503      0.00000
    215       6.7457      0.00000
    216       6.7967      0.00000
    217       6.8521      0.00000
    218       6.8641      0.00000
    219       6.8873      0.00000
 spin component 2
 k-point     1 :       0.1470    0.1870    0.2500
  band No.  band energies     occupation
    203       3.0398      1.00000
    204       3.0684      1.00000
    205       3.1477      1.00000
    206       3.1864      1.00000
    207       3.2610      1.00000
    208       4.3057      1.00000
    209       5.1687      0.00000
    210       5.3540      0.00000
    211       5.3846      0.00000
    212       5.8183      0.00000
    213       5.8653      0.00000
    214       6.8227      0.00000
```

The mean potential at the atoms differs from the perfect cell's so that +0.208 eV is added to each, and the perfect cell's highest filled level, 4.541 eV, is taken away. The shares are from VASP's projections on the atoms.

| Spin | Band | Level (eV) | Filling | Atoms spanned | Largest shares |
|---|---|---|---|---|---|
| up | 213 | −0.54 | 1.00 | 3.5 | Ru58 51%, O32 8%, O5 7% |
| up | 214 | 2.32 | 0.00 | 7.4 | Ru59 29%, Ti40 16%, Ti38 9% |
| down | 208 | −0.03 | 1.00 | 2.6 | Ru58 61%, O32 7%, O25 5% |
| down | 209 | 0.84 | 0.00 | 2.3 | Ru59 65%, O30 5%, O28 5% |
| down | 210 | 1.02 | 0.00 | 2.5 | Ru59 62%, O29 10%, Ru58 4% |
| down | 211 | 1.05 | 0.00 | 2.4 | Ru59 63%, O29 10%, O20 4% |

VASP's potentials at the atoms were these, in eV.

```
       1 -72.6989       2 -72.7125       3 -73.8210       4 -74.0539       5 -74.0912
       6 -74.2045       7 -73.8583       8 -73.7751       9 -74.3680      10 -73.9317
      11 -73.9321      12 -73.9664      13 -74.3162      14 -73.7995      15 -73.8590
      16 -73.7117      17 -73.7172      18 -72.6716      19 -73.7760      20 -74.1098
      21 -73.8168      22 -72.6898      23 -73.7820      24 -73.7751      25 -74.1622
      26 -73.6954      27 -73.7859      28 -74.2484      29 -73.9429      30 -74.3078
      31 -73.7348      32 -74.0061      33 -73.9771      34 -74.0239      35 -73.7359
      36 -73.7870      37 -58.1425      38 -58.1700      39 -58.0863      40 -58.0536
      41 -58.0530      42 -35.9432      43 -35.8842      44 -35.8993      45 -35.9289
      46 -39.4632      47 -39.6511      48 -39.4073      49 -39.4574      50 -39.5524
      51 -39.3807      52 -39.3448      53 -39.4235      54 -39.5621      55 -39.5312
      56 -39.5776      57 -39.5097      58 -68.9634      59 -70.3041
```

The point-charge model gives +0.624 eV for the images. Beyond 4.73 Å the 15 far atoms' potentials differ from the model's by +0.246 V, with a scatter of 0.076 V. So E_corr = 0.624 − (−3)(0.246) = +1.361 eV.

E_defect − E_perfect = −705.8321 − (−742.3800) = 36.548 eV.

With the second sampling of k the same atoms gave this.

```
   1 F= -.70566778E+03 E0= -.70566778E+03  d E =-.210207E-21  mag=     5.0001
```

There the difference is −705.6678 − (−742.1869) = 36.519 eV. The error bar is √(0.029² + 0.227² + 0.003²), which is rounded to 0.23 eV.

Against the pure elements, with E_F = 0, E_f = 36.548 + (1.361) + (−12.696) + (−3)(4.532) = 11.62 ± 0.23 eV. It becomes 11.62 + (−10.64) = 0.98 eV when O-rich and 11.62 + (−6.11) = 5.51 eV when O-poor.

##### Charge −4

VASP printed this energy after each step of the relaxation, in eV, and then these last iterations.

```
   1 F= -.69701612E+03 E0= -.69701612E+03  d E =-.191319E-43  mag=     3.9998
   1 F= -.70054791E+03 E0= -.70054791E+03  d E =-.700548E+03  mag=     4.0006
   2 F= -.70071053E+03 E0= -.70071053E+03  d E =-.700711E+03  mag=     3.9998
   3 F= -.70093396E+03 E0= -.70093396E+03  d E =-.700934E+03  mag=     4.0002
   4 F= -.70092279E+03 E0= -.70092279E+03  d E =-.700923E+03  mag=     4.0001
   5 F= -.70095407E+03 E0= -.70095407E+03  d E =-.700954E+03  mag=     4.0006
   6 F= -.70095431E+03 E0= -.70095431E+03  d E =-.700954E+03  mag=     3.9996
   7 F= -.70095797E+03 E0= -.70095797E+03  d E =-.700958E+03  mag=     4.0000
   8 F= -.70096070E+03 E0= -.70096070E+03  d E =-.700961E+03  mag=     4.0001
   9 F= -.70097225E+03 E0= -.70097225E+03  d E =-.700972E+03  mag=     4.0000
  10 F= -.70102899E+03 E0= -.70102899E+03  d E =-.701029E+03  mag=     3.9999
  11 F= -.70107199E+03 E0= -.70107199E+03  d E =-.701072E+03  mag=     4.0002
  12 F= -.70103653E+03 E0= -.70103653E+03  d E =-.701037E+03  mag=     4.0001
  13 F= -.70108243E+03 E0= -.70108243E+03  d E =-.701082E+03  mag=     3.9997
  14 F= -.70109322E+03 E0= -.70109322E+03  d E =-.701093E+03  mag=     3.9999
  15 F= -.70109706E+03 E0= -.70109706E+03  d E =-.701097E+03  mag=     4.0001
  16 F= -.70109814E+03 E0= -.70109814E+03  d E =-.701098E+03  mag=     4.0001
  17 F= -.70109924E+03 E0= -.70109924E+03  d E =-.701099E+03  mag=     4.0000
  18 F= -.70109955E+03 E0= -.70109955E+03  d E =-.701100E+03  mag=     4.0001
   1 F= -.70109956E+03 E0= -.70109956E+03  d E =-.984589E-20  mag=     4.0000

       N       E                     dE             d eps       ncg     rms          rms(c)
...
DAV:   2    -0.701117936747E+03    0.66759E-02   -0.65198E-02   928   0.705E-01    0.719E-01
DAV:   3    -0.701105395360E+03    0.12541E-01   -0.11582E-02   976   0.431E-01    0.416E-01
DAV:   4    -0.701099177818E+03    0.62175E-02   -0.25799E-02   976   0.545E-01    0.158E-01
DAV:   5    -0.701099701034E+03   -0.52322E-03   -0.65285E-03   952   0.225E-01    0.137E-01
DAV:   6    -0.701099552510E+03    0.14852E-03   -0.15456E-03   888   0.108E-01    0.902E-02
DAV:   7    -0.701099561899E+03   -0.93889E-05   -0.41497E-04   664   0.646E-02
   1 F= -.70109956E+03 E0= -.70109956E+03  d E =-.984589E-20  mag=     4.0000

  free  energy   TOTEN  =      -701.09956190 eV
  energy  without entropy=     -701.09956190  energy(sigma->0) =     -701.09956190
```

At this charge every ion could keep its nominal one. It started from the perfect crystal's positions, slightly shaken. In 20 steps F fell by 4.08 eV, E0 ended at −701.0996 eV, and the largest force ended at 0.028 eV/Å. The cell's moment is 4.00 μB, against 4.00 without the defect. The relaxation and the second sampling of k took 20 min of wall time on 16 CPU cores.

Its atoms are O 1 to 36, Ti 37 to 41, Ge 42 to 45, Sr 46 to 57 and Ru 58 to 59. These are the relaxed atoms nearest to the defect, and any others that moved far, with the moments that VASP found in their spheres.

| Atom | From the defect (Å) | Offset x, y, z (Å) | Moved (Å) | Moment (μB) |
|---|---|---|---|---|
| O18 | 2.04 | 0.85 1.47 1.14 | 0.12 | 0.00 |
| O3 | 2.07 | −0.92 −1.48 −1.12 | 0.14 | 0.23 |
| O29 | 2.09 | −1.65 −0.07 1.27 | 0.23 | 0.21 |
| O22 | 2.09 | 0.89 −1.49 1.17 | 0.15 | 0.00 |
| O1 | 2.11 | −0.99 1.42 −1.21 | 0.20 | 0.00 |
| O2 | 2.12 | 1.62 −0.01 −1.37 | 0.20 | 0.00 |
| Sr52 | 3.05 | 2.89 −0.02 0.98 | 0.26 | 0.00 |
| Sr51 | 3.08 | 1.44 2.52 −1.04 | 0.24 | 0.00 |
| Sr49 | 3.11 | 0.00 −0.04 3.11 | 0.22 | 0.00 |
| Sr48 | 3.14 | −1.51 2.56 1.00 | 0.20 | 0.00 |
| Sr46 | 3.16 | −0.03 0.01 −3.16 | 0.21 | 0.00 |
| Sr53 | 3.16 | 1.48 −2.60 −1.03 | 0.21 | 0.00 |
| Sr55 | 3.23 | −3.05 −0.01 −1.07 | 0.17 | 0.00 |
| Sr50 | 3.24 | −1.54 −2.65 1.05 | 0.15 | 0.01 |

VASP's levels round the last filled one were these, in eV.

```
 spin component 1
 k-point     1 :       0.1470    0.1870    0.2500
  band No.  band energies     occupation
    208       3.4197      1.00000
    209       3.4964      1.00000
    210       3.6045      1.00000
    211       3.7045      1.00000
    212       3.8040      1.00000
    213       3.8561      1.00000
    214       6.7797      0.00000
    215       6.8259      0.00000
    216       6.8481      0.00000
    217       6.8706      0.00000
    218       6.8897      0.00000
    219       6.9324      0.00000
 spin component 2
 k-point     1 :       0.1470    0.1870    0.2500
  band No.  band energies     occupation
    204       3.0682      1.00000
    205       3.1214      1.00000
    206       3.1588      1.00000
    207       3.2501      1.00000
    208       4.3062      1.00000
    209       4.3486      1.00000
    210       5.7334      0.00000
    211       5.8264      0.00000
    212       5.8749      0.00000
    213       5.9733      0.00000
    214       6.8578      0.00000
    215       6.8929      0.00000
```

The mean potential at the atoms differs from the perfect cell's so that +0.162 eV is added to each, and the perfect cell's highest filled level, 4.541 eV, is taken away. The shares are from VASP's projections on the atoms.

| Spin | Band | Level (eV) | Filling | Atoms spanned | Largest shares |
|---|---|---|---|---|---|
| up | 213 | −0.52 | 1.00 | 5.3 | Ru58 39%, Ru59 14%, O4 6% |
| up | 214 | 2.40 | 0.00 | 9.2 | Ru58 15%, Ti37 15%, Ti40 15% |
| down | 209 | −0.03 | 1.00 | 4.5 | Ru59 42%, Ru58 20%, O28 4% |
| down | 210 | 1.35 | 0.00 | 4.4 | Ru59 37%, Ru58 28%, Ti41 6% |

VASP's potentials at the atoms were these, in eV.

```
       1 -72.7425       2 -72.7354       3 -73.7775       4 -74.0535       5 -74.0783
       6 -74.1047       7 -73.8499       8 -73.7808       9 -74.1947      10 -73.8953
      11 -73.9434      12 -73.9098      13 -74.1461      14 -73.8065      15 -73.8366
      16 -73.6876      17 -73.7260      18 -72.6954      19 -73.8047      20 -74.1046
      21 -73.8352      22 -72.7181      23 -73.7814      24 -73.7493      25 -74.0217
      26 -73.7173      27 -73.7339      28 -74.0183      29 -73.7447      30 -74.0499
      31 -73.7043      32 -74.0231      33 -73.8015      34 -73.8932      35 -73.7551
      36 -73.7985      37 -58.0581      38 -58.0876      39 -58.0820      40 -57.9839
      41 -57.9748      42 -35.9687      43 -35.9238      44 -35.9456      45 -35.9456
      46 -39.5380      47 -39.7053      48 -39.4664      49 -39.4792      50 -39.6052
      51 -39.4307      52 -39.4203      53 -39.4504      54 -39.5671      55 -39.5783
      56 -39.5729      57 -39.5684      58 -68.9227      59 -68.9459
```

The point-charge model gives +1.110 eV for the images. Beyond 4.73 Å the 15 far atoms' potentials differ from the model's by +0.188 V, with a scatter of 0.115 V. So E_corr = 1.110 − (−4)(0.188) = +1.864 eV.

E_defect − E_perfect = −701.0996 − (−742.3800) = 41.280 eV.

With the second sampling of k the same atoms gave this.

```
   1 F= -.70097809E+03 E0= -.70097809E+03  d E =-.636932E-12  mag=     4.0000
```

There the difference is −700.9781 − (−742.1869) = 41.209 eV. The error bar is √(0.072² + 0.460² + 0.000²), which is rounded to 0.47 eV.

Against the pure elements, with E_F = 0, E_f = 41.280 + (1.864) + (−12.696) + (−4)(4.532) = 12.32 ± 0.47 eV. It becomes 12.32 + (−10.64) = 1.68 eV when O-rich and 12.32 + (−6.11) = 6.21 eV when O-poor.

##### Its transition levels

Its lowest states cross where E_F = (11.62 − (10.97))/1 = 0.65 eV, from −2 to −3 and E_F = (12.32 − (11.62))/1 = 0.70 eV, from −3 to −4.

#### The Ti interstitial, from void 3

##### Charge +4

VASP printed this energy after each step of the relaxation, in eV, and then these last iterations.

```
   1 F= -.77223837E+03 E0= -.77223837E+03  d E =-.263909E-16  mag=     3.9995
   1 F= -.77088591E+03 E0= -.77088591E+03  d E =-.770886E+03  mag=     4.0000
   2 F= -.77359974E+03 E0= -.77359974E+03  d E =-.773600E+03  mag=     4.0454
   3 F= -.77385989E+03 E0= -.77385989E+03  d E =-.773860E+03  mag=     3.9868
   4 F= -.77416178E+03 E0= -.77416178E+03  d E =-.774162E+03  mag=     4.0153
   5 F= -.77422602E+03 E0= -.77422602E+03  d E =-.774226E+03  mag=     5.7079
   6 F= -.77416081E+03 E0= -.77416081E+03  d E =-.774161E+03  mag=     5.7994
   7 F= -.77435152E+03 E0= -.77435152E+03  d E =-.774352E+03  mag=     6.0000
   8 F= -.77438728E+03 E0= -.77438728E+03  d E =-.774387E+03  mag=     5.9991
   9 F= -.77439706E+03 E0= -.77439706E+03  d E =-.774397E+03  mag=     6.0005
  10 F= -.77440290E+03 E0= -.77440290E+03  d E =-.774403E+03  mag=     6.0000
  11 F= -.77440749E+03 E0= -.77440749E+03  d E =-.774407E+03  mag=     5.9990
  12 F= -.77441046E+03 E0= -.77441046E+03  d E =-.774410E+03  mag=     6.0005
  13 F= -.77441204E+03 E0= -.77441204E+03  d E =-.774412E+03  mag=     6.0007
  14 F= -.77441282E+03 E0= -.77441282E+03  d E =-.774413E+03  mag=     6.0003
  15 F= -.77441309E+03 E0= -.77441309E+03  d E =-.774413E+03  mag=     5.9999
  16 F= -.77441342E+03 E0= -.77441342E+03  d E =-.774413E+03  mag=     5.9998
  17 F= -.77441408E+03 E0= -.77441408E+03  d E =-.774414E+03  mag=     5.9990
   1 F= -.77441389E+03 E0= -.77441389E+03  d E =-.214438E-19  mag=     6.0000

       N       E                     dE             d eps       ncg     rms          rms(c)
...
DAV:   2    -0.774449149186E+03    0.15654E-01   -0.15094E-01   952   0.117E+00    0.105E+00
DAV:   3    -0.774426319591E+03    0.22830E-01   -0.24670E-02  1152   0.625E-01    0.650E-01
DAV:   4    -0.774413777209E+03    0.12542E-01   -0.43989E-02  1080   0.714E-01    0.236E-01
DAV:   5    -0.774414097271E+03   -0.32006E-03   -0.11717E-02  1152   0.300E-01    0.194E-01
DAV:   6    -0.774413904982E+03    0.19229E-03   -0.25046E-03  1248   0.125E-01    0.121E-01
DAV:   7    -0.774413891526E+03    0.13455E-04   -0.34835E-04   600   0.688E-02
   1 F= -.77441389E+03 E0= -.77441389E+03  d E =-.214438E-19  mag=     6.0000

  free  energy   TOTEN  =      -774.41389153 eV
  energy  without entropy=     -774.41389153  energy(sigma->0) =     -774.41389153
```

At this charge every ion could keep its nominal one. It started from PET-MAD's structure, slightly shaken. In 19 steps F fell by 2.18 eV, E0 ended at −774.4139 eV, and the largest force ended at 0.043 eV/Å. The cell's moment is 6.00 μB, against 4.00 without the defect. The relaxation and the second sampling of k took 31 min of wall time on 16 CPU cores.

Its atoms are O 1 to 36, Ti 37 to 43, Ge 44 to 47, Sr 48 to 59 and Ru 60 to 61. These are the relaxed atoms nearest to the defect, and any others that moved far, with the moments that VASP found in their spheres.

| Atom | From the defect (Å) | Offset x, y, z (Å) | Moved (Å) | Moment (μB) |
|---|---|---|---|---|
| Ti43 (the defect's) | 0.00 | 0.00 0.00 0.00 |  | 0.79 |
| O13 | 1.89 | 0.78 1.18 1.25 | 0.15 | −0.01 |
| O30 | 1.89 | −0.87 1.19 −1.19 | 0.11 | −0.01 |
| O15 | 1.95 | 0.72 −1.49 1.04 | 0.15 | −0.01 |
| O16 | 1.95 | −0.74 −1.49 −1.02 | 0.17 | −0.01 |
| Ru61 | 2.56 | −0.02 2.56 0.02 | 0.07 | 1.47 |
| Sr52 | 2.57 | 2.11 −0.27 −1.45 | 0.65 | 0.07 |
| Sr49 | 2.58 | −2.12 −0.27 1.46 | 0.61 | 0.07 |
| Ti42 | 2.91 | −1.74 −0.23 −2.32 | 0.15 | 0.00 |
| Ti39 | 2.91 | 1.70 −0.22 2.35 | 0.14 | 0.00 |
| Ge45 | 2.96 | −0.02 −2.96 0.01 | 0.01 | 0.00 |
| O29 | 3.09 | 1.57 2.43 −1.08 | 0.09 | 0.15 |
| O20 | 3.17 | −1.61 2.50 1.11 | 0.05 | 0.15 |
| O32 | 3.29 | 0.03 −0.21 −3.29 | 0.12 | 0.12 |
| Ru60 | 4.73 | 1.57 −0.21 −4.45 | 0.01 | 2.09 |

These pairs are much closer than any of their kind in the perfect crystal: Ru–Ti at 2.56 Å, Sr–Ti at 2.57 Å, Sr–Ti at 2.58 Å and Ti–Ti at 2.91 Å.

VASP's levels round the last filled one were these, in eV.

```
 spin component 1
 k-point     1 :       0.1470    0.1870    0.2500
  band No.  band energies     occupation
    215       3.4174      1.00000
    216       3.4650      1.00000
    217       3.6012      1.00000
    218       3.6786      1.00000
    219       3.7232      1.00000
    220       4.7841      1.00000
    221       6.6269      0.00000
    222       6.7775      0.00000
    223       6.8594      0.00000
    224       6.9812      0.00000
    225       7.0532      0.00000
    226       7.1025      0.00000
 spin component 2
 k-point     1 :       0.1470    0.1870    0.2500
  band No.  band energies     occupation
    209       3.2031      1.00000
    210       3.2475      1.00000
    211       3.3055      1.00000
    212       3.4046      1.00000
    213       3.5240      1.00000
    214       4.0435      1.00000
    215       5.4035      0.00000
    216       5.5374      0.00000
    217       5.5882      0.00000
    218       5.8150      0.00000
    219       5.8514      0.00000
    220       6.8526      0.00000
```

The mean potential at the atoms differs from the perfect cell's so that −0.112 eV is added to each, and the perfect cell's highest filled level, 4.541 eV, is taken away. The shares are from VASP's projections on the atoms.

| Spin | Band | Level (eV) | Filling | Atoms spanned | Largest shares |
|---|---|---|---|---|---|
| up | 220 | 0.13 | 1.00 | 1.7 | Ti43 76%, Sr52 8%, Sr49 8% |
| up | 221 | 1.97 | 0.00 | 2.1 | Ti43 68%, Ti39 7%, Ti42 7% |
| down | 214 | −0.61 | 1.00 | 3.6 | Ru61 50%, O28 9%, O9 9% |
| down | 215 | 0.75 | 0.00 | 2.8 | Ru60 58%, Ru61 5%, O4 4% |
| down | 216 | 0.88 | 0.00 | 4.2 | Ru60 43%, Ru61 21%, Ti40 3% |
| down | 217 | 0.94 | 0.00 | 3.4 | Ru60 52%, Ru61 12%, O6 3% |

But the nominal charges don't describe this state. The lowest empty orbital is led by Ru60, where an electron's potential energy has changed by −1.2 eV, so that ion has been oxidised.

VASP's potentials at the atoms were these, in eV.

```
       1 -73.4407       2 -73.4788       3 -73.8386       4 -73.8423       5 -73.7015
       6 -73.8740       7 -73.2003       8 -73.0956       9 -73.9601      10 -73.4254
      11 -73.4699      12 -73.7003      13 -74.5231      14 -73.4760      15 -74.0996
      16 -74.1027      17 -73.0872      18 -73.6364      19 -73.6359      20 -73.7157
      21 -73.3265      22 -73.3197      23 -73.4824      24 -73.1941      25 -73.8594
      26 -73.2477      27 -73.4239      28 -73.9617      29 -73.7046      30 -74.5262
      31 -73.6961      32 -73.7088      33 -73.7857      34 -73.7908      35 -73.2539
      36 -73.4262      37 -57.7953      38 -57.6966      39 -57.7918      40 -57.7905
      41 -57.6873      42 -57.7899      43 -56.6870      44 -35.5808      45 -35.6950
      46 -35.5773      47 -35.5487      48 -38.6395      49 -38.6557      50 -38.6120
      51 -38.6548      52 -38.6324      53 -38.6166      54 -38.6415      55 -38.7670
      56 -38.5985      57 -38.6498      58 -38.7680      59 -38.6275      60 -70.0233
      61 -69.1674
```

The point-charge model gives +1.110 eV for the images. Beyond 4.73 Å the 15 far atoms' potentials differ from the model's by −0.064 V, with a scatter of 0.122 V. So E_corr = 1.110 − (+4)(−0.064) = +1.365 eV.

E_defect − E_perfect = −774.4139 − (−742.3800) = −32.034 eV.

With the second sampling of k the same atoms gave this.

```
   1 F= -.77423806E+03 E0= -.77423806E+03  d E =-.407139E-21  mag=     5.9999
```

There the difference is −774.2381 − (−742.1869) = −32.051 eV. The error bar is √(0.017² + 0.486² + 0.001²), which is rounded to 0.49 eV.

Against the pure elements, with E_F = 0, E_f = −32.034 + (1.365) − (−12.696) + (+4)(4.532) = 0.15 ± 0.49 eV. It becomes 0.15 − (−10.64) = 10.79 eV when O-rich and 0.15 − (−6.11) = 6.27 eV when O-poor.

##### Charge +3

VASP printed this energy after each step of the relaxation, in eV, and then these last iterations.

```
   1 F= -.76708091E+03 E0= -.76708091E+03  d E =-.758996E-28  mag=     2.9982
   1 F= -.76800599E+03 E0= -.76800599E+03  d E =-.768006E+03  mag=     3.0000
   2 F= -.76910379E+03 E0= -.76910379E+03  d E =-.769104E+03  mag=     3.0000
   3 F= -.76913313E+03 E0= -.76913313E+03  d E =-.769133E+03  mag=     3.0000
   4 F= -.76939149E+03 E0= -.76939149E+03  d E =-.769391E+03  mag=     3.0000
   5 F= -.76936436E+03 E0= -.76936436E+03  d E =-.769364E+03  mag=     3.0000
   6 F= -.76942191E+03 E0= -.76942191E+03  d E =-.769422E+03  mag=     3.0000
   7 F= -.76941452E+03 E0= -.76941452E+03  d E =-.769415E+03  mag=     3.0000
   8 F= -.76943154E+03 E0= -.76943154E+03  d E =-.769432E+03  mag=     3.0000
   9 F= -.76942962E+03 E0= -.76942962E+03  d E =-.769430E+03  mag=     3.0000
  10 F= -.76943443E+03 E0= -.76943443E+03  d E =-.769434E+03  mag=     3.0000
   1 F= -.76943411E+03 E0= -.76943411E+03  d E =-.129589E-41  mag=     3.0000
   1 F= -.76943492E+03 E0= -.76943492E+03  d E =-.363355E-12  mag=     3.0000

       N       E                     dE             d eps       ncg     rms          rms(c)
...
DAV:   2    -0.769460833083E+03    0.10684E-01   -0.10502E-01   984   0.936E-01    0.938E-01
DAV:   3    -0.769442100965E+03    0.18732E-01   -0.24403E-02  1208   0.634E-01    0.533E-01
DAV:   4    -0.769435080457E+03    0.70205E-02   -0.46957E-02  1128   0.709E-01    0.242E-01
DAV:   5    -0.769435096426E+03   -0.15968E-04   -0.83209E-03  1200   0.273E-01    0.191E-01
DAV:   6    -0.769434923630E+03    0.17280E-03   -0.55091E-03  1080   0.188E-01    0.103E-01
DAV:   7    -0.769434923653E+03   -0.23705E-07   -0.81020E-04   888   0.876E-02
   1 F= -.76943492E+03 E0= -.76943492E+03  d E =-.363355E-12  mag=     3.0000

  free  energy   TOTEN  =      -769.43492365 eV
  energy  without entropy=     -769.43492365  energy(sigma->0) =     -769.43492365
```

It has 1 electron more than the nominal charges would give. It started from PET-MAD's structure, with the bonds round one or two ions bent to hold the extra charge, slightly shaken. In 13 steps F fell by 2.35 eV, E0 ended at −769.4349 eV, and the largest force ended at 0.029 eV/Å. The cell's moment is 3.00 μB, against 4.00 without the defect. The relaxation and the second sampling of k took 17 min of wall time on 16 CPU cores.

Its atoms are O 1 to 36, Ti 37 to 43, Ge 44 to 47, Sr 48 to 59 and Ru 60 to 61. These are the relaxed atoms nearest to the defect, and any others that moved far, with the moments that VASP found in their spheres.

| Atom | From the defect (Å) | Offset x, y, z (Å) | Moved (Å) | Moment (μB) |
|---|---|---|---|---|
| Ti43 (the defect's) | 0.00 | 0.00 0.00 0.00 |  | −0.84 |
| O13 | 1.89 | 0.78 1.19 1.25 | 0.16 | 0.03 |
| O30 | 1.90 | −0.84 1.19 −1.21 | 0.12 | 0.03 |
| O15 | 1.95 | 0.71 −1.49 1.05 | 0.15 | 0.02 |
| O16 | 1.95 | −0.73 −1.49 −1.03 | 0.17 | 0.02 |
| Ru61 | 2.56 | −0.02 2.56 0.01 | 0.07 | 1.50 |
| Sr52 | 2.59 | 2.10 −0.26 −1.50 | 0.67 | −0.07 |
| Sr49 | 2.60 | −2.11 −0.26 1.50 | 0.64 | −0.06 |
| Ti39 | 2.91 | 1.69 −0.22 2.35 | 0.14 | −0.01 |
| Ti42 | 2.91 | −1.72 −0.22 −2.33 | 0.15 | −0.01 |
| Ge45 | 2.97 | −0.02 −2.97 0.01 | 0.02 | 0.00 |
| O29 | 3.11 | 1.58 2.45 −1.07 | 0.09 | 0.14 |
| O20 | 3.16 | −1.61 2.49 1.08 | 0.06 | 0.14 |
| O14 | 3.28 | 3.10 −0.19 1.04 | 0.08 | 0.00 |

These pairs are much closer than any of their kind in the perfect crystal: Ru–Ti at 2.56 Å, Sr–Ti at 2.59 Å, Sr–Ti at 2.60 Å and Ti–Ti at 2.91 Å.

VASP's levels round the last filled one were these, in eV.

```
 spin component 1
 k-point     1 :       0.1470    0.1870    0.2500
  band No.  band energies     occupation
    214       3.5694      1.00000
    215       3.6109      1.00000
    216       3.6339      1.00000
    217       3.7674      1.00000
    218       3.8380      1.00000
    219       4.0836      1.00000
    220       6.7883      0.00000
    221       6.8605      0.00000
    222       7.0057      0.00000
    223       7.0492      0.00000
    224       7.1133      0.00000
    225       7.1674      0.00000
 spin component 2
 k-point     1 :       0.1470    0.1870    0.2500
  band No.  band energies     occupation
    211       3.3202      1.00000
    212       3.4156      1.00000
    213       3.5344      1.00000
    214       4.0723      1.00000
    215       4.5478      1.00000
    216       4.7460      1.00000
    217       5.6705      0.00000
    218       5.7176      0.00000
    219       6.0200      0.00000
    220       6.0441      0.00000
    221       6.6952      0.00000
    222       6.8578      0.00000
```

The mean potential at the atoms differs from the perfect cell's so that −0.160 eV is added to each, and the perfect cell's highest filled level, 4.541 eV, is taken away. The shares are from VASP's projections on the atoms.

| Spin | Band | Level (eV) | Filling | Atoms spanned | Largest shares |
|---|---|---|---|---|---|
| up | 219 | −0.62 | 1.00 | 3.9 | Ru60 49%, O4 6%, O3 6% |
| up | 220 | 2.09 | 0.00 | 2.7 | Ti43 59%, Sr52 7%, Sr49 7% |
| down | 216 | 0.05 | 1.00 | 3.2 | Ti43 52%, Ru60 18%, Sr52 5% |
| down | 217 | 0.97 | 0.00 | 3.8 | Ru61 49%, Ru60 12%, Ti43 5% |
| down | 218 | 1.02 | 0.00 | 3.6 | Ru61 51%, Ru60 11%, O20 5% |

VASP's potentials at the atoms were these, in eV.

```
       1 -73.4075       2 -73.4668       3 -73.6098       4 -73.6024       5 -73.6186
       6 -73.6503       7 -73.1668       8 -73.0826       9 -73.8617      10 -73.3985
      11 -73.4543      12 -73.6952      13 -74.5355      14 -73.3753      15 -74.1158
      16 -74.1163      17 -73.0761      18 -73.5043      19 -73.5014      20 -73.7086
      21 -73.2807      22 -73.2871      23 -73.3784      24 -73.1677      25 -73.6493
      26 -73.2590      27 -73.4035      28 -73.8666      29 -73.7035      30 -74.5385
      31 -73.6934      32 -73.6061      33 -73.7975      34 -73.8065      35 -73.2609
      36 -73.3989      37 -57.7102      38 -57.6245      39 -57.7505      40 -57.7051
      41 -57.6209      42 -57.7520      43 -56.7196      44 -35.5864      45 -35.6846
      46 -35.5523      47 -35.5596      48 -38.7061      49 -38.7071      50 -38.6734
      51 -38.7099      52 -38.6920      53 -38.6771      54 -38.7048      55 -38.8434
      56 -38.6636      57 -38.7138      58 -38.8366      59 -38.6825      60 -68.8046
      61 -69.1573
```

The point-charge model gives +0.624 eV for the images. Beyond 4.73 Å the 15 far atoms' potentials differ from the model's by −0.103 V, with a scatter of 0.096 V. So E_corr = 0.624 − (+3)(−0.103) = +0.934 eV.

E_defect − E_perfect = −769.4349 − (−742.3800) = −27.055 eV.

With the second sampling of k the same atoms gave this.

```
   1 F= -.76929411E+03 E0= -.76929411E+03  d E =-.412151E-13  mag=     3.0000
```

There the difference is −769.2941 − (−742.1869) = −27.107 eV. The error bar is √(0.052² + 0.288² + 0.000²), which is rounded to 0.30 eV.

Against the pure elements, with E_F = 0, E_f = −27.055 + (0.934) − (−12.696) + (+3)(4.532) = 0.17 ± 0.30 eV. It becomes 0.17 − (−10.64) = 10.81 eV when O-rich and 0.17 − (−6.11) = 6.28 eV when O-poor.

##### Charge +2

VASP printed this energy after each step of the relaxation, in eV, and then these last iterations.

```
   1 F= -.76019754E+03 E0= -.76019754E+03  d E =-.103680E-19  mag=     1.9981
   1 F= -.76317837E+03 E0= -.76317837E+03  d E =-.763178E+03  mag=     2.0000
   2 F= -.76338352E+03 E0= -.76338352E+03  d E =-.763384E+03  mag=     1.9997
   3 F= -.76395261E+03 E0= -.76395261E+03  d E =-.763953E+03  mag=     1.9998
   4 F= -.76398388E+03 E0= -.76398388E+03  d E =-.763984E+03  mag=     2.0001
   5 F= -.76409023E+03 E0= -.76409023E+03  d E =-.764090E+03  mag=     2.0000
   6 F= -.76412881E+03 E0= -.76412881E+03  d E =-.764129E+03  mag=     2.0001
   7 F= -.76416761E+03 E0= -.76416761E+03  d E =-.764168E+03  mag=     2.0000
   8 F= -.76417829E+03 E0= -.76417829E+03  d E =-.764178E+03  mag=     2.0000
   9 F= -.76418945E+03 E0= -.76418945E+03  d E =-.764189E+03  mag=     2.0000
  10 F= -.76419206E+03 E0= -.76419206E+03  d E =-.764192E+03  mag=     2.0000
  11 F= -.76419583E+03 E0= -.76419583E+03  d E =-.764196E+03  mag=     2.0000
  12 F= -.76419576E+03 E0= -.76419576E+03  d E =-.764196E+03  mag=     2.0001
  13 F= -.76419749E+03 E0= -.76419749E+03  d E =-.764197E+03  mag=     2.0000
  14 F= -.76419746E+03 E0= -.76419746E+03  d E =-.764197E+03  mag=     2.0000
  15 F= -.76419801E+03 E0= -.76419801E+03  d E =-.764198E+03  mag=     2.0000
   1 F= -.76419783E+03 E0= -.76419783E+03  d E =-.174900E-30  mag=     2.0000

       N       E                     dE             d eps       ncg     rms          rms(c)
...
DAV:   3    -0.764211440548E+03    0.21638E-01   -0.19983E-02  1112   0.633E-01    0.617E-01
DAV:   4    -0.764197212291E+03    0.14228E-01   -0.64201E-02  1072   0.936E-01    0.237E-01
DAV:   5    -0.764198498522E+03   -0.12862E-02   -0.18307E-02   984   0.368E-01    0.248E-01
DAV:   6    -0.764197836593E+03    0.66193E-03   -0.49017E-03  1008   0.188E-01    0.138E-01
DAV:   7    -0.764197912509E+03   -0.75916E-04   -0.19513E-03  1216   0.132E-01    0.952E-02
DAV:   8    -0.764197828403E+03    0.84106E-04   -0.38339E-04   600   0.884E-02
   1 F= -.76419783E+03 E0= -.76419783E+03  d E =-.174900E-30  mag=     2.0000

  free  energy   TOTEN  =      -764.19782840 eV
  energy  without entropy=     -764.19782840  energy(sigma->0) =     -764.19782840
```

It has 2 electrons more than the nominal charges would give. It started from PET-MAD's structure, with the bonds round one or two ions bent to hold the extra charge, slightly shaken. In 17 steps F fell by 4.00 eV, E0 ended at −764.1978 eV, and the largest force ended at 0.035 eV/Å. The cell's moment is 2.00 μB, against 4.00 without the defect. The relaxation and the second sampling of k took 28 min of wall time on 16 CPU cores.

Its atoms are O 1 to 36, Ti 37 to 43, Ge 44 to 47, Sr 48 to 59 and Ru 60 to 61. These are the relaxed atoms nearest to the defect, and any others that moved far, with the moments that VASP found in their spheres.

| Atom | From the defect (Å) | Offset x, y, z (Å) | Moved (Å) | Moment (μB) |
|---|---|---|---|---|
| Ti43 (the defect's) | 0.00 | 0.00 0.00 0.00 |  | −0.84 |
| O30 | 1.89 | −0.82 1.13 −1.27 | 0.17 | 0.02 |
| O13 | 1.90 | 0.83 1.15 1.26 | 0.18 | 0.04 |
| O16 | 1.97 | −0.69 −1.53 −1.03 | 0.19 | 0.02 |
| O15 | 1.97 | 0.72 −1.52 1.04 | 0.19 | 0.02 |
| Ru61 | 2.47 | 0.01 2.47 0.01 | 0.04 | 0.87 |
| Sr49 | 2.60 | −2.09 −0.33 1.52 | 0.65 | −0.06 |
| Sr52 | 2.60 | 2.11 −0.34 −1.49 | 0.65 | −0.06 |
| Ti42 | 2.89 | −1.69 −0.29 −2.32 | 0.14 | −0.01 |
| Ti39 | 2.91 | 1.71 −0.29 2.34 | 0.12 | −0.01 |
| Ge45 | 3.01 | 0.01 −3.01 0.01 | 0.02 | 0.00 |
| O29 | 3.14 | 1.67 2.42 −1.10 | 0.05 | 0.05 |
| O20 | 3.14 | −1.64 2.43 1.13 | 0.04 | 0.04 |
| O23 | 3.28 | −3.11 −0.29 −1.02 | 0.10 | 0.00 |

These pairs are much closer than any of their kind in the perfect crystal: Ru–Ti at 2.47 Å, Sr–Ti at 2.60 Å, Sr–Ti at 2.60 Å and Ti–Ti at 2.89 Å.

VASP's levels round the last filled one were these, in eV.

```
 spin component 1
 k-point     1 :       0.1470    0.1870    0.2500
  band No.  band energies     occupation
    214       3.6833      1.00000
    215       3.7539      1.00000
    216       3.8725      1.00000
    217       3.9780      1.00000
    218       4.1176      1.00000
    219       4.4636      1.00000
    220       6.8668      0.00000
    221       6.9482      0.00000
    222       7.0876      0.00000
    223       7.1481      0.00000
    224       7.1837      0.00000
    225       7.2614      0.00000
 spin component 2
 k-point     1 :       0.1470    0.1870    0.2500
  band No.  band energies     occupation
    212       3.4380      1.00000
    213       3.5531      1.00000
    214       4.1370      1.00000
    215       4.5720      1.00000
    216       4.7725      1.00000
    217       4.8351      1.00000
    218       5.8432      0.00000
    219       6.0263      0.00000
    220       6.1453      0.00000
    221       6.7661      0.00000
    222       6.9482      0.00000
    223       7.0979      0.00000
```

The mean potential at the atoms differs from the perfect cell's so that −0.201 eV is added to each, and the perfect cell's highest filled level, 4.541 eV, is taken away. The shares are from VASP's projections on the atoms.

| Spin | Band | Level (eV) | Filling | Atoms spanned | Largest shares |
|---|---|---|---|---|---|
| up | 219 | −0.28 | 1.00 | 3.2 | Ru61 54%, O29 8%, O20 8% |
| up | 220 | 2.13 | 0.00 | 2.7 | Ti43 60%, Sr49 7%, Sr52 7% |
| down | 217 | 0.09 | 1.00 | 6.5 | Ru61 26%, Ti43 24%, Ru60 16% |
| down | 218 | 1.10 | 0.00 | 5 | Ru61 33%, Ru60 28%, Ti43 6% |

VASP's potentials at the atoms were these, in eV.

```
       1 -73.3821       2 -73.2316       3 -73.5619       4 -73.5790       5 -73.6059
       6 -73.5533       7 -73.1958       8 -73.0756       9 -73.6841      10 -73.4086
      11 -73.2295      12 -73.6630      13 -74.4914      14 -73.4027      15 -74.0870
      16 -74.0856      17 -73.1142      18 -73.4388      19 -73.4639      20 -73.4546
      21 -73.2493      22 -73.2712      23 -73.3933      24 -73.1974      25 -73.6203
      26 -73.2704      27 -73.4302      28 -73.7966      29 -73.4755      30 -74.4101
      31 -73.6737      32 -73.6112      33 -73.7771      34 -73.7972      35 -73.2224
      36 -73.3508      37 -57.5997      38 -57.4914      39 -57.7408      40 -57.6024
      41 -57.5784      42 -57.7286      43 -56.5079      44 -35.5533      45 -35.6958
      46 -35.5806      47 -35.5675      48 -38.7636      49 -38.7553      50 -38.7737
      51 -38.7837      52 -38.7762      53 -38.7383      54 -38.7963      55 -38.9055
      56 -38.7398      57 -38.7661      58 -38.8991      59 -38.7727      60 -68.7490
      61 -68.0648
```

The point-charge model gives +0.277 eV for the images. Beyond 4.73 Å the 16 far atoms' potentials differ from the model's by −0.179 V, with a scatter of 0.078 V. So E_corr = 0.277 − (+2)(−0.179) = +0.635 eV.

E_defect − E_perfect = −764.1978 − (−742.3800) = −21.818 eV.

With the second sampling of k the same atoms gave this.

```
   1 F= -.76407900E+03 E0= -.76407900E+03  d E =-.264692E-29  mag=     2.0000
```

There the difference is −764.0790 − (−742.1869) = −21.892 eV. The error bar is √(0.074² + 0.156² + 0.001²), which is rounded to 0.17 eV.

Against the pure elements, with E_F = 0, E_f = −21.818 + (0.635) − (−12.696) + (+2)(4.532) = 0.58 ± 0.17 eV. It becomes 0.58 − (−10.64) = 11.22 eV when O-rich and 0.58 − (−6.11) = 6.69 eV when O-poor.

##### Its transition levels

Its lowest states cross where E_F = (0.17 − (0.15))/1 = 0.02 eV, from +4 to +3 and E_F = (0.58 − (0.17))/1 = 0.41 eV, from +3 to +2.

#### The Ti-on-Sr antisite, on site Sr5

##### Charge +2

VASP printed this energy after each step of the relaxation, in eV, and then these last iterations.

```
   1 F= -.74532793E+03 E0= -.74532793E+03  d E =-.387646E-20  mag=     4.0000
   1 F= -.74529589E+03 E0= -.74529589E+03  d E =-.745296E+03  mag=     4.0000
   2 F= -.74585789E+03 E0= -.74585789E+03  d E =-.745858E+03  mag=     4.0000
   3 F= -.74619803E+03 E0= -.74619803E+03  d E =-.746198E+03  mag=     4.0000
   4 F= -.74646818E+03 E0= -.74646818E+03  d E =-.746468E+03  mag=     4.0000
   5 F= -.74656092E+03 E0= -.74656092E+03  d E =-.746561E+03  mag=     4.0000
   6 F= -.74715352E+03 E0= -.74715352E+03  d E =-.747154E+03  mag=     4.0000
   7 F= -.74733077E+03 E0= -.74733077E+03  d E =-.747331E+03  mag=     4.0000
   8 F= -.74757429E+03 E0= -.74757429E+03  d E =-.747574E+03  mag=     4.0000
   9 F= -.74757752E+03 E0= -.74757752E+03  d E =-.747578E+03  mag=     4.0000
  10 F= -.74763771E+03 E0= -.74763771E+03  d E =-.747638E+03  mag=     4.0000
  11 F= -.74760348E+03 E0= -.74760348E+03  d E =-.747603E+03  mag=     4.0000
  12 F= -.74769511E+03 E0= -.74769511E+03  d E =-.747695E+03  mag=     4.0000
  13 F= -.74783692E+03 E0= -.74783692E+03  d E =-.747837E+03  mag=     4.0000
  14 F= -.74705156E+03 E0= -.74705156E+03  d E =-.747052E+03  mag=     4.0000
  15 F= -.74788557E+03 E0= -.74788557E+03  d E =-.747886E+03  mag=     4.0000
  16 F= -.74793798E+03 E0= -.74793798E+03  d E =-.747938E+03  mag=     4.0000
  17 F= -.74804982E+03 E0= -.74804982E+03  d E =-.748050E+03  mag=     4.0000
  18 F= -.74809534E+03 E0= -.74809534E+03  d E =-.748095E+03  mag=     4.0000
  19 F= -.74813732E+03 E0= -.74813732E+03  d E =-.748137E+03  mag=     4.0000
  20 F= -.74813995E+03 E0= -.74813995E+03  d E =-.748140E+03  mag=     4.0000
  21 F= -.74816784E+03 E0= -.74816784E+03  d E =-.748168E+03  mag=     4.0000
  22 F= -.74816204E+03 E0= -.74816204E+03  d E =-.748162E+03  mag=     4.0000
  23 F= -.74819156E+03 E0= -.74819156E+03  d E =-.748192E+03  mag=     4.0000
  24 F= -.74819161E+03 E0= -.74819161E+03  d E =-.748192E+03  mag=     4.0000
  25 F= -.74820337E+03 E0= -.74820337E+03  d E =-.748203E+03  mag=     4.0000
  26 F= -.74819907E+03 E0= -.74819907E+03  d E =-.748199E+03  mag=     4.0000
  27 F= -.74820945E+03 E0= -.74820945E+03  d E =-.748209E+03  mag=     4.0000
  28 F= -.74819112E+03 E0= -.74819112E+03  d E =-.748191E+03  mag=     4.0000
  29 F= -.74821424E+03 E0= -.74821424E+03  d E =-.748214E+03  mag=     4.0000
  30 F= -.74818078E+03 E0= -.74818078E+03  d E =-.748181E+03  mag=     4.0000
  31 F= -.74821989E+03 E0= -.74821989E+03  d E =-.748220E+03  mag=     4.0000
  32 F= -.74822565E+03 E0= -.74822565E+03  d E =-.748226E+03  mag=     4.0000
  33 F= -.74823301E+03 E0= -.74823301E+03  d E =-.748233E+03  mag=     4.0000
  34 F= -.74826700E+03 E0= -.74826700E+03  d E =-.748267E+03  mag=     4.0000
  35 F= -.74830579E+03 E0= -.74830579E+03  d E =-.748306E+03  mag=     4.0000
  36 F= -.74830107E+03 E0= -.74830107E+03  d E =-.748301E+03  mag=     4.0000
  37 F= -.74835957E+03 E0= -.74835957E+03  d E =-.748360E+03  mag=     4.0000
  38 F= -.74839639E+03 E0= -.74839639E+03  d E =-.748396E+03  mag=     4.0000
  39 F= -.74840930E+03 E0= -.74840930E+03  d E =-.748409E+03  mag=     4.0000
  40 F= -.74841723E+03 E0= -.74841723E+03  d E =-.748417E+03  mag=     4.0000
  41 F= -.74842431E+03 E0= -.74842431E+03  d E =-.748424E+03  mag=     4.0000
  42 F= -.74841744E+03 E0= -.74841744E+03  d E =-.748417E+03  mag=     4.0000
  43 F= -.74842964E+03 E0= -.74842964E+03  d E =-.748430E+03  mag=     4.0000
  44 F= -.74838688E+03 E0= -.74838688E+03  d E =-.748387E+03  mag=     4.0000
  45 F= -.74843125E+03 E0= -.74843125E+03  d E =-.748431E+03  mag=     4.0000
  46 F= -.74843023E+03 E0= -.74843023E+03  d E =-.748430E+03  mag=     4.0000
  47 F= -.74836605E+03 E0= -.74836605E+03  d E =-.748366E+03  mag=     4.0000
  48 F= -.74843020E+03 E0= -.74843020E+03  d E =-.748430E+03  mag=     4.0000
  49 F= -.74843072E+03 E0= -.74843072E+03  d E =-.748431E+03  mag=     4.0000
  50 F= -.74839233E+03 E0= -.74839233E+03  d E =-.748392E+03  mag=     4.0000
   1 F= -.74843162E+03 E0= -.74843162E+03  d E =-.106554E-16  mag=     4.0000

       N       E                     dE             d eps       ncg     rms          rms(c)
DAV:   1    -0.748431608148E+03   -0.74843E+03   -0.23671E-04   528   0.418E-02    0.262E-02
DAV:   2    -0.748431615553E+03   -0.74043E-05   -0.82377E-05   528   0.270E-02    0.140E-02
DAV:   3    -0.748431619049E+03   -0.34961E-05   -0.37512E-05   480   0.179E-02
   1 F= -.74843162E+03 E0= -.74843162E+03  d E =-.106554E-16  mag=     4.0000

  free  energy   TOTEN  =      -748.43161905 eV
  energy  without entropy=     -748.43161905  energy(sigma->0) =     -748.43161905
```

At this charge every ion could keep its nominal one. It started from the perfect crystal's positions, slightly shaken. In 52 steps F fell by 3.10 eV, E0 ended at −748.4316 eV, and the largest force ended at 0.087 eV/Å. The cell's moment is 4.00 μB, against 4.00 without the defect. The relaxation and the second sampling of k took 92 min of wall time on 16 CPU cores.

Its atoms are O 1 to 36, Ti 37 to 43, Ge 44 to 47, Sr 48 to 58 and Ru 59 to 60. These are the relaxed atoms nearest to the defect, and any others that moved far, with the moments that VASP found in their spheres.

| Atom | From the defect (Å) | Offset x, y, z (Å) | Moved (Å) | Moment (μB) |
|---|---|---|---|---|
| Ti43 (the defect's) | 0.00 | 0.00 0.00 0.00 | 0.94 | 0.00 |
| O33 | 1.90 | −1.63 0.97 −0.12 | 0.25 | 0.00 |
| O18 | 2.04 | 0.25 −1.36 1.50 | 0.50 | 0.00 |
| O16 | 2.05 | 0.03 1.01 1.78 | 0.16 | 0.00 |
| O32 | 2.07 | 0.72 1.90 −0.42 | 0.58 | 0.02 |
| O1 | 2.08 | −1.40 −1.50 −0.34 | 0.15 | 0.00 |
| O35 | 2.21 | −0.52 −0.11 −2.15 | 0.45 | 0.00 |
| Ge47 | 2.82 | −2.36 −0.30 −1.52 | 0.11 | 0.00 |
| Ti42 | 2.85 | −0.77 2.61 0.82 | 0.15 | 0.00 |
| Ge45 | 3.12 | 0.86 −0.26 2.99 | 0.04 | 0.00 |
| O17 | 3.16 | 2.48 −0.14 1.96 | 0.15 | 0.01 |
| Sr50 | 3.20 | −2.46 −0.25 2.02 | 0.20 | 0.00 |
| Ti37 | 3.22 | −0.67 −3.06 0.74 | 0.12 | −0.01 |
| O2 | 3.32 | 0.86 −3.18 −0.43 | 0.21 | 0.00 |

These pairs are much closer than any of their kind in the perfect crystal: Ge–Ti at 2.82 Å, Ti–Ti at 2.85 Å, Ge–Ti at 3.12 Å and Ti–Ti at 3.22 Å.

VASP's levels round the last filled one were these, in eV.

```
 spin component 1
 k-point     1 :       0.1470    0.1870    0.2500
  band No.  band energies     occupation
    210       3.3197      1.00000
    211       3.4251      1.00000
    212       3.5776      1.00000
    213       3.6781      1.00000
    214       3.8273      1.00000
    215       3.9098      1.00000
    216       5.6692      0.00000
    217       5.7178      0.00000
    218       6.6456      0.00000
    219       6.7433      0.00000
    220       6.7953      0.00000
    221       6.8615      0.00000
 spin component 2
 k-point     1 :       0.1470    0.1870    0.2500
  band No.  band energies     occupation
    206       3.0440      1.00000
    207       3.0864      1.00000
    208       3.1360      1.00000
    209       3.2000      1.00000
    210       4.3448      1.00000
    211       4.4398      1.00000
    212       5.5560      0.00000
    213       5.6313      0.00000
    214       5.6800      0.00000
    215       5.7555      0.00000
    216       5.8040      0.00000
    217       5.9725      0.00000
```

The mean potential at the atoms differs from the perfect cell's so that +0.090 eV is added to each, and the perfect cell's highest filled level, 4.541 eV, is taken away. The shares are from VASP's projections on the atoms.

| Spin | Band | Level (eV) | Filling | Atoms spanned | Largest shares |
|---|---|---|---|---|---|
| up | 215 | −0.54 | 1.00 | 4.6 | Ru60 44%, O9 8%, Ru59 8% |
| up | 216 | 1.22 | 0.00 | 1.6 | Ti43 78%, Ru59 3%, Ti42 3% |
| down | 211 | −0.01 | 1.00 | 3.3 | Ru60 54%, O9 7%, Ru59 6% |
| down | 212 | 1.11 | 0.00 | 5.2 | Ru60 30%, Ru59 30%, Ti40 7% |

VASP's potentials at the atoms were these, in eV.

```
       1 -74.2065       2 -73.6158       3 -74.0255       4 -73.9785       5 -73.7415
       6 -73.9102       7 -73.3856       8 -73.4371       9 -73.7620      10 -73.6225
      11 -73.6872      12 -73.4710      13 -73.8968      14 -73.5047      15 -73.4662
      16 -74.2133      17 -73.6378      18 -74.1752      19 -73.7300      20 -73.9394
      21 -73.7492      22 -73.8974      23 -73.9740      24 -73.3078      25 -74.1039
      26 -73.4330      27 -73.6222      28 -73.8292      29 -73.9167      30 -74.3591
      31 -74.1021      32 -74.0458      33 -74.6054      34 -73.6783      35 -73.8062
      36 -73.7520      37 -58.0140      38 -57.9340      39 -57.8913      40 -58.1193
      41 -57.9126      42 -57.9228      43 -58.9993      44 -35.8851      45 -35.9549
      46 -35.8855      47 -36.0165      48 -39.0049      49 -39.0625      50 -38.8084
      51 -38.8442      52 -39.0425      53 -39.0922      54 -39.0345      55 -38.9623
      56 -39.1696      57 -38.8412      58 -38.9373      59 -68.9901      60 -69.0068
```

The point-charge model gives +0.277 eV for the images. Beyond 4.73 Å the 21 far atoms' potentials differ from the model's by +0.017 V, with a scatter of 0.176 V. So E_corr = 0.277 − (+2)(0.017) = +0.243 eV.

E_defect − E_perfect = −748.4316 − (−742.3800) = −6.052 eV.

With the second sampling of k the same atoms gave this.

```
   1 F= -.74828967E+03 E0= -.74828967E+03  d E =-.562306E-19  mag=     4.0000
```

There the difference is −748.2897 − (−742.1869) = −6.103 eV. The error bar is √(0.051² + 0.352² + 0.006²), which is rounded to 0.36 eV.

Against the pure elements, with E_F = 0, E_f = −6.052 + (0.243) + (−14.833) − (−12.696) + (+2)(4.532) = 1.12 ± 0.36 eV. It becomes 1.12 + (−7.17) − (−10.64) = 4.59 eV when O-rich and 1.12 + (−4.44) − (−6.11) = 2.79 eV when O-poor.

##### Charge +1

VASP printed this energy after each step of the relaxation, in eV, and then these last iterations.

```
   1 F= -.73907907E+03 E0= -.73907897E+03  d E =-.207478E-03  mag=     6.9408
   1 F= -.74009177E+03 E0= -.74008659E+03  d E =-.740092E+03  mag=     5.6771
   2 F= -.74077642E+03 E0= -.74077385E+03  d E =-.740776E+03  mag=     5.2103
   3 F= -.73940693E+03 E0= -.73940693E+03  d E =-.739407E+03  mag=     5.0000
   4 F= -.74112378E+03 E0= -.74112378E+03  d E =-.741124E+03  mag=     5.0000
   5 F= -.74171990E+03 E0= -.74171990E+03  d E =-.741720E+03  mag=     5.0000
   6 F= -.74196243E+03 E0= -.74196243E+03  d E =-.741962E+03  mag=     5.0000
   7 F= -.74204225E+03 E0= -.74204225E+03  d E =-.742042E+03  mag=     5.0000
   8 F= -.74231648E+03 E0= -.74231648E+03  d E =-.742316E+03  mag=     5.0000
   9 F= -.74233958E+03 E0= -.74233958E+03  d E =-.742340E+03  mag=     5.0000
  10 F= -.74251082E+03 E0= -.74251082E+03  d E =-.742511E+03  mag=     5.0000
  11 F= -.74247591E+03 E0= -.74247591E+03  d E =-.742476E+03  mag=     5.0000
  12 F= -.74261243E+03 E0= -.74261243E+03  d E =-.742612E+03  mag=     5.0000
  13 F= -.74261822E+03 E0= -.74261822E+03  d E =-.742618E+03  mag=     5.0000
  14 F= -.74270193E+03 E0= -.74270193E+03  d E =-.742702E+03  mag=     5.0000
  15 F= -.74274210E+03 E0= -.74274210E+03  d E =-.742742E+03  mag=     5.0000
  16 F= -.74282876E+03 E0= -.74282876E+03  d E =-.742829E+03  mag=     5.0000
  17 F= -.74289523E+03 E0= -.74289523E+03  d E =-.742895E+03  mag=     5.0000
  18 F= -.74291370E+03 E0= -.74291370E+03  d E =-.742914E+03  mag=     5.0000
  19 F= -.74293986E+03 E0= -.74293986E+03  d E =-.742940E+03  mag=     5.0000
  20 F= -.74294256E+03 E0= -.74294256E+03  d E =-.742943E+03  mag=     5.0000
  21 F= -.74295042E+03 E0= -.74295042E+03  d E =-.742950E+03  mag=     5.0000
  22 F= -.74296886E+03 E0= -.74296886E+03  d E =-.742969E+03  mag=     5.0000
  23 F= -.74295267E+03 E0= -.74295267E+03  d E =-.742953E+03  mag=     5.0000
  24 F= -.74298469E+03 E0= -.74298469E+03  d E =-.742985E+03  mag=     5.0000
  25 F= -.74298696E+03 E0= -.74298696E+03  d E =-.742987E+03  mag=     5.0000
  26 F= -.74298413E+03 E0= -.74298413E+03  d E =-.742984E+03  mag=     5.0000
  27 F= -.74299431E+03 E0= -.74299431E+03  d E =-.742994E+03  mag=     5.0000
  28 F= -.74295216E+03 E0= -.74295216E+03  d E =-.742952E+03  mag=     5.0000
  29 F= -.74299464E+03 E0= -.74299464E+03  d E =-.742995E+03  mag=     5.0000
  30 F= -.74299530E+03 E0= -.74299530E+03  d E =-.742995E+03  mag=     5.0000
  31 F= -.74290089E+03 E0= -.74290089E+03  d E =-.742901E+03  mag=     5.0000
  32 F= -.74299464E+03 E0= -.74299464E+03  d E =-.742995E+03  mag=     5.0000
  33 F= -.74299228E+03 E0= -.74299228E+03  d E =-.742992E+03  mag=     5.0000
  34 F= -.74299310E+03 E0= -.74299310E+03  d E =-.742993E+03  mag=     5.0000
   1 F= -.74299351E+03 E0= -.74299351E+03  d E =-.295184E-20  mag=     5.0000

       N       E                     dE             d eps       ncg     rms          rms(c)
DAV:   1    -0.742993509683E+03   -0.74299E+03   -0.11218E-04   504   0.239E-02    0.234E-02
DAV:   2    -0.742993511080E+03   -0.13966E-05   -0.14932E-05   480   0.121E-02    0.192E-02
DAV:   3    -0.742993511480E+03   -0.39997E-06   -0.47742E-06   480   0.560E-03
   1 F= -.74299351E+03 E0= -.74299351E+03  d E =-.295184E-20  mag=     5.0000

  free  energy   TOTEN  =      -742.99351148 eV
  energy  without entropy=     -742.99351148  energy(sigma->0) =     -742.99351148
```

It has 1 electron more than the nominal charges would give. It started from the perfect crystal's positions, with the bonds round one or two ions bent to hold the extra charge, slightly shaken. In 36 steps F fell by 3.91 eV, E0 ended at −742.9935 eV, and the largest force ended at 0.127 eV/Å. The cell's moment is 5.00 μB, against 4.00 without the defect. The relaxation and the second sampling of k took 91 min of wall time on 16 CPU cores.

Its atoms are O 1 to 36, Ti 37 to 43, Ge 44 to 47, Sr 48 to 58 and Ru 59 to 60. These are the relaxed atoms nearest to the defect, and any others that moved far, with the moments that VASP found in their spheres.

| Atom | From the defect (Å) | Offset x, y, z (Å) | Moved (Å) | Moment (μB) |
|---|---|---|---|---|
| Ti43 (the defect's) | 0.00 | 0.00 0.00 0.00 | 0.82 | 0.86 |
| O33 | 2.04 | −1.75 1.03 −0.15 | 0.18 | 0.00 |
| O16 | 2.12 | −0.05 1.02 1.85 | 0.14 | −0.01 |
| O32 | 2.15 | 0.63 2.02 −0.39 | 0.47 | 0.01 |
| O18 | 2.15 | 0.17 −1.42 1.61 | 0.42 | −0.01 |
| O1 | 2.18 | −1.53 −1.52 −0.32 | 0.11 | 0.00 |
| O35 | 2.25 | −0.65 −0.07 −2.15 | 0.41 | 0.00 |
| Ge47 | 2.85 | −2.45 −0.26 −1.43 | 0.06 | 0.00 |
| Ti42 | 2.86 | −0.87 2.59 0.83 | 0.10 | 0.02 |
| Ge45 | 3.15 | 0.75 −0.23 3.05 | 0.02 | 0.00 |
| O17 | 3.15 | 2.39 −0.12 2.05 | 0.16 | 0.01 |
| Ti37 | 3.19 | −0.79 −2.98 0.82 | 0.06 | 0.01 |
| Sr50 | 3.22 | −2.52 −0.23 2.00 | 0.12 | 0.00 |
| O2 | 3.28 | 0.74 −3.17 −0.41 | 0.23 | 0.00 |

These pairs are much closer than any of their kind in the perfect crystal: Ge–Ti at 2.85 Å, Ti–Ti at 2.86 Å, Ge–Ti at 3.15 Å and Ti–Ti at 3.19 Å.

VASP's levels round the last filled one were these, in eV.

```
 spin component 1
 k-point     1 :       0.1470    0.1870    0.2500
  band No.  band energies     occupation
    211       3.4766      1.00000
    212       3.5099      1.00000
    213       3.5446      1.00000
    214       3.8500      1.00000
    215       3.9617      1.00000
    216       5.4165      1.00000
    217       6.2461      0.00000
    218       6.7467      0.00000
    219       6.8454      0.00000
    220       6.8889      0.00000
    221       6.9250      0.00000
    222       6.9405      0.00000
 spin component 2
 k-point     1 :       0.1470    0.1870    0.2500
  band No.  band energies     occupation
    206       3.0666      1.00000
    207       3.1020      1.00000
    208       3.1397      1.00000
    209       3.2381      1.00000
    210       4.3428      1.00000
    211       4.4469      1.00000
    212       5.6963      0.00000
    213       5.7233      0.00000
    214       5.7899      0.00000
    215       5.8140      0.00000
    216       6.6542      0.00000
    217       6.9203      0.00000
```

The mean potential at the atoms differs from the perfect cell's so that +0.067 eV is added to each, and the perfect cell's highest filled level, 4.541 eV, is taken away. The shares are from VASP's projections on the atoms.

| Spin | Band | Level (eV) | Filling | Atoms spanned | Largest shares |
|---|---|---|---|---|---|
| up | 216 | 0.94 | 1.00 | 1.4 | Ti43 83% |
| up | 217 | 1.77 | 0.00 | 2 | Ti43 71%, Ti42 7%, Ru59 4% |
| down | 211 | −0.03 | 1.00 | 2.7 | Ru59 60%, O4 7%, O25 5% |
| down | 212 | 1.22 | 0.00 | 4.3 | Ru60 43%, Ru59 20%, Ti38 5% |

VASP's potentials at the atoms were these, in eV.

```
       1 -73.9146       2 -73.5198       3 -74.0174       4 -73.8467       5 -73.8041
       6 -74.0440       7 -73.5111       8 -73.4843       9 -73.9319      10 -73.6685
      11 -73.4283      12 -73.5959      13 -74.0614      14 -73.5355      15 -73.5558
      16 -73.9969      17 -73.5791      18 -73.9528      19 -73.5733      20 -73.7338
      21 -73.5820      22 -73.7786      23 -73.8191      24 -73.3611      25 -74.0191
      26 -73.3905      27 -73.6605      28 -73.9807      29 -73.8017      30 -74.2121
      31 -74.0160      32 -73.9321      33 -74.0931      34 -73.7881      35 -73.7285
      36 -73.6060      37 -58.0029      38 -58.0193      39 -57.9937      40 -57.8979
      41 -57.8726      42 -57.9360      43 -57.1740      44 -35.8922      45 -35.9281
      46 -35.8909      47 -35.9665      48 -39.0735      49 -39.1642      50 -38.9308
      51 -38.9695      52 -39.1204      53 -39.0997      54 -39.0990      55 -39.0504
      56 -39.1779      57 -38.9317      58 -39.0296      59 -68.9759      60 -68.9906
```

The point-charge model gives +0.069 eV for the images. Beyond 4.73 Å the 20 far atoms' potentials differ from the model's by +0.015 V, with a scatter of 0.086 V. So E_corr = 0.069 − (+1)(0.015) = +0.054 eV.

E_defect − E_perfect = −742.9935 − (−742.3800) = −0.614 eV.

With the second sampling of k the same atoms gave this.

```
   1 F= -.74282441E+03 E0= -.74282441E+03  d E =-.185701E-29  mag=     5.0000
```

There the difference is −742.8244 − (−742.1869) = −0.637 eV. The error bar is √(0.024² + 0.086² + 0.008²), which is rounded to 0.09 eV.

Against the pure elements, with E_F = 0, E_f = −0.614 + (0.054) + (−14.833) − (−12.696) + (+1)(4.532) = 1.83 ± 0.09 eV. It becomes 1.83 + (−7.17) − (−10.64) = 5.31 eV when O-rich and 1.83 + (−4.44) − (−6.11) = 3.51 eV when O-poor.

##### Charge 0

VASP printed this energy after each step of the relaxation, in eV, and then these last iterations.

```
   1 F= -.73456079E+03 E0= -.73456079E+03  d E =-.837229E-15  mag=     0.0273
   1 F= -.73653167E+03 E0= -.73653167E+03  d E =-.736532E+03  mag=    -1.9992
   2 F= -.73738078E+03 E0= -.73738078E+03  d E =-.737381E+03  mag=    -2.0006
   3 F= -.73737740E+03 E0= -.73737740E+03  d E =-.737377E+03  mag=    -1.9998
   4 F= -.73775996E+03 E0= -.73775996E+03  d E =-.737760E+03  mag=    -1.9977
   5 F= -.73768216E+03 E0= -.73768216E+03  d E =-.737682E+03  mag=    -2.0003
   6 F= -.73783602E+03 E0= -.73783602E+03  d E =-.737836E+03  mag=    -2.0004
   7 F= -.73783613E+03 E0= -.73783613E+03  d E =-.737836E+03  mag=    -2.0000
   8 F= -.73784943E+03 E0= -.73784943E+03  d E =-.737849E+03  mag=    -2.0002
   9 F= -.73784972E+03 E0= -.73784972E+03  d E =-.737850E+03  mag=    -2.0003
  10 F= -.73785484E+03 E0= -.73785484E+03  d E =-.737855E+03  mag=    -2.0001
  11 F= -.73785602E+03 E0= -.73785602E+03  d E =-.737856E+03  mag=    -2.0001
  12 F= -.73785993E+03 E0= -.73785993E+03  d E =-.737860E+03  mag=    -1.9999
  13 F= -.73786471E+03 E0= -.73786471E+03  d E =-.737865E+03  mag=    -2.0002
  14 F= -.73787341E+03 E0= -.73787341E+03  d E =-.737873E+03  mag=    -2.0000
  15 F= -.73783436E+03 E0= -.73783436E+03  d E =-.737834E+03  mag=    -1.9999
  16 F= -.73788917E+03 E0= -.73788917E+03  d E =-.737889E+03  mag=    -2.0001
  17 F= -.73788011E+03 E0= -.73788011E+03  d E =-.737880E+03  mag=    -2.0000
  18 F= -.73790976E+03 E0= -.73790976E+03  d E =-.737910E+03  mag=    -2.0001
  19 F= -.73791573E+03 E0= -.73791573E+03  d E =-.737916E+03  mag=    -2.0000
  20 F= -.73791035E+03 E0= -.73791035E+03  d E =-.737910E+03  mag=    -2.0000
  21 F= -.73791895E+03 E0= -.73791895E+03  d E =-.737919E+03  mag=    -2.0000
   1 F= -.73791896E+03 E0= -.73791896E+03  d E =-.415969E-19  mag=    -2.0000

       N       E                     dE             d eps       ncg     rms          rms(c)
...
DAV:   3    -0.737934375048E+03    0.24086E-01   -0.28420E-02  1280   0.746E-01    0.706E-01
DAV:   4    -0.737918874610E+03    0.15500E-01   -0.71234E-02  1104   0.998E-01    0.249E-01
DAV:   5    -0.737919893254E+03   -0.10186E-02   -0.19934E-02  1008   0.375E-01    0.277E-01
DAV:   6    -0.737919322446E+03    0.57081E-03   -0.35701E-03  1288   0.144E-01    0.175E-01
DAV:   7    -0.737919061253E+03    0.26119E-03   -0.15918E-03  1076   0.121E-01    0.961E-02
DAV:   8    -0.737918962303E+03    0.98951E-04   -0.33968E-04   576   0.707E-02
   1 F= -.73791896E+03 E0= -.73791896E+03  d E =-.415969E-19  mag=    -2.0000

  free  energy   TOTEN  =      -737.91896230 eV
  energy  without entropy=     -737.91896230  energy(sigma->0) =     -737.91896230
```

It has 2 electrons more than the nominal charges would give. It started from PET-MAD's structure, with the bonds round one or two ions bent to hold the extra charge, slightly shaken. In 23 steps F fell by 3.36 eV, E0 ended at −737.9190 eV, and the largest force ended at 0.069 eV/Å. The cell's moment is −2.00 μB, against 4.00 without the defect. The relaxation and the second sampling of k took 31 min of wall time on 16 CPU cores.

Its atoms are O 1 to 36, Ti 37 to 43, Ge 44 to 47, Sr 48 to 58 and Ru 59 to 60. These are the relaxed atoms nearest to the defect, and any others that moved far, with the moments that VASP found in their spheres.

| Atom | From the defect (Å) | Offset x, y, z (Å) | Moved (Å) | Moment (μB) |
|---|---|---|---|---|
| Ti43 (the defect's) | 0.00 | 0.00 0.00 0.00 | 0.95 | 0.00 |
| O10 | 1.89 | 0.60 −0.97 −1.51 | 0.33 | 0.00 |
| O6 | 2.01 | 0.83 1.52 −1.01 | 0.66 | −0.02 |
| O1 | 2.04 | −1.84 −0.46 0.76 | 0.55 | 0.00 |
| O35 | 2.05 | −1.42 0.56 −1.38 | 0.13 | 0.00 |
| O2 | 2.09 | 0.11 −1.96 0.71 | 0.19 | 0.00 |
| O27 | 2.21 | 2.09 −0.52 0.53 | 0.50 | 0.00 |
| Ge44 | 2.80 | 1.69 −2.21 −0.35 | 0.08 | 0.00 |
| Ti38 | 2.84 | 0.08 0.66 −2.76 | 0.17 | 0.01 |
| Ge47 | 3.15 | −3.07 0.60 −0.35 | 0.04 | 0.00 |
| Sr48 | 3.21 | −1.61 −2.29 −1.58 | 0.21 | 0.00 |
| Ti37 | 3.23 | −1.50 −2.14 1.90 | 0.04 | 0.01 |
| O33 | 3.26 | −2.43 2.07 0.66 | 0.21 | −0.01 |
| O18 | 3.39 | −0.68 −0.88 3.21 | 0.25 | 0.00 |
| O25 | 3.53 | 2.67 2.11 0.94 | 0.34 | 0.01 |
| O7 | 4.21 | −0.60 2.20 −3.54 | 0.31 | 0.00 |

On the way, 2 of the magnetic ions' moments turned over, so this energy also has that change of spin order in it.

These pairs are much closer than any of their kind in the perfect crystal: Ge–Ti at 2.80 Å, Ti–Ti at 2.84 Å, Ge–Ti at 3.15 Å and Ti–Ti at 3.23 Å.

VASP's levels round the last filled one were these, in eV.

```
 spin component 1
 k-point     1 :       0.1470    0.1870    0.2500
  band No.  band energies     occupation
    208       3.1430      1.00000
    209       3.2314      1.00000
    210       4.6922      1.00000
    211       4.7707      1.00000
    212       4.8296      1.00000
    213       4.8899      1.00000
    214       5.7149      0.00000
    215       5.7720      0.00000
    216       6.1065      0.00000
    217       6.1781      0.00000
    218       6.8514      0.00000
    219       6.9692      0.00000
 spin component 2
 k-point     1 :       0.1470    0.1870    0.2500
  band No.  band energies     occupation
    210       3.7950      1.00000
    211       3.8767      1.00000
    212       4.3966      1.00000
    213       4.4606      1.00000
    214       4.5138      1.00000
    215       4.5639      1.00000
    216       5.7269      0.00000
    217       5.7830      0.00000
    218       6.8241      0.00000
    219       6.9495      0.00000
    220       7.0138      0.00000
    221       7.0851      0.00000
```

The mean potential at the atoms differs from the perfect cell's so that −0.003 eV is added to each, and the perfect cell's highest filled level, 4.541 eV, is taken away. The shares are from VASP's projections on the atoms.

| Spin | Band | Level (eV) | Filling | Atoms spanned | Largest shares |
|---|---|---|---|---|---|
| up | 210 | 0.15 | 1.00 | 4.3 | Ru59 41%, Ru60 25%, O4 3% |
| up | 211 | 0.23 | 1.00 | 3.6 | Ru60 50%, Ru59 15%, O30 4% |
| up | 212 | 0.29 | 1.00 | 4.4 | Ru60 36%, Ru59 30%, O28 3% |
| up | 213 | 0.35 | 1.00 | 3.7 | Ru59 48%, Ru60 19%, O25 4% |
| up | 214 | 1.17 | 0.00 | 1.6 | Ti43 79%, Ru59 3% |
| down | 215 | 0.02 | 1.00 | 4 | Ru59 46%, Ru60 17%, O32 4% |
| down | 216 | 1.18 | 0.00 | 1.5 | Ti43 81% |

E_defect − E_perfect = −737.9190 − (−742.3800) = 4.461 eV.

With the second sampling of k the same atoms gave this.

```
   1 F= -.73786431E+03 E0= -.73786431E+03  d E =-.124795E-35  mag=    -2.0020
```

There the difference is −737.8643 − (−742.1869) = 4.323 eV. The error bar is √(0.138² + 0.001²), which is rounded to 0.14 eV.

Against the pure elements, with E_F = 0, E_f = 4.461 + (−14.833) − (−12.696) = 2.32 ± 0.14 eV. It becomes 2.32 + (−7.17) − (−10.64) = 5.80 eV when O-rich and 2.32 + (−4.44) − (−6.11) = 4.00 eV when O-poor.

##### Its transition levels

Its lowest states cross where E_F = (2.32 − (1.12))/2 = 0.60 eV, from +2 to 0.

#### The Ti-on-Ge antisite, on site Ge1

##### Charge +1

VASP printed this energy after each step of the relaxation, in eV, and then these last iterations.

```
   1 F= -.74991418E+03 E0= -.74991418E+03  d E =-.110649E-27  mag=     4.9999
   1 F= -.74943931E+03 E0= -.74943931E+03  d E =-.749439E+03  mag=     2.9996
   2 F= -.75007489E+03 E0= -.75007489E+03  d E =-.750075E+03  mag=     2.9992
   3 F= -.75009359E+03 E0= -.75009359E+03  d E =-.750094E+03  mag=     2.9998
   4 F= -.75025401E+03 E0= -.75025401E+03  d E =-.750254E+03  mag=     3.0000
   5 F= -.75024567E+03 E0= -.75024567E+03  d E =-.750246E+03  mag=     2.9999
   6 F= -.75026356E+03 E0= -.75026356E+03  d E =-.750264E+03  mag=     3.0001
   7 F= -.75026306E+03 E0= -.75026306E+03  d E =-.750263E+03  mag=     2.9998
   8 F= -.75026485E+03 E0= -.75026485E+03  d E =-.750265E+03  mag=     3.0000
   9 F= -.75026374E+03 E0= -.75026374E+03  d E =-.750264E+03  mag=     2.9997
  10 F= -.75026503E+03 E0= -.75026503E+03  d E =-.750265E+03  mag=     3.0000
   1 F= -.75026505E+03 E0= -.75026505E+03  d E =-.108634E-25  mag=     3.0000

       N       E                     dE             d eps       ncg     rms          rms(c)
...
DAV:   2    -0.750300942986E+03    0.14601E-01   -0.13811E-01   976   0.108E+00    0.101E+00
DAV:   3    -0.750279907594E+03    0.21035E-01   -0.17768E-02  1072   0.516E-01    0.665E-01
DAV:   4    -0.750264360616E+03    0.15547E-01   -0.49663E-02  1016   0.754E-01    0.198E-01
DAV:   5    -0.750265293441E+03   -0.93283E-03   -0.14531E-02  1072   0.323E-01    0.199E-01
DAV:   6    -0.750265145496E+03    0.14795E-03   -0.14397E-03  1160   0.924E-02    0.148E-01
DAV:   7    -0.750265047988E+03    0.97508E-04   -0.26697E-04   592   0.562E-02
   1 F= -.75026505E+03 E0= -.75026505E+03  d E =-.108634E-25  mag=     3.0000

  free  energy   TOTEN  =      -750.26504799 eV
  energy  without entropy=     -750.26504799  energy(sigma->0) =     -750.26504799
```

It has 1 hole more than the nominal charges would give. It started from the perfect crystal's positions, with the bonds round one or two ions bent to hold the extra charge, slightly shaken. In 12 steps F fell by 0.35 eV, E0 ended at −750.2650 eV, and the largest force ended at 0.046 eV/Å. The cell's moment is 3.00 μB, against 4.00 without the defect. The relaxation and the second sampling of k took 16 min of wall time on 16 CPU cores.

Its atoms are O 1 to 36, Ti 37 to 43, Ge 44 to 46, Sr 47 to 58 and Ru 59 to 60. These are the relaxed atoms nearest to the defect, and any others that moved far, with the moments that VASP found in their spheres.

| Atom | From the defect (Å) | Offset x, y, z (Å) | Moved (Å) | Moment (μB) |
|---|---|---|---|---|
| Ti43 (the defect's) | 0.00 | 0.00 0.00 0.00 | 0.01 | 0.00 |
| O11 | 1.94 | 1.58 0.02 −1.12 | 0.05 | 0.00 |
| O31 | 1.94 | 0.76 −1.38 1.13 | 0.05 | 0.01 |
| O27 | 1.94 | 0.78 1.37 1.13 | 0.04 | 0.01 |
| O12 | 1.94 | −0.78 −1.37 −1.14 | 0.04 | 0.01 |
| O10 | 1.95 | −0.80 1.38 −1.12 | 0.04 | 0.01 |
| O2 | 1.95 | −1.61 0.00 1.11 | 0.05 | 0.00 |
| Sr56 | 3.34 | 3.15 0.02 1.10 | 0.02 | 0.00 |
| Sr50 | 3.35 | 0.01 −0.01 −3.35 | 0.01 | 0.00 |
| Sr53 | 3.35 | −0.02 0.00 3.35 | 0.01 | 0.00 |
| Sr47 | 3.35 | −3.16 0.01 −1.11 | 0.01 | 0.00 |
| Sr57 | 3.35 | 1.57 −2.74 −1.13 | 0.02 | 0.00 |
| Sr55 | 3.35 | 1.59 2.73 −1.12 | 0.01 | 0.00 |
| Sr52 | 3.35 | −1.58 2.73 1.12 | 0.01 | 0.00 |
| Ru60 | 5.46 | 3.15 −0.02 4.46 | 0.01 | 0.61 |

These pairs are much closer than any of their kind in the perfect crystal: Ti–Ti at 3.85 Å, Ti–Ti at 3.85 Å, Ti–Ti at 3.88 Å and Ti–Ti at 3.88 Å.

VASP's levels round the last filled one were these, in eV.

```
 spin component 1
 k-point     1 :       0.1470    0.1870    0.2500
  band No.  band energies     occupation
    213       3.3235      1.00000
    214       3.4816      1.00000
    215       3.5243      1.00000
    216       3.5432      1.00000
    217       3.5712      1.00000
    218       3.9513      1.00000
    219       4.9011      0.00000
    220       6.6866      0.00000
    221       6.7022      0.00000
    222       6.7176      0.00000
    223       7.0618      0.00000
    224       7.0953      0.00000
 spin component 2
 k-point     1 :       0.1470    0.1870    0.2500
  band No.  band energies     occupation
    210       3.0996      1.00000
    211       3.1917      1.00000
    212       3.2836      1.00000
    213       3.3610      1.00000
    214       3.6942      1.00000
    215       4.5479      1.00000
    216       5.1409      0.00000
    217       5.2148      0.00000
    218       5.7039      0.00000
    219       5.7179      0.00000
    220       6.7019      0.00000
    221       6.7301      0.00000
```

The mean potential at the atoms differs from the perfect cell's so that +0.033 eV is added to each, and the perfect cell's highest filled level, 4.541 eV, is taken away. The shares are from VASP's projections on the atoms.

| Spin | Band | Level (eV) | Filling | Atoms spanned | Largest shares |
|---|---|---|---|---|---|
| up | 218 | −0.56 | 1.00 | 4.9 | Ru59 42%, Ru60 10%, O5 8% |
| up | 219 | 0.39 | 0.00 | 2.5 | Ru60 62%, O30 7%, O29 6% |
| down | 215 | 0.04 | 1.00 | 3.3 | Ru59 54%, Ru60 9%, O32 5% |
| down | 216 | 0.63 | 0.00 | 3.1 | Ru60 55%, Ru59 8%, O13 7% |
| down | 217 | 0.71 | 0.00 | 2.4 | Ru60 63%, O13 6%, O30 5% |

The extra carrier sits on Ru60, 5.5 Å away, so this state is a polaron at a distance from the defect, and a nearer ion might bind it more strongly.

VASP's potentials at the atoms were these, in eV.

```
       1 -73.5147       2 -73.6166       3 -74.0507       4 -73.8958       5 -73.8523
       6 -74.0573       7 -73.5382       8 -73.4960       9 -74.0880      10 -73.5042
      11 -73.6200      12 -73.5232      13 -74.0622      14 -73.5134      15 -73.5309
      16 -73.5009      17 -73.4341      18 -73.6983      19 -73.5189      20 -74.0528
      21 -73.5418      22 -73.5505      23 -73.5140      24 -73.5377      25 -73.8985
      26 -73.4644      27 -73.5195      28 -73.9692      29 -74.0240      30 -74.1014
      31 -73.5261      32 -73.8384      33 -73.6871      34 -73.6155      35 -73.5163
      36 -73.5196      37 -57.8941      38 -57.9239      39 -57.8233      40 -57.8169
      41 -57.8367      42 -57.8438      43 -57.6791      44 -35.7687      45 -35.7737
      46 -35.8061      47 -39.1862      48 -39.1478      49 -39.0674      50 -39.1170
      51 -39.1506      52 -39.1228      53 -39.1071      54 -39.1346      55 -39.1087
      56 -39.1797      57 -39.1398      58 -39.0578      59 -69.1277      60 -69.8190
```

The point-charge model gives +0.069 eV for the images. Beyond 4.73 Å the 15 far atoms' potentials differ from the model's by +0.104 V, with a scatter of 0.247 V. So E_corr = 0.069 − (+1)(0.104) = −0.035 eV.

E_defect − E_perfect = −750.2650 − (−742.3800) = −7.885 eV.

With the second sampling of k the same atoms gave this.

```
   1 F= -.75014835E+03 E0= -.75014835E+03  d E =-.777004E-16  mag=     2.9999
```

There the difference is −750.1484 − (−742.1869) = −7.961 eV. The error bar is √(0.076² + 0.247² + 0.001²), which is rounded to 0.26 eV.

Against the pure elements, with E_F = 0, E_f = −7.885 + (−0.035) − (−12.696) + (−13.785) + (+1)(4.532) = −4.48 ± 0.26 eV. It becomes −4.48 − (−10.64) + (−5.76) = 0.40 eV when O-rich and −4.48 − (−6.11) + (−1.23) = 0.41 eV when O-poor.

##### Charge 0

VASP printed this energy after each step of the relaxation, in eV, and then these last iterations.

```
   1 F= -.74568888E+03 E0= -.74568888E+03  d E =-.773608E-12  mag=     4.0000
   1 F= -.74561358E+03 E0= -.74561358E+03  d E =-.745614E+03  mag=     4.0000
   2 F= -.74581648E+03 E0= -.74581648E+03  d E =-.745816E+03  mag=     4.0000
   3 F= -.74583466E+03 E0= -.74583466E+03  d E =-.745835E+03  mag=     4.0000
   4 F= -.74584878E+03 E0= -.74584878E+03  d E =-.745849E+03  mag=     4.0000
   5 F= -.74584918E+03 E0= -.74584918E+03  d E =-.745849E+03  mag=     4.0000
   6 F= -.74585258E+03 E0= -.74585258E+03  d E =-.745853E+03  mag=     4.0000
   7 F= -.74585273E+03 E0= -.74585273E+03  d E =-.745853E+03  mag=     4.0000
   8 F= -.74585336E+03 E0= -.74585336E+03  d E =-.745853E+03  mag=     4.0000
   1 F= -.74585284E+03 E0= -.74585284E+03  d E =-.401361E-46  mag=     4.0000
   1 F= -.74585355E+03 E0= -.74585355E+03  d E =-.883565E-47  mag=     4.0000

       N       E                     dE             d eps       ncg     rms          rms(c)
...
DAV:   2    -0.745868785477E+03    0.61111E-02   -0.63814E-02   960   0.764E-01    0.696E-01
DAV:   3    -0.745857912192E+03    0.10873E-01   -0.12210E-02  1064   0.459E-01    0.396E-01
DAV:   4    -0.745853478558E+03    0.44336E-02   -0.20487E-02  1072   0.480E-01    0.148E-01
DAV:   5    -0.745853613115E+03   -0.13456E-03   -0.41541E-03  1080   0.199E-01    0.119E-01
DAV:   6    -0.745853539721E+03    0.73394E-04   -0.19380E-03   944   0.117E-01    0.720E-02
DAV:   7    -0.745853554223E+03   -0.14503E-04   -0.40437E-04   640   0.657E-02
   1 F= -.74585355E+03 E0= -.74585355E+03  d E =-.883565E-47  mag=     4.0000

  free  energy   TOTEN  =      -745.85355422 eV
  energy  without entropy=     -745.85355422  energy(sigma->0) =     -745.85355422
```

At this charge every ion could keep its nominal one. It started from PET-MAD's structure, slightly shaken. In 11 steps F fell by 0.16 eV, E0 ended at −745.8536 eV, and the largest force ended at 0.025 eV/Å. The cell's moment is 4.00 μB, against 4.00 without the defect. The relaxation and the second sampling of k took 11 min of wall time on 16 CPU cores.

Its atoms are O 1 to 36, Ti 37 to 43, Ge 44 to 46, Sr 47 to 58 and Ru 59 to 60. These are the relaxed atoms nearest to the defect, and any others that moved far, with the moments that VASP found in their spheres.

| Atom | From the defect (Å) | Offset x, y, z (Å) | Moved (Å) | Moment (μB) |
|---|---|---|---|---|
| Ti43 (the defect's) | 0.00 | 0.00 0.00 0.00 | 0.01 | 0.00 |
| O11 | 1.93 | 1.58 0.03 −1.11 | 0.04 | 0.00 |
| O31 | 1.93 | 0.75 −1.38 1.12 | 0.04 | 0.01 |
| O27 | 1.94 | 0.78 1.36 1.14 | 0.04 | 0.01 |
| O2 | 1.94 | −1.60 0.00 1.10 | 0.04 | 0.00 |
| O12 | 1.95 | −0.77 −1.37 −1.15 | 0.04 | 0.01 |
| O10 | 1.95 | −0.80 1.39 −1.12 | 0.04 | 0.01 |
| Sr56 | 3.35 | 3.16 0.01 1.10 | 0.01 | 0.00 |
| Sr50 | 3.35 | 0.01 0.00 −3.35 | 0.01 | 0.00 |
| Sr55 | 3.35 | 1.59 2.73 −1.12 | 0.01 | 0.00 |
| Sr57 | 3.35 | 1.58 −2.74 −1.12 | 0.01 | 0.00 |
| Sr53 | 3.35 | −0.01 −0.01 3.35 | 0.00 | 0.00 |
| Sr54 | 3.35 | −1.57 −2.74 1.12 | 0.01 | 0.00 |
| Sr52 | 3.35 | −1.59 2.73 1.12 | 0.00 | 0.00 |

These pairs are much closer than any of their kind in the perfect crystal: Ti–Ti at 3.87 Å, Ti–Ti at 3.87 Å, Ti–Ti at 3.88 Å and Ti–Ti at 3.88 Å.

VASP's levels round the last filled one were these, in eV.

```
 spin component 1
 k-point     1 :       0.1470    0.1870    0.2500
  band No.  band energies     occupation
    214       3.5304      1.00000
    215       3.5802      1.00000
    216       3.6144      1.00000
    217       3.6471      1.00000
    218       4.0629      1.00000
    219       4.0798      1.00000
    220       6.7560      0.00000
    221       6.7654      0.00000
    222       6.7969      0.00000
    223       7.1266      0.00000
    224       7.1775      0.00000
    225       7.1884      0.00000
 spin component 2
 k-point     1 :       0.1470    0.1870    0.2500
  band No.  band energies     occupation
    210       3.1348      1.00000
    211       3.2270      1.00000
    212       3.2943      1.00000
    213       3.3887      1.00000
    214       4.5360      1.00000
    215       4.5701      1.00000
    216       5.7621      0.00000
    217       5.8346      0.00000
    218       5.8568      0.00000
    219       5.8837      0.00000
    220       6.7961      0.00000
    221       6.8270      0.00000
```

The mean potential at the atoms differs from the perfect cell's so that −0.018 eV is added to each, and the perfect cell's highest filled level, 4.541 eV, is taken away. The shares are from VASP's projections on the atoms.

| Spin | Band | Level (eV) | Filling | Atoms spanned | Largest shares |
|---|---|---|---|---|---|
| up | 219 | −0.48 | 1.00 | 5.8 | Ru60 36%, Ru59 18%, O30 6% |
| up | 220 | 2.20 | 0.00 | 5.7 | Ti43 34%, Ti39 15%, Ti42 11% |
| down | 215 | 0.01 | 1.00 | 4.1 | Ru60 45%, Ru59 17%, O20 5% |
| down | 216 | 1.20 | 0.00 | 5 | Ru59 38%, Ru60 22%, Ti41 5% |

E_defect − E_perfect = −745.8536 − (−742.3800) = −3.474 eV.

With the second sampling of k the same atoms gave this.

```
   1 F= -.74575089E+03 E0= -.74575089E+03  d E =-.394578E-20  mag=     4.0001
```

There the difference is −745.7509 − (−742.1869) = −3.564 eV. The error bar is √(0.090² + 0.000²), which is rounded to 0.09 eV.

Against the pure elements, with E_F = 0, E_f = −3.474 − (−12.696) + (−13.785) = −4.56 ± 0.09 eV. It becomes −4.56 − (−10.64) + (−5.76) = 0.32 eV when O-rich and −4.56 − (−6.11) + (−1.23) = 0.32 eV when O-poor.

##### Charge −1

VASP printed this energy after each step of the relaxation, in eV, and then these last iterations.

```
   1 F= -.73888283E+03 E0= -.73888283E+03  d E =-.272185E-17  mag=     2.9999
   1 F= -.73902332E+03 E0= -.73902332E+03  d E =-.739023E+03  mag=     2.9997
   2 F= -.74038520E+03 E0= -.74038520E+03  d E =-.740385E+03  mag=     2.9998
   3 F= -.74038587E+03 E0= -.74038587E+03  d E =-.740386E+03  mag=     2.9998
   4 F= -.74049420E+03 E0= -.74049420E+03  d E =-.740494E+03  mag=     3.0000
   5 F= -.74049295E+03 E0= -.74049295E+03  d E =-.740493E+03  mag=     3.0001
   6 F= -.74050242E+03 E0= -.74050242E+03  d E =-.740502E+03  mag=     2.9998
   7 F= -.74050198E+03 E0= -.74050198E+03  d E =-.740502E+03  mag=     3.0000
   8 F= -.74050446E+03 E0= -.74050446E+03  d E =-.740504E+03  mag=     3.0000
   9 F= -.74050443E+03 E0= -.74050443E+03  d E =-.740504E+03  mag=     3.0002
  10 F= -.74050495E+03 E0= -.74050495E+03  d E =-.740505E+03  mag=     3.0001
   1 F= -.74050483E+03 E0= -.74050483E+03  d E =-.252291E-16  mag=     3.0000
   1 F= -.74050575E+03 E0= -.74050575E+03  d E =-.127456E-16  mag=     3.0000

       N       E                     dE             d eps       ncg     rms          rms(c)
...
DAV:   3    -0.740515802955E+03    0.30966E-01   -0.24513E-02  1000   0.609E-01    0.587E-01
DAV:   4    -0.740504934454E+03    0.10869E-01   -0.49321E-02  1064   0.651E-01    0.157E-01
DAV:   5    -0.740505713215E+03   -0.77876E-03   -0.98468E-03   992   0.288E-01    0.153E-01
DAV:   6    -0.740505889332E+03   -0.17612E-03   -0.28292E-03  1024   0.131E-01    0.118E-01
DAV:   7    -0.740505751044E+03    0.13829E-03   -0.58781E-04   816   0.817E-02    0.102E-01
DAV:   8    -0.740505752513E+03   -0.14689E-05   -0.15551E-04   512   0.354E-02
   1 F= -.74050575E+03 E0= -.74050575E+03  d E =-.127456E-16  mag=     3.0000

  free  energy   TOTEN  =      -740.50575251 eV
  energy  without entropy=     -740.50575251  energy(sigma->0) =     -740.50575251
```

It has 1 electron more than the nominal charges would give. It started from the perfect crystal's positions, with the bonds round one or two ions bent to hold the extra charge, slightly shaken. In 13 steps F fell by 1.62 eV, E0 ended at −740.5058 eV, and the largest force ended at 0.047 eV/Å. The cell's moment is 3.00 μB, against 4.00 without the defect. The relaxation and the second sampling of k took 18 min of wall time on 16 CPU cores.

Its atoms are O 1 to 36, Ti 37 to 43, Ge 44 to 46, Sr 47 to 58 and Ru 59 to 60. These are the relaxed atoms nearest to the defect, and any others that moved far, with the moments that VASP found in their spheres.

| Atom | From the defect (Å) | Offset x, y, z (Å) | Moved (Å) | Moment (μB) |
|---|---|---|---|---|
| Ti43 (the defect's) | 0.00 | 0.00 0.00 0.00 | 0.01 | −0.01 |
| O11 | 1.92 | 1.57 0.02 −1.11 | 0.04 | 0.00 |
| O27 | 1.93 | 0.79 1.33 1.15 | 0.04 | 0.01 |
| O10 | 1.94 | −0.80 1.36 −1.12 | 0.04 | 0.01 |
| O31 | 1.94 | 0.73 −1.40 1.12 | 0.05 | 0.01 |
| O2 | 1.94 | −1.60 0.00 1.09 | 0.04 | 0.00 |
| O12 | 1.96 | −0.78 −1.38 −1.15 | 0.05 | 0.01 |
| Sr55 | 3.35 | 1.58 2.73 −1.13 | 0.01 | 0.00 |
| Sr52 | 3.35 | −1.59 2.73 1.12 | 0.01 | 0.00 |
| Sr53 | 3.36 | −0.02 −0.01 3.36 | 0.01 | 0.00 |
| Sr56 | 3.36 | 3.17 0.00 1.10 | 0.03 | 0.00 |
| Sr50 | 3.36 | 0.01 0.01 −3.36 | 0.02 | 0.00 |
| Sr57 | 3.36 | 1.59 −2.74 −1.12 | 0.02 | 0.00 |
| Sr54 | 3.36 | −1.59 −2.74 1.12 | 0.02 | 0.00 |

These pairs are much closer than any of their kind in the perfect crystal: Ti–Ti at 3.87 Å, Ti–Ti at 3.87 Å, Ti–Ti at 3.87 Å and Ti–Ti at 3.88 Å.

VASP's levels round the last filled one were these, in eV.

```
 spin component 1
 k-point     1 :       0.1470    0.1870    0.2500
  band No.  band energies     occupation
    214       3.6345      1.00000
    215       3.6942      1.00000
    216       3.8641      1.00000
    217       4.2388      1.00000
    218       4.5638      1.00000
    219       4.5882      1.00000
    220       6.8303      0.00000
    221       6.8584      0.00000
    222       6.8704      0.00000
    223       7.2552      0.00000
    224       7.2658      0.00000
    225       7.2784      0.00000
 spin component 2
 k-point     1 :       0.1470    0.1870    0.2500
  band No.  band energies     occupation
    211       3.2321      1.00000
    212       3.3231      1.00000
    213       3.3905      1.00000
    214       4.6201      1.00000
    215       4.9006      1.00000
    216       4.9272      1.00000
    217       5.9063      0.00000
    218       5.9155      0.00000
    219       6.2102      0.00000
    220       6.8647      0.00000
    221       6.8901      0.00000
    222       6.9003      0.00000
```

The mean potential at the atoms differs from the perfect cell's so that −0.066 eV is added to each, and the perfect cell's highest filled level, 4.541 eV, is taken away. The shares are from VASP's projections on the atoms.

| Spin | Band | Level (eV) | Filling | Atoms spanned | Largest shares |
|---|---|---|---|---|---|
| up | 219 | −0.02 | 1.00 | 2.5 | Ru59 62%, O3 6%, O6 6% |
| up | 220 | 2.22 | 0.00 | 5.6 | Ti43 36%, Ti41 12%, Ti40 11% |
| down | 215 | 0.29 | 1.00 | 2.5 | Ru59 63%, O32 5%, O5 4% |
| down | 216 | 0.32 | 1.00 | 2.4 | Ru59 64%, O3 5%, O6 5% |
| down | 217 | 1.30 | 0.00 | 2.5 | Ru60 63%, O13 4%, O28 4% |

VASP's potentials at the atoms were these, in eV.

```
       1 -73.4621       2 -73.4906       3 -73.7464       4 -73.7300       5 -73.8064
       6 -73.7749       7 -73.4668       8 -73.4487       9 -73.7514      10 -73.4883
      11 -73.4979      12 -73.5189      13 -73.9662      14 -73.4896      15 -73.5184
      16 -73.4772      17 -73.4466      18 -73.4387      19 -73.3912      20 -73.7711
      21 -73.4394      22 -73.4877      23 -73.4382      24 -73.4946      25 -73.8461
      26 -73.4684      27 -73.5326      28 -73.8923      29 -73.7690      30 -73.7839
      31 -73.5030      32 -73.7314      33 -73.5107      34 -73.6249      35 -73.4368
      36 -73.4404      37 -57.6390      38 -57.6450      39 -57.7331      40 -57.5455
      41 -57.6263      42 -57.6603      43 -57.5595      44 -35.7465      45 -35.7632
      46 -35.7908      47 -39.3564      48 -39.3303      49 -39.1898      50 -39.2420
      51 -39.3442      52 -39.2568      53 -39.2329      54 -39.2993      55 -39.2726
      56 -39.3527      57 -39.2764      58 -39.1910      59 -67.6108      60 -68.8054
```

The point-charge model gives +0.069 eV for the images. Beyond 4.73 Å the 15 far atoms' potentials differ from the model's by −0.125 V, with a scatter of 0.327 V. So E_corr = 0.069 − (−1)(−0.125) = −0.055 eV.

E_defect − E_perfect = −740.5058 − (−742.3800) = 1.874 eV.

With the second sampling of k the same atoms gave this.

```
   1 F= -.74046826E+03 E0= -.74046826E+03  d E =-.990855E-33  mag=     3.0000
```

There the difference is −740.4683 − (−742.1869) = 1.719 eV. The error bar is √(0.156² + 0.327² + 0.003²), which is rounded to 0.36 eV.

Against the pure elements, with E_F = 0, E_f = 1.874 + (−0.055) − (−12.696) + (−13.785) + (−1)(4.532) = −3.80 ± 0.36 eV. It becomes −3.80 − (−10.64) + (−5.76) = 1.08 eV when O-rich and −3.80 − (−6.11) + (−1.23) = 1.08 eV when O-poor.

##### Its transition levels

Its lowest states cross where E_F = (−3.80 − (−4.56))/1 = 0.76 eV, from 0 to −1.

#### The Ti-on-Ru antisite, on site Ru1

##### Charge +1

VASP printed this energy after each step of the relaxation, in eV, and then these last iterations.

```
   1 F= -.74239211E+03 E0= -.74239211E+03  d E =-.176326E-37  mag=     2.9999
   1 F= -.74245403E+03 E0= -.74245403E+03  d E =-.742454E+03  mag=     3.0009
   2 F= -.74294594E+03 E0= -.74294594E+03  d E =-.742946E+03  mag=     3.0002
   3 F= -.74296567E+03 E0= -.74296567E+03  d E =-.742966E+03  mag=     2.9998
   4 F= -.74311985E+03 E0= -.74311985E+03  d E =-.743120E+03  mag=     2.9998
   5 F= -.74311444E+03 E0= -.74311444E+03  d E =-.743114E+03  mag=     3.0001
   6 F= -.74312365E+03 E0= -.74312365E+03  d E =-.743124E+03  mag=     2.9998
   7 F= -.74312341E+03 E0= -.74312341E+03  d E =-.743123E+03  mag=     3.0001
   8 F= -.74312400E+03 E0= -.74312400E+03  d E =-.743124E+03  mag=     2.9997
   9 F= -.74312361E+03 E0= -.74312361E+03  d E =-.743124E+03  mag=     2.9999
  10 F= -.74312411E+03 E0= -.74312411E+03  d E =-.743124E+03  mag=     3.0001
   1 F= -.74312412E+03 E0= -.74312412E+03  d E =-.266728E-23  mag=     3.0000

       N       E                     dE             d eps       ncg     rms          rms(c)
...
DAV:   2    -0.743141596024E+03    0.82096E-02   -0.66327E-02   968   0.781E-01    0.700E-01
DAV:   3    -0.743129293859E+03    0.12302E-01   -0.14938E-02  1088   0.509E-01    0.398E-01
DAV:   4    -0.743124060001E+03    0.52339E-02   -0.27181E-02  1048   0.563E-01    0.160E-01
DAV:   5    -0.743124327467E+03   -0.26747E-03   -0.57024E-03  1016   0.224E-01    0.149E-01
DAV:   6    -0.743124083128E+03    0.24434E-03   -0.25156E-03   920   0.138E-01    0.850E-02
DAV:   7    -0.743124118011E+03   -0.34883E-04   -0.74527E-04   836   0.834E-02
   1 F= -.74312412E+03 E0= -.74312412E+03  d E =-.266728E-23  mag=     3.0000

  free  energy   TOTEN  =      -743.12411801 eV
  energy  without entropy=     -743.12411801  energy(sigma->0) =     -743.12411801
```

It has 1 hole more than the nominal charges would give. It started from the perfect crystal's positions, with the bonds round one or two ions bent to hold the extra charge, slightly shaken. In 12 steps F fell by 0.73 eV, E0 ended at −743.1241 eV, and the largest force ended at 0.028 eV/Å. The cell's moment is 3.00 μB, against 4.00 without the defect. The relaxation and the second sampling of k took 15 min of wall time on 16 CPU cores.

Its atoms are O 1 to 36, Ti 37 to 43, Ge 44 to 47, Sr 48 to 59 and Ru 60. These are the relaxed atoms nearest to the defect, and any others that moved far, with the moments that VASP found in their spheres.

| Atom | From the defect (Å) | Offset x, y, z (Å) | Moved (Å) | Moment (μB) |
|---|---|---|---|---|
| Ti43 (the defect's) | 0.00 | 0.00 0.00 0.00 | 0.03 | 0.00 |
| O4 | 1.92 | −0.79 1.34 −1.13 | 0.04 | 0.00 |
| O3 | 1.92 | 0.79 1.34 1.13 | 0.04 | 0.00 |
| O32 | 1.95 | −1.60 −0.04 1.11 | 0.04 | 0.01 |
| O5 | 1.95 | 1.60 −0.04 −1.11 | 0.05 | 0.01 |
| O6 | 1.96 | −0.79 −1.41 −1.12 | 0.02 | 0.00 |
| O25 | 1.96 | 0.79 −1.40 1.12 | 0.03 | 0.00 |
| Sr48 | 3.33 | 1.59 2.71 −1.10 | 0.01 | 0.00 |
| Sr57 | 3.33 | −1.59 2.71 1.11 | 0.02 | 0.00 |
| Sr49 | 3.35 | 0.00 −0.05 −3.35 | 0.02 | 0.00 |
| Sr55 | 3.35 | 3.16 −0.04 1.12 | 0.01 | 0.00 |
| Sr52 | 3.35 | 0.00 −0.05 3.35 | 0.01 | 0.00 |
| Sr58 | 3.36 | −3.16 −0.04 −1.12 | 0.01 | 0.00 |
| Sr56 | 3.38 | 1.58 −2.77 −1.12 | 0.01 | 0.00 |
| Ru60 | 5.45 | 1.59 2.69 −4.46 | 0.01 | 2.09 |

These pairs are much closer than any of their kind in the perfect crystal: Ti–Ti at 3.86 Å, Ti–Ti at 3.86 Å, Ti–Ti at 3.87 Å and Ti–Ti at 3.87 Å.

VASP's levels round the last filled one were these, in eV.

```
 spin component 1
 k-point     1 :       0.1470    0.1870    0.2500
  band No.  band energies     occupation
    211       3.0566      1.00000
    212       3.1154      1.00000
    213       3.1653      1.00000
    214       3.1715      1.00000
    215       3.1841      1.00000
    216       3.2356      1.00000
    217       6.4719      0.00000
    218       6.4795      0.00000
    219       6.5099      0.00000
    220       6.8669      0.00000
    221       6.8786      0.00000
    222       6.9041      0.00000
 spin component 2
 k-point     1 :       0.1470    0.1870    0.2500
  band No.  band energies     occupation
    208       2.9673      1.00000
    209       2.9854      1.00000
    210       3.0221      1.00000
    211       3.0800      1.00000
    212       3.1937      1.00000
    213       3.2600      1.00000
    214       5.2733      0.00000
    215       5.2905      0.00000
    216       5.3062      0.00000
    217       6.4823      0.00000
    218       6.5207      0.00000
    219       6.5419      0.00000
```

The mean potential at the atoms differs from the perfect cell's so that +0.131 eV is added to each, and the perfect cell's highest filled level, 4.541 eV, is taken away. The shares are from VASP's projections on the atoms.

| Spin | Band | Level (eV) | Filling | Atoms spanned | Largest shares |
|---|---|---|---|---|---|
| up | 216 | −1.17 | 1.00 | 30 | O8 5%, O23 5%, Ru60 4% |
| up | 217 | 2.06 | 0.00 | 6.1 | Ti43 31%, Ti41 14%, Ti38 14% |
| down | 213 | −1.15 | 1.00 | 29.9 | O8 6%, O35 5%, O17 5% |
| down | 214 | 0.86 | 0.00 | 2.4 | Ru60 63%, O29 4%, O20 4% |
| down | 215 | 0.88 | 0.00 | 2.4 | Ru60 64%, O20 4%, O29 4% |
| down | 216 | 0.90 | 0.00 | 2.4 | Ru60 64%, O30 5%, O9 5% |

The extra carrier sits on Ru60, 5.4 Å away, so this state is a polaron at a distance from the defect, and a nearer ion might bind it more strongly.

VASP's potentials at the atoms were these, in eV.

```
       1 -73.6636       2 -73.8299       3 -73.7135       4 -73.7028       5 -73.6443
       6 -73.7739       7 -73.6451       8 -73.6276       9 -74.1482      10 -73.6583
      11 -73.8371      12 -73.6810      13 -74.1289      14 -73.6608      15 -73.6438
      16 -73.6484      17 -73.6305      18 -73.6981      19 -73.7042      20 -74.1236
      21 -73.6832      22 -73.6726      23 -73.6599      24 -73.6498      25 -73.7733
      26 -73.6142      27 -73.6518      28 -74.1613      29 -74.1253      30 -74.1284
      31 -73.6766      32 -73.6361      33 -73.8224      34 -73.8202      35 -73.6046
      36 -73.6576      37 -58.0716      38 -58.0565      39 -58.0707      40 -58.0703
      41 -58.0565      42 -58.0652      43 -57.8355      44 -35.9851      45 -35.9292
      46 -35.9315      47 -35.9653      48 -39.2353      49 -39.2270      50 -39.1938
      51 -39.2102      52 -39.2284      53 -39.1843      54 -39.2102      55 -39.1916
      56 -39.1861      57 -39.2394      58 -39.1905      59 -39.1914      60 -70.3437
```

The point-charge model gives +0.069 eV for the images. Beyond 4.73 Å the 15 far atoms' potentials differ from the model's by +0.230 V, with a scatter of 0.331 V. So E_corr = 0.069 − (+1)(0.230) = −0.161 eV.

E_defect − E_perfect = −743.1241 − (−742.3800) = −0.744 eV.

With the second sampling of k the same atoms gave this.

```
   1 F= -.74284598E+03 E0= -.74284598E+03  d E =-.473534E-14  mag=     3.0000
```

There the difference is −742.8460 − (−742.1869) = −0.659 eV. The error bar is √(0.085² + 0.331² + 0.000²), which is rounded to 0.34 eV.

Against the pure elements, with E_F = 0, E_f = −0.744 + (−0.161) − (−12.696) + (−23.410) + (+1)(4.532) = −7.09 ± 0.34 eV. It becomes −7.09 − (−10.64) + (−4.45) = −0.90 eV when O-rich and −7.09 − (−6.11) + (0.00) = −0.97 eV when O-poor.

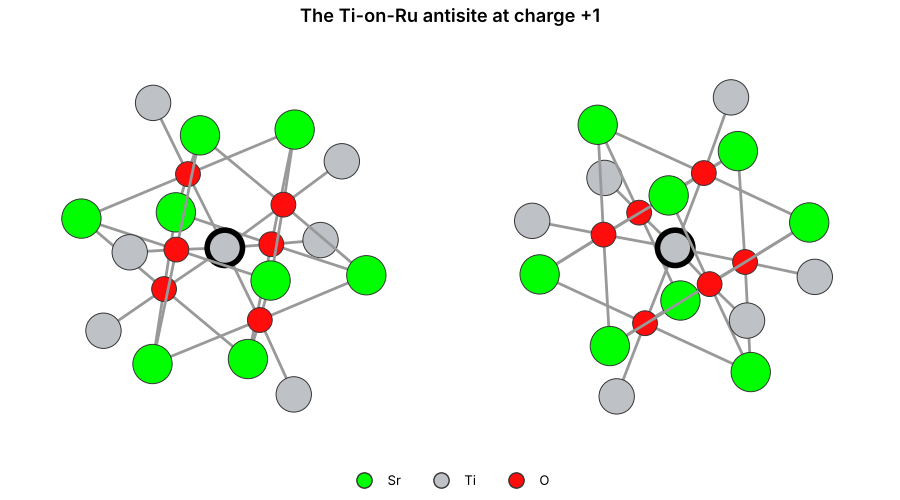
The relaxed atoms within 3.9 Å of the Ti-on-Ru antisite at charge +1, in two views. The defect's own atom has a thick black ring. No atom here has moved over 0.1 Å.

##### Charge 0

VASP printed this energy after each step of the relaxation, in eV, and then these last iterations.

```
   1 F= -.73811333E+03 E0= -.73811333E+03  d E =-.293695E-22  mag=     2.0000
   1 F= -.73801801E+03 E0= -.73801801E+03  d E =-.738018E+03  mag=     2.0000
   2 F= -.73827185E+03 E0= -.73827185E+03  d E =-.738272E+03  mag=     2.0000
   3 F= -.73827366E+03 E0= -.73827366E+03  d E =-.738274E+03  mag=     2.0000
   4 F= -.73828994E+03 E0= -.73828994E+03  d E =-.738290E+03  mag=     2.0000
   5 F= -.73828773E+03 E0= -.73828773E+03  d E =-.738288E+03  mag=     2.0000
   6 F= -.73829142E+03 E0= -.73829142E+03  d E =-.738291E+03  mag=     2.0000
   7 F= -.73829122E+03 E0= -.73829122E+03  d E =-.738291E+03  mag=     2.0000
   8 F= -.73829161E+03 E0= -.73829161E+03  d E =-.738292E+03  mag=     2.0000
   1 F= -.73829142E+03 E0= -.73829142E+03  d E =-.147031E-17  mag=     2.0000

       N       E                     dE             d eps       ncg     rms          rms(c)
...
DAV:   2    -0.738316590527E+03    0.85268E-02   -0.97106E-02   936   0.912E-01    0.805E-01
DAV:   3    -0.738299113368E+03    0.17477E-01   -0.16000E-02   960   0.542E-01    0.472E-01
DAV:   4    -0.738290899037E+03    0.82143E-02   -0.36971E-02  1008   0.665E-01    0.157E-01
DAV:   5    -0.738291617526E+03   -0.71849E-03   -0.95076E-03   984   0.279E-01    0.164E-01
DAV:   6    -0.738291391359E+03    0.22617E-03   -0.32010E-03   936   0.154E-01    0.940E-02
DAV:   7    -0.738291417848E+03   -0.26489E-04   -0.86544E-04   912   0.900E-02
   1 F= -.73829142E+03 E0= -.73829142E+03  d E =-.147031E-17  mag=     2.0000

  free  energy   TOTEN  =      -738.29141785 eV
  energy  without entropy=     -738.29141785  energy(sigma->0) =     -738.29141785
```

At this charge every ion could keep its nominal one. It started from PET-MAD's structure, slightly shaken. In 10 steps F fell by 0.18 eV, E0 ended at −738.2914 eV, and the largest force ended at 0.027 eV/Å. The cell's moment is 2.00 μB, against 4.00 without the defect. The relaxation and the second sampling of k took 12 min of wall time on 16 CPU cores.

Its atoms are O 1 to 36, Ti 37 to 43, Ge 44 to 47, Sr 48 to 59 and Ru 60. These are the relaxed atoms nearest to the defect, and any others that moved far, with the moments that VASP found in their spheres.

| Atom | From the defect (Å) | Offset x, y, z (Å) | Moved (Å) | Moment (μB) |
|---|---|---|---|---|
| Ti43 (the defect's) | 0.00 | 0.00 0.00 0.00 | 0.02 | 0.00 |
| O4 | 1.92 | −0.79 1.35 −1.11 | 0.04 | 0.00 |
| O3 | 1.93 | 0.82 1.35 1.11 | 0.02 | 0.00 |
| O32 | 1.93 | −1.58 −0.04 1.10 | 0.04 | 0.00 |
| O6 | 1.94 | −0.76 −1.39 −1.12 | 0.02 | 0.00 |
| O5 | 1.96 | 1.61 −0.03 −1.13 | 0.04 | 0.01 |
| O25 | 1.97 | 0.81 −1.39 1.13 | 0.03 | 0.00 |
| Sr57 | 3.34 | −1.58 2.72 1.12 | 0.01 | 0.00 |
| Sr58 | 3.34 | −3.15 −0.02 −1.11 | 0.01 | 0.00 |
| Sr48 | 3.35 | 1.59 2.73 −1.10 | 0.01 | 0.00 |
| Sr49 | 3.35 | 0.00 −0.03 −3.35 | 0.01 | 0.00 |
| Sr52 | 3.36 | 0.00 −0.03 3.36 | 0.01 | 0.00 |
| Sr55 | 3.37 | 3.17 −0.02 1.13 | 0.01 | 0.00 |
| Sr53 | 3.37 | −1.58 −2.76 1.12 | 0.01 | 0.00 |

These pairs are much closer than any of their kind in the perfect crystal: Ti–Ti at 3.86 Å, Ti–Ti at 3.87 Å, Ti–Ti at 3.87 Å and Ti–Ti at 3.88 Å.

VASP's levels round the last filled one were these, in eV.

```
 spin component 1
 k-point     1 :       0.1470    0.1870    0.2500
  band No.  band energies     occupation
    211       3.0920      1.00000
    212       3.1657      1.00000
    213       3.2561      1.00000
    214       3.4681      1.00000
    215       3.5025      1.00000
    216       3.8816      1.00000
    217       6.5262      0.00000
    218       6.5336      0.00000
    219       6.6150      0.00000
    220       6.9562      0.00000
    221       6.9637      0.00000
    222       6.9944      0.00000
 spin component 2
 k-point     1 :       0.1470    0.1870    0.2500
  band No.  band energies     occupation
    209       3.0001      1.00000
    210       3.0443      1.00000
    211       3.1033      1.00000
    212       3.1997      1.00000
    213       3.2759      1.00000
    214       4.4265      1.00000
    215       5.6707      0.00000
    216       5.6960      0.00000
    217       6.5409      0.00000
    218       6.5777      0.00000
    219       6.6172      0.00000
    220       6.9643      0.00000
```

The mean potential at the atoms differs from the perfect cell's so that +0.082 eV is added to each, and the perfect cell's highest filled level, 4.541 eV, is taken away. The shares are from VASP's projections on the atoms.

| Spin | Band | Level (eV) | Filling | Atoms spanned | Largest shares |
|---|---|---|---|---|---|
| up | 216 | −0.58 | 1.00 | 3.2 | Ru60 54%, O9 7%, O30 7% |
| up | 217 | 2.07 | 0.00 | 6.2 | Ti43 31%, Ti41 16%, Ti42 11% |
| down | 214 | −0.03 | 1.00 | 2.5 | Ru60 62%, O9 6%, O30 6% |
| down | 215 | 1.21 | 0.00 | 2.5 | Ru60 62%, Ti39 5%, Ti40 5% |

E_defect − E_perfect = −738.2914 − (−742.3800) = 4.089 eV.

With the second sampling of k the same atoms gave this.

```
   1 F= -.73805361E+03 E0= -.73805361E+03  d E =-.389432E-12  mag=     2.0000
```

There the difference is −738.0536 − (−742.1869) = 4.133 eV. The error bar is √(0.045² + 0.001²), which is rounded to 0.05 eV.

Against the pure elements, with E_F = 0, E_f = 4.089 − (−12.696) + (−23.410) = −6.63 ± 0.05 eV. It becomes −6.63 − (−10.64) + (−4.45) = −0.43 eV when O-rich and −6.63 − (−6.11) + (0.00) = −0.51 eV when O-poor.

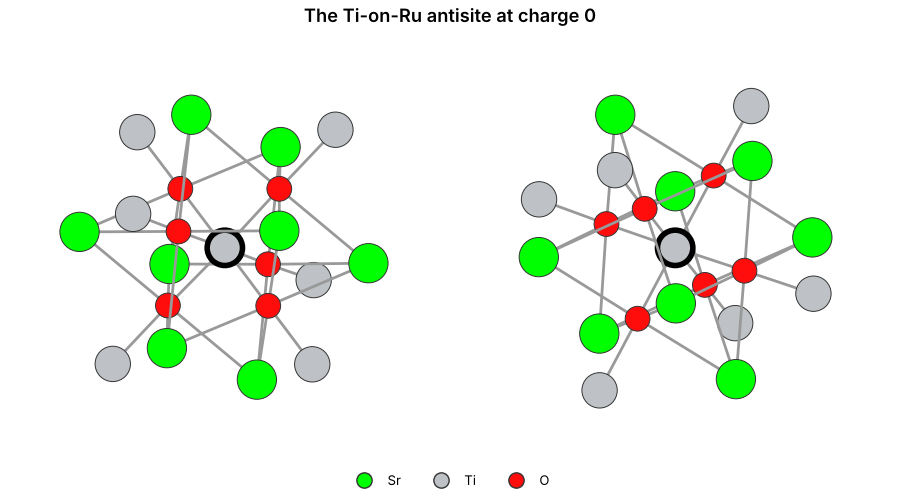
The relaxed atoms within 3.9 Å of the Ti-on-Ru antisite at charge 0, in two views. The defect's own atom has a thick black ring. No atom here has moved over 0.1 Å.

##### Charge −1

VASP printed this energy after each step of the relaxation, in eV, and then these last iterations.

```
   1 F= -.73068522E+03 E0= -.73068174E+03  d E =-.696007E-02  mag=     2.4787
   1 F= -.73218666E+03 E0= -.73218666E+03  d E =-.732187E+03  mag=     1.0000
   2 F= -.73288724E+03 E0= -.73288724E+03  d E =-.732887E+03  mag=     1.0000
   3 F= -.73287617E+03 E0= -.73287617E+03  d E =-.732876E+03  mag=     1.0000
   4 F= -.73303943E+03 E0= -.73303943E+03  d E =-.733039E+03  mag=     1.0000
   5 F= -.73303304E+03 E0= -.73303304E+03  d E =-.733033E+03  mag=     1.0000
   6 F= -.73305268E+03 E0= -.73305268E+03  d E =-.733053E+03  mag=     1.0000
   7 F= -.73305141E+03 E0= -.73305141E+03  d E =-.733051E+03  mag=     1.0000
   8 F= -.73305622E+03 E0= -.73305622E+03  d E =-.733056E+03  mag=     1.0000
   9 F= -.73305386E+03 E0= -.73305386E+03  d E =-.733054E+03  mag=     1.0000
  10 F= -.73305622E+03 E0= -.73305622E+03  d E =-.733056E+03  mag=     1.0000
  11 F= -.73305183E+03 E0= -.73305183E+03  d E =-.733052E+03  mag=     1.0000
  12 F= -.73305635E+03 E0= -.73305635E+03  d E =-.733056E+03  mag=     1.0000
  13 F= -.73299573E+03 E0= -.73299573E+03  d E =-.732996E+03  mag=     1.0000
   1 F= -.73305694E+03 E0= -.73305694E+03  d E =-.160289E-11  mag=     1.0000

       N       E                     dE             d eps       ncg     rms          rms(c)
DAV:   1    -0.733056923788E+03   -0.73306E+03   -0.30671E-04   560   0.499E-02    0.372E-02
DAV:   2    -0.733056932601E+03   -0.88127E-05   -0.98301E-05   512   0.303E-02    0.249E-02
DAV:   3    -0.733056936552E+03   -0.39506E-05   -0.45302E-05   488   0.195E-02
   1 F= -.73305694E+03 E0= -.73305694E+03  d E =-.160289E-11  mag=     1.0000

  free  energy   TOTEN  =      -733.05693655 eV
  energy  without entropy=     -733.05693655  energy(sigma->0) =     -733.05693655
```

It has 1 electron more than the nominal charges would give. It started from the perfect crystal's positions, with the bonds round one or two ions bent to hold the extra charge, slightly shaken. In 15 steps F fell by 2.37 eV, E0 ended at −733.0569 eV, and the largest force ended at 0.126 eV/Å. The cell's moment is 1.00 μB, against 4.00 without the defect. The relaxation and the second sampling of k took 42 min of wall time on 16 CPU cores.

Its atoms are O 1 to 36, Ti 37 to 43, Ge 44 to 47, Sr 48 to 59 and Ru 60. These are the relaxed atoms nearest to the defect, and any others that moved far, with the moments that VASP found in their spheres.

| Atom | From the defect (Å) | Offset x, y, z (Å) | Moved (Å) | Moment (μB) |
|---|---|---|---|---|
| Ti43 (the defect's) | 0.00 | 0.00 0.00 0.00 | 0.02 | 0.00 |
| O6 | 1.92 | −0.75 −1.35 −1.14 | 0.02 | 0.00 |
| O25 | 1.93 | 0.78 −1.36 1.13 | 0.04 | 0.00 |
| O32 | 1.93 | −1.60 −0.02 1.08 | 0.04 | 0.00 |
| O3 | 1.94 | 0.80 1.38 1.11 | 0.02 | 0.00 |
| O4 | 1.95 | −0.78 1.38 −1.12 | 0.04 | 0.00 |
| O5 | 1.96 | 1.61 0.00 −1.11 | 0.05 | 0.00 |
| Sr53 | 3.35 | −1.58 −2.73 1.11 | 0.01 | 0.00 |
| Sr58 | 3.35 | −3.16 0.00 −1.11 | 0.02 | 0.00 |
| Sr52 | 3.35 | −0.01 0.00 3.35 | 0.01 | 0.00 |
| Sr57 | 3.35 | −1.58 2.74 1.12 | 0.02 | 0.00 |
| Sr56 | 3.35 | 1.59 −2.73 −1.12 | 0.01 | 0.00 |
| Sr49 | 3.36 | 0.01 −0.01 −3.36 | 0.02 | 0.00 |
| Sr55 | 3.36 | 3.17 0.00 1.11 | 0.01 | 0.00 |

These pairs are much closer than any of their kind in the perfect crystal: Ti–Ti at 3.88 Å, Ti–Ti at 3.88 Å, Ti–Ti at 3.88 Å and Ti–Ti at 3.88 Å.

VASP's levels round the last filled one were these, in eV.

```
 spin component 1
 k-point     1 :       0.1470    0.1870    0.2500
  band No.  band energies     occupation
    211       3.1089      1.00000
    212       3.2260      1.00000
    213       3.2708      1.00000
    214       3.8685      1.00000
    215       4.4412      1.00000
    216       4.4683      1.00000
    217       6.6335      0.00000
    218       6.6424      0.00000
    219       6.7055      0.00000
    220       7.0274      0.00000
    221       7.0517      0.00000
    222       7.1004      0.00000
 spin component 2
 k-point     1 :       0.1470    0.1870    0.2500
  band No.  band energies     occupation
    210       3.0466      1.00000
    211       3.1154      1.00000
    212       3.2291      1.00000
    213       3.2838      1.00000
    214       4.7674      1.00000
    215       4.7914      1.00000
    216       6.0187      0.00000
    217       6.6362      0.00000
    218       6.6904      0.00000
    219       6.7167      0.00000
    220       7.0295      0.00000
    221       7.0626      0.00000
```

The mean potential at the atoms differs from the perfect cell's so that +0.033 eV is added to each, and the perfect cell's highest filled level, 4.541 eV, is taken away. The shares are from VASP's projections on the atoms.

| Spin | Band | Level (eV) | Filling | Atoms spanned | Largest shares |
|---|---|---|---|---|---|
| up | 216 | −0.04 | 1.00 | 2.4 | Ru60 63%, O13 6%, O28 6% |
| up | 217 | 2.13 | 0.00 | 5.8 | Ti43 33%, Ti42 14%, Ti41 14% |
| down | 214 | 0.26 | 1.00 | 2.3 | Ru60 65%, O20 5%, O29 5% |
| down | 215 | 0.28 | 1.00 | 2.3 | Ru60 65%, O13 5%, O28 5% |
| down | 216 | 1.51 | 0.00 | 3.1 | Ru60 54%, Ti40 8%, Ti39 7% |

VASP's potentials at the atoms were these, in eV.

```
       1 -73.6472       2 -73.6116       3 -73.6300       4 -73.6430       5 -73.6128
       6 -73.5254       7 -73.6128       8 -73.5852       9 -73.8453      10 -73.5968
      11 -73.6170      12 -73.6165      13 -73.9247      14 -73.6525      15 -73.5966
      16 -73.5964      17 -73.6285      18 -73.6327      19 -73.6778      20 -73.9136
      21 -73.6438      22 -73.6767      23 -73.6316      24 -73.6217      25 -73.6269
      26 -73.6215      27 -73.6044      28 -73.9464      29 -73.9238      30 -73.8464
      31 -73.6156      32 -73.6246      33 -73.5180      34 -73.6104      35 -73.5617
      36 -73.6094      37 -57.8849      38 -57.7754      39 -57.8724      40 -57.8887
      41 -57.8845      42 -57.7718      43 -57.7009      44 -35.9416      45 -35.9294
      46 -35.9463      47 -35.9203      48 -39.4210      49 -39.4002      50 -39.3694
      51 -39.3970      52 -39.4164      53 -39.2883      54 -39.4014      55 -39.2983
      56 -39.2898      57 -39.4342      58 -39.2943      59 -39.3736      60 -67.7088
```

The point-charge model gives +0.069 eV for the images. Beyond 4.73 Å the 15 far atoms' potentials differ from the model's by +0.003 V, with a scatter of 0.344 V. So E_corr = 0.069 − (−1)(0.003) = +0.072 eV.

E_defect − E_perfect = −733.0569 − (−742.3800) = 9.323 eV.

With the second sampling of k the same atoms gave this.

```
   1 F= -.73288632E+03 E0= -.73288632E+03  d E =-.225988E-21  mag=     1.0000
```

There the difference is −732.8863 − (−742.1869) = 9.301 eV. The error bar is √(0.022² + 0.344² + 0.005²), which is rounded to 0.35 eV.

Against the pure elements, with E_F = 0, E_f = 9.323 + (0.072) − (−12.696) + (−23.410) + (−1)(4.532) = −5.85 ± 0.35 eV. It becomes −5.85 − (−10.64) + (−4.45) = 0.34 eV when O-rich and −5.85 − (−6.11) + (0.00) = 0.26 eV when O-poor.

##### Its transition levels

Its lowest states cross where E_F = (−6.63 − (−7.09))/1 = 0.46 eV, from +1 to 0 and E_F = (−5.85 − (−6.63))/1 = 0.77 eV, from 0 to −1.

#### The Ge vacancy, on site Ge2

##### Charge −1

VASP printed this energy after each step of the relaxation, in eV, and then these last iterations.

```
   1 F= -.71175334E+03 E0= -.71175334E+03  d E =-.390285E-11  mag=     7.0000
   1 F= -.71590328E+03 E0= -.71589983E+03  d E =-.715903E+03  mag=     5.0014
   2 F= -.71610851E+03 E0= -.71610575E+03  d E =-.716109E+03  mag=     4.9950
   3 F= -.71647308E+03 E0= -.71647279E+03  d E =-.716473E+03  mag=     4.9989
   4 F= -.71651061E+03 E0= -.71651061E+03  d E =-.716511E+03  mag=     4.9998
   5 F= -.71662614E+03 E0= -.71662614E+03  d E =-.716626E+03  mag=     5.0002
   6 F= -.71662718E+03 E0= -.71662718E+03  d E =-.716627E+03  mag=     5.0001
   7 F= -.71664093E+03 E0= -.71664093E+03  d E =-.716641E+03  mag=     4.9993
   8 F= -.71664110E+03 E0= -.71664110E+03  d E =-.716641E+03  mag=     4.9998
   9 F= -.71664344E+03 E0= -.71664344E+03  d E =-.716643E+03  mag=     5.0001
  10 F= -.71664360E+03 E0= -.71664360E+03  d E =-.716644E+03  mag=     5.0002
  11 F= -.71664404E+03 E0= -.71664404E+03  d E =-.716644E+03  mag=     5.0000
   1 F= -.71664434E+03 E0= -.71664434E+03  d E =-.164936E-07  mag=     5.0000

       N       E                     dE             d eps       ncg     rms          rms(c)
...
DAV:   3    -0.716660438663E+03    0.14638E-01   -0.13714E-02  1112   0.465E-01    0.682E-01
DAV:   4    -0.716645202229E+03    0.15236E-01   -0.32555E-02  1032   0.669E-01    0.283E-01
DAV:   5    -0.716644741552E+03    0.46068E-03   -0.14672E-02  1072   0.325E-01    0.225E-01
DAV:   6    -0.716644539018E+03    0.20253E-03   -0.19872E-03  1200   0.120E-01    0.151E-01
DAV:   7    -0.716644330893E+03    0.20812E-03   -0.78128E-04   864   0.815E-02    0.101E-01
DAV:   8    -0.716644337984E+03   -0.70914E-05   -0.30020E-04   584   0.579E-02
   1 F= -.71664434E+03 E0= -.71664434E+03  d E =-.164936E-07  mag=     5.0000

  free  energy   TOTEN  =      -716.64433798 eV
  energy  without entropy=     -716.64433797  energy(sigma->0) =     -716.64433798
```

It started from the perfect crystal's positions, with the bonds round one or two ions bent to hold the extra charge, slightly shaken. In 13 steps F fell by 4.89 eV, E0 ended at −716.6443 eV, and the largest force ended at 0.045 eV/Å. The cell's moment is 5.00 μB, against 4.00 without the defect. The relaxation and the second sampling of k took 16 min of wall time on 16 CPU cores.

Its atoms are O 1 to 36, Ti 37 to 42, Ge 43 to 45, Sr 46 to 57 and Ru 58 to 59. These are the relaxed atoms nearest to the defect, and any others that moved far, with the moments that VASP found in their spheres.

| Atom | From the defect (Å) | Offset x, y, z (Å) | Moved (Å) | Moment (μB) |
|---|---|---|---|---|
| O19 | 2.04 | 0.86 −1.45 1.14 | 0.16 | −0.02 |
| O18 | 2.05 | −0.84 −1.46 −1.17 | 0.15 | 0.01 |
| O15 | 2.07 | 0.81 1.48 1.19 | 0.18 | 0.01 |
| O16 | 2.08 | −0.82 1.47 −1.22 | 0.20 | 0.00 |
| O8 | 2.09 | −1.73 −0.03 1.18 | 0.19 | 0.00 |
| O17 | 2.11 | 1.73 −0.03 −1.21 | 0.21 | −0.03 |
| Sr47 | 3.13 | −1.52 2.54 1.03 | 0.21 | 0.00 |
| Sr50 | 3.15 | 1.50 2.56 −1.06 | 0.18 | 0.00 |
| Sr54 | 3.16 | −0.01 −0.02 3.16 | 0.18 | 0.00 |
| Sr48 | 3.19 | −3.01 −0.01 −1.07 | 0.15 | 0.00 |
| Sr57 | 3.19 | 3.01 0.01 1.06 | 0.15 | 0.00 |
| Sr51 | 3.19 | −0.01 −0.03 −3.19 | 0.15 | 0.00 |
| Sr49 | 3.20 | −1.51 −2.61 1.06 | 0.15 | 0.00 |
| Sr52 | 3.21 | 1.49 −2.62 −1.10 | 0.15 | 0.00 |

VASP's levels round the last filled one were these, in eV.

```
 spin component 1
 k-point     1 :       0.1470    0.1870    0.2500
  band No.  band energies     occupation
    210       2.9974      1.00000
    211       3.0716      1.00000
    212       3.1017      1.00000
    213       3.1305      1.00000
    214       3.1734      1.00000
    215       3.2183      1.00000
    216       3.3649      0.00000
    217       6.7947      0.00000
    218       6.9018      0.00000
    219       7.0209      0.00000
    220       7.0542      0.00000
    221       7.0782      0.00000
 spin component 2
 k-point     1 :       0.1470    0.1870    0.2500
  band No.  band energies     occupation
    205       2.9005      1.00000
    206       2.9328      1.00000
    207       2.9525      1.00000
    208       3.0130      1.00000
    209       3.1201      1.00000
    210       3.1404      1.00000
    211       4.6327      0.00000
    212       4.8738      0.00000
    213       4.9695      0.00000
    214       5.0553      0.00000
    215       5.1361      0.00000
    216       5.2580      0.00000
```

The mean potential at the atoms differs from the perfect cell's so that +0.266 eV is added to each, and the perfect cell's highest filled level, 4.541 eV, is taken away. The shares are from VASP's projections on the atoms.

| Spin | Band | Level (eV) | Filling | Atoms spanned | Largest shares |
|---|---|---|---|---|---|
| up | 215 | −1.06 | 1.00 | 17.5 | Ru58 14%, Ru59 12%, O15 5% |
| up | 216 | −0.91 | 0.00 | 9.9 | Ru59 24%, Ru58 14%, O20 8% |
| down | 210 | −1.14 | 1.00 | 31.1 | O27 6%, O24 6%, O10 4% |
| down | 211 | 0.36 | 0.00 | 3.3 | Ru59 52%, Ru58 14%, O28 5% |
| down | 212 | 0.60 | 0.00 | 3.7 | Ru59 47%, Ru58 20%, O9 4% |
| down | 213 | 0.69 | 0.00 | 2.9 | Ru59 57%, Ru58 8%, O13 6% |
| down | 214 | 0.78 | 0.00 | 3.7 | Ru58 48%, Ru59 18%, O4 5% |
| down | 215 | 0.86 | 0.00 | 2.5 | Ru58 62%, O3 6%, O4 6% |
| down | 216 | 0.98 | 0.00 | 3.7 | Ru58 47%, Ru59 19%, O3 5% |

The orbital that holds the hole, or part of it, spans 9.9 atoms and lies near the valence band's edge, so the hole has gone to the band. From this start the defect doesn't localise that carrier, so this isn't counted as a charge state of its own. The carrier is taken as free, which leaves out any weaker binding.

##### Charge −2

VASP printed this energy after each step of the relaxation, in eV, and then these last iterations.

```
   1 F= -.70814250E+03 E0= -.70814250E+03  d E =-.209987E-14  mag=     6.0035
   1 F= -.71226286E+03 E0= -.71226286E+03  d E =-.712263E+03  mag=     5.9990
   2 F= -.71278986E+03 E0= -.71278986E+03  d E =-.712790E+03  mag=     6.0007
   3 F= -.71326790E+03 E0= -.71326790E+03  d E =-.713268E+03  mag=     6.0000
   4 F= -.71329752E+03 E0= -.71329752E+03  d E =-.713298E+03  mag=     5.9998
   5 F= -.71332774E+03 E0= -.71332774E+03  d E =-.713328E+03  mag=     5.9997
   6 F= -.71333784E+03 E0= -.71333784E+03  d E =-.713338E+03  mag=     6.0003
   7 F= -.71334258E+03 E0= -.71334258E+03  d E =-.713343E+03  mag=     5.9996
   8 F= -.71334459E+03 E0= -.71334459E+03  d E =-.713345E+03  mag=     6.0001
   9 F= -.71334667E+03 E0= -.71334667E+03  d E =-.713347E+03  mag=     6.0006
  10 F= -.71334884E+03 E0= -.71334884E+03  d E =-.713349E+03  mag=     5.9996
  11 F= -.71335746E+03 E0= -.71335746E+03  d E =-.713357E+03  mag=     6.0000
  12 F= -.71334833E+03 E0= -.71334833E+03  d E =-.713348E+03  mag=     5.9998
  13 F= -.71338411E+03 E0= -.71338411E+03  d E =-.713384E+03  mag=     6.0002
  14 F= -.71340692E+03 E0= -.71340692E+03  d E =-.713407E+03  mag=     6.0000
  15 F= -.71335819E+03 E0= -.71335819E+03  d E =-.713358E+03  mag=     6.0002
  16 F= -.71343833E+03 E0= -.71343833E+03  d E =-.713438E+03  mag=     6.0001
  17 F= -.71343625E+03 E0= -.71343625E+03  d E =-.713436E+03  mag=     6.0001
  18 F= -.71344970E+03 E0= -.71344970E+03  d E =-.713450E+03  mag=     6.0002
  19 F= -.71344920E+03 E0= -.71344920E+03  d E =-.713449E+03  mag=     6.0000
  20 F= -.71345186E+03 E0= -.71345186E+03  d E =-.713452E+03  mag=     6.0000
   1 F= -.71345149E+03 E0= -.71345149E+03  d E =-.346530E-32  mag=     6.0000

       N       E                     dE             d eps       ncg     rms          rms(c)
...
DAV:   3    -0.713481967413E+03    0.70598E-01   -0.72174E-02  1056   0.115E+00    0.995E-01
DAV:   4    -0.713451126043E+03    0.30841E-01   -0.13263E-01  1072   0.123E+00    0.380E-01
DAV:   5    -0.713451640905E+03   -0.51486E-03   -0.31091E-02  1064   0.538E-01    0.287E-01
DAV:   6    -0.713451477972E+03    0.16293E-03   -0.86354E-03  1128   0.242E-01    0.197E-01
DAV:   7    -0.713451497430E+03   -0.19458E-04   -0.16431E-03  1012   0.131E-01    0.160E-01
DAV:   8    -0.713451486423E+03    0.11008E-04   -0.10308E-03   856   0.112E-01
   1 F= -.71345149E+03 E0= -.71345149E+03  d E =-.346530E-32  mag=     6.0000

  free  energy   TOTEN  =      -713.45148642 eV
  energy  without entropy=     -713.45148642  energy(sigma->0) =     -713.45148642
```

It has 2 holes more than the nominal charges would give. It started from the perfect crystal's positions, with the bonds round one or two ions bent to hold the extra charge, slightly shaken. In 22 steps F fell by 5.31 eV, E0 ended at −713.4515 eV, and the largest force ended at 0.081 eV/Å. The cell's moment is 6.00 μB, against 4.00 without the defect. The relaxation and the second sampling of k took 22 min of wall time on 16 CPU cores.

Its atoms are O 1 to 36, Ti 37 to 42, Ge 43 to 45, Sr 46 to 57 and Ru 58 to 59. These are the relaxed atoms nearest to the defect, and any others that moved far, with the moments that VASP found in their spheres.

| Atom | From the defect (Å) | Offset x, y, z (Å) | Moved (Å) | Moment (μB) |
|---|---|---|---|---|
| O19 | 2.03 | 0.78 −1.46 1.19 | 0.15 | 0.01 |
| O18 | 2.06 | −0.76 −1.44 −1.25 | 0.18 | 0.01 |
| O15 | 2.07 | 0.74 1.47 1.26 | 0.22 | 0.02 |
| O16 | 2.08 | −0.78 1.48 −1.24 | 0.21 | 0.02 |
| O8 | 2.12 | −1.82 −0.07 1.09 | 0.27 | 0.01 |
| O17 | 2.12 | 1.80 −0.01 −1.11 | 0.24 | 0.02 |
| Sr50 | 3.15 | 1.50 2.56 −1.06 | 0.18 | 0.00 |
| Sr47 | 3.16 | −1.51 2.57 1.04 | 0.18 | 0.00 |
| Sr54 | 3.17 | −0.02 −0.02 3.17 | 0.17 | 0.00 |
| Sr57 | 3.19 | 3.01 0.00 1.06 | 0.16 | 0.00 |
| Sr51 | 3.20 | 0.01 −0.02 −3.20 | 0.15 | 0.00 |
| Sr48 | 3.20 | −3.02 −0.01 −1.08 | 0.14 | 0.00 |
| Sr52 | 3.21 | 1.49 −2.61 −1.10 | 0.16 | 0.00 |
| Sr49 | 3.21 | −1.49 −2.62 1.09 | 0.15 | 0.00 |
| Ru59 | 5.44 | 0.00 5.44 −0.01 | 0.00 | 2.08 |

VASP's levels round the last filled one were these, in eV.

```
 spin component 1
 k-point     1 :       0.1470    0.1870    0.2500
  band No.  band energies     occupation
    211       3.0006      1.00000
    212       3.0579      1.00000
    213       3.0665      1.00000
    214       3.1258      1.00000
    215       3.1789      1.00000
    216       3.1890      1.00000
    217       6.6949      0.00000
    218       6.8005      0.00000
    219       6.8701      0.00000
    220       7.0192      0.00000
    221       7.0425      0.00000
    222       7.0573      0.00000
 spin component 2
 k-point     1 :       0.1470    0.1870    0.2500
  band No.  band energies     occupation
    205       2.8833      1.00000
    206       2.8967      1.00000
    207       2.9127      1.00000
    208       2.9813      1.00000
    209       3.0760      1.00000
    210       3.0855      1.00000
    211       5.0433      0.00000
    212       5.0643      0.00000
    213       5.1740      0.00000
    214       5.2516      0.00000
    215       5.3821      0.00000
    216       5.4012      0.00000
```

The mean potential at the atoms differs from the perfect cell's so that +0.226 eV is added to each, and the perfect cell's highest filled level, 4.541 eV, is taken away. The shares are from VASP's projections on the atoms.

| Spin | Band | Level (eV) | Filling | Atoms spanned | Largest shares |
|---|---|---|---|---|---|
| up | 216 | −1.13 | 1.00 | 15.1 | Ru59 17%, Ru58 13%, O20 6% |
| up | 217 | 2.38 | 0.00 | 7.1 | Ru59 32%, Ti42 11%, Ti38 9% |
| down | 210 | −1.23 | 1.00 | 30.6 | O10 7%, O31 5%, O7 5% |
| down | 211 | 0.73 | 0.00 | 4.3 | Ru59 37%, Ru58 30%, O29 3% |
| down | 212 | 0.75 | 0.00 | 4.2 | Ru59 38%, Ru58 30%, O20 3% |
| down | 213 | 0.86 | 0.00 | 2.7 | Ru59 60%, Ru58 6%, O13 5% |
| down | 214 | 0.94 | 0.00 | 2.6 | Ru58 61%, Ru59 6%, O4 5% |
| down | 215 | 1.07 | 0.00 | 4.3 | Ru58 37%, Ru59 29%, O3 3% |
| down | 216 | 1.09 | 0.00 | 4.3 | Ru58 37%, Ru59 30%, O4 3% |

An extra carrier sits on Ru59, 5.4 Å away, so this state is a polaron at a distance from the defect, and a nearer ion might bind it more strongly.

VASP's potentials at the atoms were these, in eV.

```
       1 -73.7224       2 -73.8645       3 -74.2247       4 -74.2598       5 -74.2129
       6 -74.3128       7 -73.7621       8 -73.1926       9 -74.3138      10 -73.7539
      11 -73.8526      12 -73.5984      13 -74.3248      14 -73.9203      15 -73.1961
      16 -73.2036      17 -73.1917      18 -73.3100      19 -73.3094      20 -74.2721
      21 -73.7699      22 -73.7802      23 -73.9180      24 -73.7543      25 -74.3374
      26 -73.5624      27 -73.7346      28 -74.3336      29 -74.2725      30 -74.2950
      31 -73.5986      32 -74.2244      33 -73.8746      34 -73.8993      35 -73.5638
      36 -73.6960      37 -57.6459      38 -57.7302      39 -57.7072      40 -57.6469
      41 -57.7267      42 -57.6985      43 -36.0325      44 -36.1519      45 -36.0160
      46 -39.4749      47 -39.5075      48 -39.4432      49 -39.4385      50 -39.5090
      51 -39.4800      52 -39.4342      53 -39.4469      54 -39.4895      55 -39.4725
      56 -39.4375      57 -39.4494      58 -70.4415      59 -70.4897
```

The point-charge model gives +0.277 eV for the images. Beyond 4.73 Å the 15 far atoms' potentials differ from the model's by +0.336 V, with a scatter of 0.469 V. So E_corr = 0.277 − (−2)(0.336) = +0.949 eV.

E_defect − E_perfect = −713.4515 − (−742.3800) = 28.929 eV.

With the second sampling of k the same atoms gave this.

```
   1 F= -.71326386E+03 E0= -.71326386E+03  d E =-.806156E-14  mag=     6.0001
```

There the difference is −713.2639 − (−742.1869) = 28.923 eV. The error bar is √(0.005² + 0.937² + 0.002²), which is rounded to 0.94 eV.

Against the pure elements, with E_F = 0, E_f = 28.929 + (0.949) + (−13.785) + (−2)(4.532) = 7.03 ± 0.94 eV. It becomes 7.03 + (−5.76) = 1.27 eV when O-rich and 7.03 + (−1.23) = 5.80 eV when O-poor.

##### Charge −3

VASP printed this energy after each step of the relaxation, in eV, and then these last iterations.

```
   1 F= -.70397659E+03 E0= -.70397659E+03  d E =-.446798E-11  mag=     5.0043
   1 F= -.70760103E+03 E0= -.70760103E+03  d E =-.707601E+03  mag=     4.9994
   2 F= -.70811767E+03 E0= -.70811767E+03  d E =-.708118E+03  mag=     4.9998
   3 F= -.70846259E+03 E0= -.70846259E+03  d E =-.708463E+03  mag=     5.0004
   4 F= -.70848632E+03 E0= -.70848632E+03  d E =-.708486E+03  mag=     5.0003
   5 F= -.70850943E+03 E0= -.70850943E+03  d E =-.708509E+03  mag=     5.0003
   6 F= -.70851775E+03 E0= -.70851775E+03  d E =-.708518E+03  mag=     4.9998
   7 F= -.70852227E+03 E0= -.70852227E+03  d E =-.708522E+03  mag=     5.0002
   8 F= -.70852506E+03 E0= -.70852506E+03  d E =-.708525E+03  mag=     4.9998
   9 F= -.70852932E+03 E0= -.70852932E+03  d E =-.708529E+03  mag=     4.9999
  10 F= -.70855164E+03 E0= -.70855164E+03  d E =-.708552E+03  mag=     5.0003
  11 F= -.70851119E+03 E0= -.70851119E+03  d E =-.708511E+03  mag=     4.9998
  12 F= -.70859191E+03 E0= -.70859191E+03  d E =-.708592E+03  mag=     5.0003
  13 F= -.70860066E+03 E0= -.70860066E+03  d E =-.708601E+03  mag=     5.0002
  14 F= -.70865858E+03 E0= -.70865858E+03  d E =-.708659E+03  mag=     5.0003
  15 F= -.70867327E+03 E0= -.70867327E+03  d E =-.708673E+03  mag=     4.9998
  16 F= -.70867476E+03 E0= -.70867476E+03  d E =-.708675E+03  mag=     4.9998
  17 F= -.70868625E+03 E0= -.70868625E+03  d E =-.708686E+03  mag=     4.9999
  18 F= -.70868386E+03 E0= -.70868386E+03  d E =-.708684E+03  mag=     5.0001
  19 F= -.70868685E+03 E0= -.70868685E+03  d E =-.708687E+03  mag=     5.0001
   1 F= -.70868698E+03 E0= -.70868698E+03  d E =-.257863E-13  mag=     5.0000

       N       E                     dE             d eps       ncg     rms          rms(c)
...
DAV:   2    -0.708753034458E+03    0.18349E-01   -0.24977E-01   940   0.140E+00    0.137E+00
DAV:   3    -0.708708603545E+03    0.44431E-01   -0.34922E-02   976   0.771E-01    0.815E-01
DAV:   4    -0.708685328721E+03    0.23275E-01   -0.88131E-02  1016   0.101E+00    0.262E-01
DAV:   5    -0.708687085296E+03   -0.17566E-02   -0.23365E-02   976   0.440E-01    0.243E-01
DAV:   6    -0.708687007644E+03    0.77652E-04   -0.52462E-03  1176   0.188E-01    0.169E-01
DAV:   7    -0.708686979282E+03    0.28362E-04   -0.10775E-03   984   0.104E-01
   1 F= -.70868698E+03 E0= -.70868698E+03  d E =-.257863E-13  mag=     5.0000

  free  energy   TOTEN  =      -708.68697928 eV
  energy  without entropy=     -708.68697928  energy(sigma->0) =     -708.68697928
```

It has 1 hole more than the nominal charges would give. It started from the perfect crystal's positions, with the bonds round one or two ions bent to hold the extra charge, slightly shaken. In 21 steps F fell by 4.71 eV, E0 ended at −708.6870 eV, and the largest force ended at 0.044 eV/Å. The cell's moment is 5.00 μB, against 4.00 without the defect. The relaxation and the second sampling of k took 24 min of wall time on 16 CPU cores.

Its atoms are O 1 to 36, Ti 37 to 42, Ge 43 to 45, Sr 46 to 57 and Ru 58 to 59. These are the relaxed atoms nearest to the defect, and any others that moved far, with the moments that VASP found in their spheres.

| Atom | From the defect (Å) | Offset x, y, z (Å) | Moved (Å) | Moment (μB) |
|---|---|---|---|---|
| O19 | 2.04 | 0.79 −1.45 1.18 | 0.15 | 0.00 |
| O16 | 2.06 | −0.82 1.47 −1.19 | 0.18 | 0.01 |
| O18 | 2.07 | −0.74 −1.45 −1.28 | 0.20 | 0.01 |
| O15 | 2.07 | 0.74 1.46 1.27 | 0.22 | 0.02 |
| O17 | 2.11 | 1.81 0.00 −1.09 | 0.25 | 0.01 |
| O8 | 2.12 | −1.81 −0.10 1.10 | 0.27 | 0.01 |
| Sr50 | 3.14 | 1.49 2.55 −1.06 | 0.19 | 0.00 |
| Sr47 | 3.17 | −1.52 2.58 1.05 | 0.17 | 0.00 |
| Sr54 | 3.17 | −0.01 −0.02 3.17 | 0.16 | 0.00 |
| Sr57 | 3.19 | 3.00 0.01 1.06 | 0.15 | 0.00 |
| Sr51 | 3.20 | 0.02 0.00 −3.20 | 0.16 | 0.00 |
| Sr48 | 3.20 | −3.01 −0.01 −1.07 | 0.15 | 0.00 |
| Sr49 | 3.20 | −1.49 −2.63 1.08 | 0.15 | 0.00 |
| Sr52 | 3.21 | 1.49 −2.62 −1.10 | 0.16 | 0.00 |
| Ru59 | 5.45 | 0.00 5.45 −0.01 | 0.00 | 2.05 |

VASP's levels round the last filled one were these, in eV.

```
 spin component 1
 k-point     1 :       0.1470    0.1870    0.2500
  band No.  band energies     occupation
    211       3.0437      1.00000
    212       3.1261      1.00000
    213       3.1587      1.00000
    214       3.4255      1.00000
    215       3.4428      1.00000
    216       3.8562      1.00000
    217       6.7790      0.00000
    218       6.8891      0.00000
    219       7.0185      0.00000
    220       7.0306      0.00000
    221       7.0816      0.00000
    222       7.1270      0.00000
 spin component 2
 k-point     1 :       0.1470    0.1870    0.2500
  band No.  band energies     occupation
    206       2.9086      1.00000
    207       2.9339      1.00000
    208       2.9720      1.00000
    209       3.0662      1.00000
    210       3.0962      1.00000
    211       4.4164      1.00000
    212       5.1552      0.00000
    213       5.2106      0.00000
    214       5.2188      0.00000
    215       5.7012      0.00000
    216       5.7527      0.00000
    217       7.0355      0.00000
```

The mean potential at the atoms differs from the perfect cell's so that +0.181 eV is added to each, and the perfect cell's highest filled level, 4.541 eV, is taken away. The shares are from VASP's projections on the atoms.

| Spin | Band | Level (eV) | Filling | Atoms spanned | Largest shares |
|---|---|---|---|---|---|
| up | 216 | −0.50 | 1.00 | 3.4 | Ru58 51%, O4 9%, O25 7% |
| up | 217 | 2.42 | 0.00 | 6.1 | Ru59 34%, Ti42 14%, Ti38 12% |
| down | 211 | 0.06 | 1.00 | 2.7 | Ru58 60%, O4 6%, O25 6% |
| down | 212 | 0.80 | 0.00 | 2.5 | Ru59 62%, Ru58 6%, O29 5% |
| down | 213 | 0.85 | 0.00 | 2.3 | Ru59 66%, O13 6%, O30 5% |
| down | 214 | 0.86 | 0.00 | 2.5 | Ru59 62%, O20 6%, O13 5% |

The extra carrier sits on Ru59, 5.4 Å away, so this state is a polaron at a distance from the defect, and a nearer ion might bind it more strongly.

VASP's potentials at the atoms were these, in eV.

```
       1 -73.7616       2 -73.8820       3 -74.1529       4 -73.9023       5 -74.0235
       6 -74.2719       7 -73.8071       8 -73.2253       9 -74.3183      10 -73.7911
      11 -73.8133      12 -73.5854      13 -74.3356      14 -73.7695      15 -73.1839
      16 -73.1499      17 -73.1256      18 -73.3068      19 -73.1212      20 -74.2992
      21 -73.7708      22 -73.8182      23 -73.7717      24 -73.7434      25 -74.0805
      26 -73.5442      27 -73.7347      28 -74.2749      29 -74.2487      30 -74.2947
      31 -73.5748      32 -73.9188      33 -73.8796      34 -73.8747      35 -73.5899
      36 -73.7096      37 -57.6736      38 -57.7469      39 -57.6431      40 -57.6048
      41 -57.6320      42 -57.6489      43 -36.0589      44 -36.1614      45 -36.0596
      46 -39.5396      47 -39.5900      48 -39.4895      49 -39.4788      50 -39.5945
      51 -39.5517      52 -39.4691      53 -39.4884      54 -39.5396      55 -39.5262
      56 -39.4759      57 -39.4641      58 -69.1122      59 -70.4140
```

The point-charge model gives +0.624 eV for the images. Beyond 4.73 Å the 15 far atoms' potentials differ from the model's by +0.204 V, with a scatter of 0.347 V. So E_corr = 0.624 − (−3)(0.204) = +1.236 eV.

E_defect − E_perfect = −708.6870 − (−742.3800) = 33.693 eV.

With the second sampling of k the same atoms gave this.

```
   1 F= -.70851742E+03 E0= -.70851742E+03  d E =-.250369E-14  mag=     5.0001
```

There the difference is −708.5174 − (−742.1869) = 33.670 eV. The error bar is √(0.024² + 1.041² + 0.001²), which is rounded to 1.04 eV.

Against the pure elements, with E_F = 0, E_f = 33.693 + (1.236) + (−13.785) + (−3)(4.532) = 7.55 ± 1.04 eV. It becomes 7.55 + (−5.76) = 1.79 eV when O-rich and 7.55 + (−1.23) = 6.32 eV when O-poor.

##### Charge −4

VASP printed this energy after each step of the relaxation, in eV, and then these last iterations.

```
   1 F= -.69975225E+03 E0= -.69975225E+03  d E =-.289680E-49  mag=     4.0053
   1 F= -.70273011E+03 E0= -.70273011E+03  d E =-.702730E+03  mag=     4.0000
   2 F= -.70347453E+03 E0= -.70347453E+03  d E =-.703475E+03  mag=     4.0000
   3 F= -.70365432E+03 E0= -.70365432E+03  d E =-.703654E+03  mag=     4.0001
   4 F= -.70370442E+03 E0= -.70370442E+03  d E =-.703704E+03  mag=     4.0003
   5 F= -.70371182E+03 E0= -.70371182E+03  d E =-.703712E+03  mag=     4.0001
   6 F= -.70372507E+03 E0= -.70372507E+03  d E =-.703725E+03  mag=     3.9999
   7 F= -.70372787E+03 E0= -.70372787E+03  d E =-.703728E+03  mag=     3.9998
   8 F= -.70373768E+03 E0= -.70373768E+03  d E =-.703738E+03  mag=     4.0000
   9 F= -.70386135E+03 E0= -.70386135E+03  d E =-.703861E+03  mag=     3.9999
  10 F= -.70300171E+03 E0= -.70300171E+03  d E =-.703002E+03  mag=     4.0000
  11 F= -.70388561E+03 E0= -.70388561E+03  d E =-.703886E+03  mag=     3.9999
  12 F= -.70392640E+03 E0= -.70392640E+03  d E =-.703926E+03  mag=     4.0000
  13 F= -.70393714E+03 E0= -.70393714E+03  d E =-.703937E+03  mag=     4.0001
  14 F= -.70394918E+03 E0= -.70394918E+03  d E =-.703949E+03  mag=     3.9999
  15 F= -.70395752E+03 E0= -.70395752E+03  d E =-.703958E+03  mag=     4.0001
  16 F= -.70395929E+03 E0= -.70395929E+03  d E =-.703959E+03  mag=     4.0000
  17 F= -.70396213E+03 E0= -.70396213E+03  d E =-.703962E+03  mag=     4.0001
  18 F= -.70396178E+03 E0= -.70396178E+03  d E =-.703962E+03  mag=     4.0000
   1 F= -.70396274E+03 E0= -.70396274E+03  d E =-.259233E-12  mag=     4.0000

       N       E                     dE             d eps       ncg     rms          rms(c)
...
DAV:   2    -0.704000826394E+03    0.14756E-01   -0.15326E-01   936   0.115E+00    0.113E+00
DAV:   3    -0.703973726049E+03    0.27100E-01   -0.29674E-02  1016   0.706E-01    0.641E-01
DAV:   4    -0.703962321930E+03    0.11404E-01   -0.57811E-02  1112   0.805E-01    0.244E-01
DAV:   5    -0.703962978998E+03   -0.65707E-03   -0.11586E-02  1016   0.324E-01    0.218E-01
DAV:   6    -0.703962727484E+03    0.25151E-03   -0.47073E-03  1072   0.185E-01    0.122E-01
DAV:   7    -0.703962742368E+03   -0.14883E-04   -0.94096E-04   896   0.102E-01
   1 F= -.70396274E+03 E0= -.70396274E+03  d E =-.259233E-12  mag=     4.0000

  free  energy   TOTEN  =      -703.96274237 eV
  energy  without entropy=     -703.96274237  energy(sigma->0) =     -703.96274237
```

At this charge every ion could keep its nominal one. It started from the perfect crystal's positions, slightly shaken. In 20 steps F fell by 4.21 eV, E0 ended at −703.9627 eV, and the largest force ended at 0.041 eV/Å. The cell's moment is 4.00 μB, against 4.00 without the defect. The relaxation and the second sampling of k took 21 min of wall time on 16 CPU cores.

Its atoms are O 1 to 36, Ti 37 to 42, Ge 43 to 45, Sr 46 to 57 and Ru 58 to 59. These are the relaxed atoms nearest to the defect, and any others that moved far, with the moments that VASP found in their spheres.

| Atom | From the defect (Å) | Offset x, y, z (Å) | Moved (Å) | Moment (μB) |
|---|---|---|---|---|
| O19 | 2.03 | 0.76 −1.47 1.19 | 0.15 | 0.00 |
| O16 | 2.05 | −0.81 1.47 −1.18 | 0.17 | 0.01 |
| O18 | 2.07 | −0.70 −1.43 −1.32 | 0.24 | 0.00 |
| O15 | 2.07 | 0.75 1.44 1.29 | 0.23 | 0.01 |
| O17 | 2.11 | 1.82 0.01 −1.07 | 0.26 | 0.01 |
| O8 | 2.11 | −1.81 −0.09 1.09 | 0.26 | 0.01 |
| Sr50 | 3.15 | 1.48 2.56 −1.07 | 0.18 | 0.00 |
| Sr47 | 3.17 | −1.52 2.58 1.04 | 0.17 | 0.00 |
| Sr54 | 3.18 | −0.02 −0.03 3.18 | 0.16 | 0.00 |
| Sr48 | 3.19 | −3.01 −0.02 −1.07 | 0.16 | 0.00 |
| Sr49 | 3.20 | −1.49 −2.62 1.07 | 0.16 | 0.00 |
| Sr57 | 3.20 | 3.01 0.00 1.07 | 0.14 | 0.00 |
| Sr51 | 3.21 | 0.02 0.00 −3.21 | 0.14 | 0.00 |
| Sr52 | 3.22 | 1.50 −2.63 −1.09 | 0.14 | 0.00 |

VASP's levels round the last filled one were these, in eV.

```
 spin component 1
 k-point     1 :       0.1470    0.1870    0.2500
  band No.  band energies     occupation
    211       3.3338      1.00000
    212       3.4013      1.00000
    213       3.4244      1.00000
    214       3.4635      1.00000
    215       3.8494      1.00000
    216       3.9046      1.00000
    217       6.9423      0.00000
    218       7.0555      0.00000
    219       7.0661      0.00000
    220       7.0946      0.00000
    221       7.1152      0.00000
    222       7.1553      0.00000
 spin component 2
 k-point     1 :       0.1470    0.1870    0.2500
  band No.  band energies     occupation
    207       2.9382      1.00000
    208       2.9837      1.00000
    209       3.0510      1.00000
    210       3.0844      1.00000
    211       4.3280      1.00000
    212       4.3993      1.00000
    213       5.6321      0.00000
    214       5.6596      0.00000
    215       5.7484      0.00000
    216       5.7623      0.00000
    217       7.0750      0.00000
    218       7.1147      0.00000
```

The mean potential at the atoms differs from the perfect cell's so that +0.136 eV is added to each, and the perfect cell's highest filled level, 4.541 eV, is taken away. The shares are from VASP's projections on the atoms.

| Spin | Band | Level (eV) | Filling | Atoms spanned | Largest shares |
|---|---|---|---|---|---|
| up | 216 | −0.50 | 1.00 | 4 | Ru58 47%, O4 9%, O25 7% |
| up | 217 | 2.54 | 0.00 | 7 | Ti42 26%, Ru59 19%, Ti40 15% |
| down | 212 | −0.01 | 1.00 | 2.8 | Ru58 58%, O4 7%, O25 6% |
| down | 213 | 1.23 | 0.00 | 3 | Ru59 56%, Ru58 10%, O13 5% |

VASP's potentials at the atoms were these, in eV.

```
       1 -73.7770       2 -73.7359       3 -74.1332       4 -73.8754       5 -74.0280
       6 -74.1810       7 -73.8219       8 -73.1914       9 -74.0770      10 -73.8007
      11 -73.6761      12 -73.6020      13 -74.2761      14 -73.7913      15 -73.2010
      16 -73.1367      17 -73.1591      18 -73.2324      19 -73.1194      20 -74.0144
      21 -73.7664      22 -73.8262      23 -73.7496      24 -73.7664      25 -74.1037
      26 -73.5613      27 -73.7494      28 -74.2712      29 -73.9696      30 -74.0258
      31 -73.5745      32 -73.9354      33 -73.7275      34 -73.8964      35 -73.5629
      36 -73.6597      37 -57.5993      38 -57.6810      39 -57.6633      40 -57.5510
      41 -57.6453      42 -57.5968      43 -36.0697      44 -36.2016      45 -36.0720
      46 -39.5648      47 -39.6395      48 -39.5547      49 -39.5384      50 -39.6813
      51 -39.5452      52 -39.5178      53 -39.5202      54 -39.5686      55 -39.5667
      56 -39.4959      57 -39.5317      58 -69.0401      59 -69.1095
```

The point-charge model gives +1.110 eV for the images. Beyond 4.73 Å the 15 far atoms' potentials differ from the model's by +0.095 V, with a scatter of 0.121 V. So E_corr = 1.110 − (−4)(0.095) = +1.489 eV.

E_defect − E_perfect = −703.9627 − (−742.3800) = 38.417 eV.

With the second sampling of k the same atoms gave this.

```
   1 F= -.70379979E+03 E0= -.70379979E+03  d E =-.918761E-12  mag=     4.0000
```

There the difference is −703.7998 − (−742.1869) = 38.387 eV. The error bar is √(0.030² + 0.484² + 0.001²), which is rounded to 0.49 eV.

Against the pure elements, with E_F = 0, E_f = 38.417 + (1.489) + (−13.785) + (−4)(4.532) = 7.99 ± 0.49 eV. It becomes 7.99 + (−5.76) = 2.23 eV when O-rich and 7.99 + (−1.23) = 6.77 eV when O-poor.

##### Its transition levels

Its lowest states cross where E_F = (7.99 − (7.03))/2 = 0.48 eV, from −2 to −4.

#### The Ge interstitial, from void 5

##### Charge +4

VASP printed this energy after each step of the relaxation, in eV, and then these last iterations.

```
   1 F= -.76937016E+03 E0= -.76937016E+03  d E =-.777700E-38  mag=     4.0004
   1 F= -.77025947E+03 E0= -.77025947E+03  d E =-.770259E+03  mag=     3.9994
   2 F= -.77104519E+03 E0= -.77104519E+03  d E =-.771045E+03  mag=     3.9997
   3 F= -.77105745E+03 E0= -.77105745E+03  d E =-.771057E+03  mag=     4.0003
   4 F= -.77107857E+03 E0= -.77107857E+03  d E =-.771079E+03  mag=     4.0004
   5 F= -.77118209E+03 E0= -.77118209E+03  d E =-.771182E+03  mag=     4.0001
   6 F= -.77127931E+03 E0= -.77127931E+03  d E =-.771279E+03  mag=     4.0002
   7 F= -.77127492E+03 E0= -.77127492E+03  d E =-.771275E+03  mag=     3.9996
   8 F= -.77131670E+03 E0= -.77131670E+03  d E =-.771317E+03  mag=     3.9997
   9 F= -.77131433E+03 E0= -.77131433E+03  d E =-.771314E+03  mag=     4.0004
  10 F= -.77132091E+03 E0= -.77132091E+03  d E =-.771321E+03  mag=     4.0004
  11 F= -.77132019E+03 E0= -.77132019E+03  d E =-.771320E+03  mag=     4.0003
  12 F= -.77132152E+03 E0= -.77132152E+03  d E =-.771322E+03  mag=     3.9999
   1 F= -.77132114E+03 E0= -.77132114E+03  d E =-.732339E-19  mag=     4.0000

       N       E                     dE             d eps       ncg     rms          rms(c)
...
DAV:   2    -0.771372727841E+03    0.20800E-01   -0.20890E-01   928   0.132E+00    0.129E+00
DAV:   3    -0.771341664827E+03    0.31063E-01   -0.28765E-02  1048   0.663E-01    0.830E-01
DAV:   4    -0.771321133156E+03    0.20532E-01   -0.61734E-02  1024   0.843E-01    0.333E-01
DAV:   5    -0.771321387663E+03   -0.25451E-03   -0.17336E-02  1088   0.366E-01    0.233E-01
DAV:   6    -0.771321112460E+03    0.27520E-03   -0.39719E-03  1176   0.155E-01    0.142E-01
DAV:   7    -0.771321138147E+03   -0.25687E-04   -0.48681E-04   728   0.687E-02
   1 F= -.77132114E+03 E0= -.77132114E+03  d E =-.732339E-19  mag=     4.0000

  free  energy   TOTEN  =      -771.32113815 eV
  energy  without entropy=     -771.32113815  energy(sigma->0) =     -771.32113815
```

At this charge every ion could keep its nominal one. It started from PET-MAD's structure, slightly shaken. In 14 steps F fell by 1.95 eV, E0 ended at −771.3211 eV, and the largest force ended at 0.059 eV/Å. The cell's moment is 4.00 μB, against 4.00 without the defect. The relaxation and the second sampling of k took 15 min of wall time on 16 CPU cores.

Its atoms are O 1 to 36, Ti 37 to 42, Ge 43 to 47, Sr 48 to 59 and Ru 60 to 61. These are the relaxed atoms nearest to the defect, and any others that moved far, with the moments that VASP found in their spheres.

| Atom | From the defect (Å) | Offset x, y, z (Å) | Moved (Å) | Moment (μB) |
|---|---|---|---|---|
| Ge47 (the defect's) | 0.00 | 0.00 0.00 0.00 |  | −0.34 |
| O31 | 1.85 | −1.65 −0.29 0.79 | 0.15 | −0.06 |
| O11 | 1.86 | −0.90 0.98 −1.30 | 0.17 | −0.06 |
| O32 | 1.88 | 0.62 −1.58 0.80 | 0.17 | −0.05 |
| O4 | 1.88 | 1.32 −0.33 −1.30 | 0.24 | −0.05 |
| Sr57 | 2.52 | 1.15 1.73 1.44 | 0.88 | −0.10 |
| Sr58 | 2.69 | −0.99 −1.93 −1.59 | 0.48 | 0.00 |
| Ge43 | 2.76 | −2.50 1.17 −0.19 | 0.10 | 0.00 |
| Ru60 | 2.86 | 2.36 −1.61 −0.17 | 0.03 | 1.52 |
| Ti40 | 2.91 | 0.77 1.20 −2.54 | 0.15 | −0.01 |
| Ti42 | 2.91 | −0.91 −1.74 2.15 | 0.16 | −0.01 |
| O27 | 3.02 | −1.56 2.42 0.93 | 0.09 | 0.01 |
| O30 | 3.10 | 0.00 −0.18 3.10 | 0.13 | 0.12 |
| O36 | 3.12 | 1.54 2.43 −1.20 | 0.11 | 0.01 |
| Ru61 | 4.55 | 0.78 1.11 4.34 | 0.06 | 2.02 |

These pairs are much closer than any of their kind in the perfect crystal: Sr–Ge at 2.52 Å, Sr–Ge at 2.69 Å, Ge–Ge at 2.76 Å and Ru–Ge at 2.86 Å.

VASP's levels round the last filled one were these, in eV.

```
 spin component 1
 k-point     1 :       0.1470    0.1870    0.2500
  band No.  band energies     occupation
    211       3.3906      1.00000
    212       3.4554      1.00000
    213       3.5440      1.00000
    214       3.7189      1.00000
    215       3.7633      1.00000
    216       3.8467      1.00000
    217       6.1845      0.00000
    218       6.8815      0.00000
    219       6.9958      0.00000
    220       7.0720      0.00000
    221       7.1191      0.00000
    222       7.1829      0.00000
 spin component 2
 k-point     1 :       0.1470    0.1870    0.2500
  band No.  band energies     occupation
    207       3.2491      1.00000
    208       3.3162      1.00000
    209       3.4390      1.00000
    210       3.4873      1.00000
    211       4.2424      1.00000
    212       4.8028      1.00000
    213       5.3584      0.00000
    214       5.5395      0.00000
    215       5.6717      0.00000
    216       5.9318      0.00000
    217       5.9817      0.00000
    218       7.0171      0.00000
```

The mean potential at the atoms differs from the perfect cell's so that −0.104 eV is added to each, and the perfect cell's highest filled level, 4.541 eV, is taken away. The shares are from VASP's projections on the atoms.

| Spin | Band | Level (eV) | Filling | Atoms spanned | Largest shares |
|---|---|---|---|---|---|
| up | 216 | −0.80 | 1.00 | 3.9 | Ru60 48%, O5 13%, O25 9% |
| up | 217 | 1.54 | 0.00 | 5.6 | Ge47 37%, Sr57 13%, O4 7% |
| down | 212 | 0.16 | 1.00 | 8.2 | Ge47 25%, Ru60 17%, Sr57 10% |
| down | 213 | 0.71 | 0.00 | 3.1 | Ru61 56%, O13 4%, O29 4% |
| down | 214 | 0.89 | 0.00 | 2.6 | Ru61 62%, O9 4%, Ti40 4% |
| down | 215 | 1.03 | 0.00 | 2.5 | Ru61 62%, O13 6%, O30 4% |

But the nominal charges don't describe this state. The lowest empty orbital is led by Ru61, where an electron's potential energy has changed by −1.1 eV, so that ion has been oxidised.

VASP's potentials at the atoms were these, in eV.

```
       1 -73.2516       2 -73.8031       3 -73.6374       4 -74.6455       5 -73.7352
       6 -73.7646       7 -73.2946       8 -73.3738       9 -73.8901      10 -73.6243
      11 -74.5069      12 -73.1951      13 -73.9466      14 -73.2400      15 -73.2184
      16 -73.9213      17 -73.3618      18 -73.5241      19 -73.9144      20 -74.2883
      21 -73.2815      22 -73.5461      23 -73.8949      24 -73.2908      25 -73.9251
      26 -73.1245      27 -73.1313      28 -73.7266      29 -73.8822      30 -73.7033
      31 -74.4686      32 -74.6438      33 -73.4574      34 -73.3757      35 -73.2784
      36 -73.2458      37 -57.7912      38 -57.7981      39 -57.6259      40 -57.8186
      41 -57.6687      42 -57.7694      43 -35.7803      44 -35.5871      45 -35.5478
      46 -35.5641      47 -36.0473      48 -38.7210      49 -38.8157      50 -38.7745
      51 -38.5575      52 -38.7264      53 -38.6609      54 -38.7555      55 -38.5647
      56 -38.6316      57 -38.0856      58 -38.7263      59 -38.5913      60 -68.8595
      61 -69.9435
```

The point-charge model gives +1.110 eV for the images. Beyond 4.73 Å the 14 far atoms' potentials differ from the model's by −0.089 V, with a scatter of 0.144 V. So E_corr = 1.110 − (+4)(−0.089) = +1.465 eV.

E_defect − E_perfect = −771.3211 − (−742.3800) = −28.941 eV.

With the second sampling of k the same atoms gave this.

```
   1 F= -.77109959E+03 E0= -.77109959E+03  d E =-.165791E-33  mag=     4.0000
```

There the difference is −771.0996 − (−742.1869) = −28.913 eV. The error bar is √(0.028² + 0.576² + 0.002²), which is rounded to 0.58 eV.

Against the pure elements, with E_F = 0, E_f = −28.941 + (1.465) − (−13.785) + (+4)(4.532) = 4.44 ± 0.58 eV. It becomes 4.44 − (−5.76) = 10.20 eV when O-rich and 4.44 − (−1.23) = 5.66 eV when O-poor.

##### Charge +3

VASP printed this energy after each step of the relaxation, in eV, and then these last iterations.

```
   1 F= -.76430801E+03 E0= -.76430801E+03  d E =-.180789E-15  mag=     5.0015
   1 F= -.76525412E+03 E0= -.76525412E+03  d E =-.765254E+03  mag=     4.9986
   2 F= -.76585999E+03 E0= -.76585999E+03  d E =-.765860E+03  mag=     4.9998
   3 F= -.76545415E+03 E0= -.76545415E+03  d E =-.765454E+03  mag=     5.0008
   4 F= -.76609289E+03 E0= -.76609289E+03  d E =-.766093E+03  mag=     5.0000
   5 F= -.76626552E+03 E0= -.76626552E+03  d E =-.766266E+03  mag=     5.0000
   6 F= -.76629721E+03 E0= -.76629721E+03  d E =-.766297E+03  mag=     4.9995
   7 F= -.76631418E+03 E0= -.76631418E+03  d E =-.766314E+03  mag=     4.9999
   8 F= -.76632627E+03 E0= -.76632627E+03  d E =-.766326E+03  mag=     5.0001
   9 F= -.76632674E+03 E0= -.76632674E+03  d E =-.766327E+03  mag=     4.9997
  10 F= -.76633041E+03 E0= -.76633041E+03  d E =-.766330E+03  mag=     4.9999
  11 F= -.76633068E+03 E0= -.76633068E+03  d E =-.766331E+03  mag=     4.9998
  12 F= -.76633177E+03 E0= -.76633177E+03  d E =-.766332E+03  mag=     5.0001
  13 F= -.76633216E+03 E0= -.76633216E+03  d E =-.766332E+03  mag=     5.0001
  14 F= -.76633361E+03 E0= -.76633361E+03  d E =-.766334E+03  mag=     4.9998
  15 F= -.76633379E+03 E0= -.76633379E+03  d E =-.766334E+03  mag=     5.0001
  16 F= -.76633516E+03 E0= -.76633516E+03  d E =-.766335E+03  mag=     4.9999
  17 F= -.76633528E+03 E0= -.76633528E+03  d E =-.766335E+03  mag=     5.0000
   1 F= -.76633590E+03 E0= -.76633590E+03  d E =-.178935E-32  mag=     5.0000

       N       E                     dE             d eps       ncg     rms          rms(c)
...
DAV:   2    -0.766360224192E+03    0.91975E-02   -0.97946E-02   936   0.927E-01    0.899E-01
DAV:   3    -0.766343195445E+03    0.17029E-01   -0.17820E-02  1016   0.548E-01    0.521E-01
DAV:   4    -0.766335679997E+03    0.75154E-02   -0.34419E-02  1056   0.619E-01    0.196E-01
DAV:   5    -0.766336026927E+03   -0.34693E-03   -0.73042E-03  1080   0.247E-01    0.164E-01
DAV:   6    -0.766335869287E+03    0.15764E-03   -0.24830E-03   952   0.129E-01    0.982E-02
DAV:   7    -0.766335898754E+03   -0.29467E-04   -0.56176E-04   752   0.764E-02
   1 F= -.76633590E+03 E0= -.76633590E+03  d E =-.178935E-32  mag=     5.0000

  free  energy   TOTEN  =      -766.33589875 eV
  energy  without entropy=     -766.33589875  energy(sigma->0) =     -766.33589875
```

It has 1 electron more than the nominal charges would give. It started from PET-MAD's structure, with the bonds round one or two ions bent to hold the extra charge, slightly shaken. In 19 steps F fell by 2.03 eV, E0 ended at −766.3359 eV, and the largest force ended at 0.023 eV/Å. The cell's moment is 5.00 μB, against 4.00 without the defect. The relaxation and the second sampling of k took 20 min of wall time on 16 CPU cores.

Its atoms are O 1 to 36, Ti 37 to 42, Ge 43 to 47, Sr 48 to 59 and Ru 60 to 61. These are the relaxed atoms nearest to the defect, and any others that moved far, with the moments that VASP found in their spheres.

| Atom | From the defect (Å) | Offset x, y, z (Å) | Moved (Å) | Moment (μB) |
|---|---|---|---|---|
| Ge47 (the defect's) | 0.00 | 0.00 0.00 0.00 |  | 0.35 |
| O11 | 1.86 | −0.92 0.97 −1.30 | 0.18 | 0.07 |
| O31 | 1.87 | −1.67 −0.31 0.78 | 0.15 | 0.07 |
| O4 | 1.89 | 1.30 −0.37 −1.32 | 0.26 | 0.09 |
| O32 | 1.89 | 0.58 −1.62 0.78 | 0.19 | 0.10 |
| Sr57 | 2.53 | 1.13 1.71 1.49 | 0.91 | 0.11 |
| Sr58 | 2.70 | −1.01 −1.94 −1.58 | 0.47 | 0.00 |
| Ge43 | 2.77 | −2.52 1.15 −0.20 | 0.10 | 0.00 |
| Ru60 | 2.85 | 2.33 −1.64 −0.17 | 0.03 | 1.53 |
| Ti40 | 2.91 | 0.75 1.18 −2.55 | 0.15 | 0.00 |
| Ti42 | 2.92 | −0.92 −1.74 2.15 | 0.16 | 0.00 |
| O27 | 3.03 | −1.59 2.40 0.93 | 0.07 | 0.01 |
| O36 | 3.09 | 1.52 2.41 −1.19 | 0.13 | 0.01 |
| O30 | 3.10 | −0.03 −0.23 3.10 | 0.09 | 0.09 |

These pairs are much closer than any of their kind in the perfect crystal: Sr–Ge at 2.53 Å, Sr–Ge at 2.70 Å, Ge–Ge at 2.77 Å and Ru–Ge at 2.85 Å.

VASP's levels round the last filled one were these, in eV.

```
 spin component 1
 k-point     1 :       0.1470    0.1870    0.2500
  band No.  band energies     occupation
    212       3.6552      1.00000
    213       3.7412      1.00000
    214       3.7754      1.00000
    215       3.8449      1.00000
    216       4.0614      1.00000
    217       4.6882      1.00000
    218       6.9774      0.00000
    219       7.0801      0.00000
    220       7.1334      0.00000
    221       7.1969      0.00000
    222       7.2325      0.00000
    223       7.2478      0.00000
 spin component 2
 k-point     1 :       0.1470    0.1870    0.2500
  band No.  band energies     occupation
    207       3.2714      1.00000
    208       3.3418      1.00000
    209       3.4635      1.00000
    210       3.4982      1.00000
    211       4.3537      1.00000
    212       4.6172      1.00000
    213       5.8308      0.00000
    214       5.9225      0.00000
    215       5.9683      0.00000
    216       6.0435      0.00000
    217       6.1564      0.00000
    218       7.0794      0.00000
```

The mean potential at the atoms differs from the perfect cell's so that −0.150 eV is added to each, and the perfect cell's highest filled level, 4.541 eV, is taken away. The shares are from VASP's projections on the atoms.

| Spin | Band | Level (eV) | Filling | Atoms spanned | Largest shares |
|---|---|---|---|---|---|
| up | 217 | 0.00 | 1.00 | 6.9 | Ge47 32%, Sr57 11%, O32 9% |
| up | 218 | 2.29 | 0.00 | 4 | Ti42 46%, Ti38 15%, Ru60 9% |
| down | 212 | −0.07 | 1.00 | 4.2 | Ru61 46%, Ru60 11%, O13 7% |
| down | 213 | 1.14 | 0.00 | 3.5 | Ru61 50%, Ru60 15%, Ti40 4% |

VASP's potentials at the atoms were these, in eV.

```
       1 -73.2192       2 -73.6524       3 -73.6237       4 -74.5838       5 -73.6492
       6 -73.7488       7 -73.3312       8 -73.3773       9 -73.8366      10 -73.6314
      11 -74.4441      12 -73.1977      13 -73.6612      14 -73.2374      15 -73.2138
      16 -73.9141      17 -73.3435      18 -73.5136      19 -73.8645      20 -74.1753
      21 -73.2703      22 -73.5047      23 -73.8884      24 -73.2951      25 -73.8091
      26 -73.1043      27 -73.1184      28 -73.5459      29 -73.6427      30 -73.5983
      31 -74.4224      32 -74.5901      33 -73.3614      34 -73.2384      35 -73.2870
      36 -73.2422      37 -57.7034      38 -57.7753      39 -57.5458      40 -57.7070
      41 -57.5979      42 -57.7379      43 -35.7763      44 -35.5964      45 -35.5607
      46 -35.5493      47 -35.9822      48 -38.8273      49 -38.8887      50 -38.8785
      51 -38.6160      52 -38.7742      53 -38.7229      54 -38.8453      55 -38.6067
      56 -38.6879      57 -38.0756      58 -38.7698      59 -38.6597      60 -68.8360
      61 -68.8498
```

The point-charge model gives +0.624 eV for the images. Beyond 4.73 Å the 14 far atoms' potentials differ from the model's by −0.139 V, with a scatter of 0.116 V. So E_corr = 0.624 − (+3)(−0.139) = +1.041 eV.

E_defect − E_perfect = −766.3359 − (−742.3800) = −23.956 eV.

With the second sampling of k the same atoms gave this.

```
   1 F= -.76611014E+03 E0= -.76611014E+03  d E =-.383092E-40  mag=     5.0000
```

There the difference is −766.1101 − (−742.1869) = −23.923 eV. The error bar is √(0.033² + 0.349² + 0.001²), which is rounded to 0.35 eV.

Against the pure elements, with E_F = 0, E_f = −23.956 + (1.041) − (−13.785) + (+3)(4.532) = 4.46 ± 0.35 eV. It becomes 4.46 − (−5.76) = 10.23 eV when O-rich and 4.46 − (−1.23) = 5.69 eV when O-poor.

##### Charge +2, started with one Ge reduced by two

VASP printed this energy after each step of the relaxation, in eV, and then these last iterations.

```
   1 F= -.75905445E+03 E0= -.75905445E+03  d E =-.437403E-47  mag=     3.9979
   1 F= -.76050739E+03 E0= -.76050739E+03  d E =-.760507E+03  mag=     3.9994
   2 F= -.76041776E+03 E0= -.76041776E+03  d E =-.760418E+03  mag=     3.9999
   3 F= -.76070001E+03 E0= -.76070001E+03  d E =-.760700E+03  mag=     4.0003
   4 F= -.76058183E+03 E0= -.76058183E+03  d E =-.760582E+03  mag=     3.9990
   5 F= -.76082397E+03 E0= -.76082397E+03  d E =-.760824E+03  mag=     3.9997
   6 F= -.76081770E+03 E0= -.76081770E+03  d E =-.760818E+03  mag=     4.0011
   7 F= -.76084982E+03 E0= -.76084982E+03  d E =-.760850E+03  mag=     3.9998
   8 F= -.76084753E+03 E0= -.76084753E+03  d E =-.760848E+03  mag=     4.0001
   9 F= -.76085369E+03 E0= -.76085369E+03  d E =-.760854E+03  mag=     3.9999
  10 F= -.76085361E+03 E0= -.76085361E+03  d E =-.760854E+03  mag=     3.9994
  11 F= -.76085494E+03 E0= -.76085494E+03  d E =-.760855E+03  mag=     3.9996
   1 F= -.76085445E+03 E0= -.76085445E+03  d E =-.161144E-12  mag=     4.0000

       N       E                     dE             d eps       ncg     rms          rms(c)
...
DAV:   6    -0.760854414691E+03    0.94213E-03   -0.10555E-02   968   0.273E-01    0.190E-01
DAV:   7    -0.760854604509E+03   -0.18982E-03   -0.28808E-03  1056   0.152E-01    0.133E-01
DAV:   8    -0.760854459403E+03    0.14511E-03   -0.11638E-03   880   0.146E-01    0.108E-01
DAV:   9    -0.760854596436E+03   -0.13703E-03   -0.14724E-03   948   0.944E-02    0.905E-02
DAV:  10    -0.760854454729E+03    0.14171E-03   -0.44039E-04   720   0.749E-02    0.470E-02
DAV:  11    -0.760854452790E+03    0.19386E-05   -0.33081E-04   608   0.465E-02
   1 F= -.76085445E+03 E0= -.76085445E+03  d E =-.161144E-12  mag=     4.0000

  free  energy   TOTEN  =      -760.85445279 eV
  energy  without entropy=     -760.85445279  energy(sigma->0) =     -760.85445279
```

It has 2 electrons more than the nominal charges would give. It started from the atoms of charge +3, with that cation's neighbours pushed out. In 13 steps F fell by 1.80 eV, E0 ended at −760.8545 eV, and the largest force ended at 0.038 eV/Å. The cell's moment is 4.00 μB, against 4.00 without the defect. The relaxation and the second sampling of k took 12 min of wall time on 16 CPU cores.

Its atoms are O 1 to 36, Ti 37 to 42, Ge 43 to 47, Sr 48 to 59 and Ru 60 to 61. These are the relaxed atoms nearest to the defect, and any others that moved far, with the moments that VASP found in their spheres.

| Atom | From the defect (Å) | Offset x, y, z (Å) | Moved (Å) | Moment (μB) |
|---|---|---|---|---|
| Ge47 (the defect's) | 0.00 | 0.00 0.00 0.00 |  | 0.00 |
| O11 | 1.97 | −1.05 0.85 −1.44 | 0.19 | 0.00 |
| O31 | 1.98 | −1.80 −0.46 0.68 | 0.17 | 0.00 |
| O4 | 1.99 | 1.20 −0.53 −1.49 | 0.30 | 0.02 |
| O32 | 2.02 | 0.48 −1.83 0.69 | 0.20 | 0.03 |
| Sr57 | 2.49 | 1.07 1.69 1.49 | 1.05 | 0.00 |
| Sr58 | 2.78 | −1.09 −1.98 −1.62 | 0.37 | 0.00 |
| Ge43 | 2.79 | −2.59 1.01 −0.29 | 0.07 | 0.00 |
| Ru60 | 2.84 | 2.22 −1.75 −0.27 | 0.02 | 1.52 |
| Ti40 | 2.89 | 0.64 1.04 −2.62 | 0.12 | 0.00 |
| Ti42 | 2.91 | −1.01 −1.85 2.01 | 0.12 | 0.00 |
| O27 | 2.99 | −1.71 2.30 0.84 | 0.05 | 0.01 |
| O36 | 3.02 | 1.44 2.31 −1.31 | 0.11 | 0.01 |
| O30 | 3.03 | −0.13 −0.34 3.01 | 0.09 | 0.10 |

These pairs are much closer than any of their kind in the perfect crystal: Sr–Ge at 2.49 Å, Sr–Ge at 2.78 Å, Ge–Ge at 2.79 Å and Ru–Ge at 2.84 Å.

VASP's levels round the last filled one were these, in eV.

```
 spin component 1
 k-point     1 :       0.1470    0.1870    0.2500
  band No.  band energies     occupation
    212       3.6668      1.00000
    213       3.7239      1.00000
    214       3.7737      1.00000
    215       3.8782      1.00000
    216       4.0603      1.00000
    217       4.9578      1.00000
    218       7.0050      0.00000
    219       7.0711      0.00000
    220       7.1176      0.00000
    221       7.1486      0.00000
    222       7.1973      0.00000
    223       7.2071      0.00000
 spin component 2
 k-point     1 :       0.1470    0.1870    0.2500
  band No.  band energies     occupation
    208       3.3195      1.00000
    209       3.4368      1.00000
    210       3.4646      1.00000
    211       4.3152      1.00000
    212       4.5347      1.00000
    213       5.0339      1.00000
    214       5.8085      0.00000
    215       5.8957      0.00000
    216       5.9771      0.00000
    217       6.0459      0.00000
    218       7.0461      0.00000
    219       7.1377      0.00000
```

The mean potential at the atoms differs from the perfect cell's so that −0.163 eV is added to each, and the perfect cell's highest filled level, 4.541 eV, is taken away. The shares are from VASP's projections on the atoms.

| Spin | Band | Level (eV) | Filling | Atoms spanned | Largest shares |
|---|---|---|---|---|---|
| up | 217 | 0.25 | 1.00 | 5.8 | Ge47 37%, Sr57 10%, O4 9% |
| up | 218 | 2.30 | 0.00 | 3.9 | Ti42 46%, Ti38 17%, Ti37 10% |
| down | 213 | 0.33 | 1.00 | 7.5 | Ge47 30%, Ru60 11%, Sr57 9% |
| down | 214 | 1.10 | 0.00 | 3.4 | Ru61 52%, Ru60 14%, Ti40 4% |

VASP's potentials at the atoms were these, in eV.

```
       1 -73.2478       2 -73.6484       3 -73.6604       4 -74.1064       5 -73.6419
       6 -73.8009       7 -73.3705       8 -73.4182       9 -73.8854      10 -73.6052
      11 -73.9843      12 -73.2434      13 -73.6878      14 -73.2536      15 -73.2633
      16 -73.7738      17 -73.4275      18 -73.5616      19 -73.7592      20 -74.0942
      21 -73.3213      22 -73.5772      23 -73.7448      24 -73.3564      25 -73.8488
      26 -73.1319      27 -73.1752      28 -73.5412      29 -73.6125      30 -73.6113
      31 -73.9555      32 -74.0965      33 -73.4101      34 -73.3077      35 -73.3830
      36 -73.2681      37 -57.7338      38 -57.8045      39 -57.5535      40 -57.7434
      41 -57.6298      42 -57.7585      43 -35.7615      44 -35.6508      45 -35.6164
      46 -35.6444      47 -34.8023      48 -38.9193      49 -38.9061      50 -39.0614
      51 -38.6337      52 -38.8761      53 -38.7183      54 -38.9081      55 -38.6351
      56 -38.8086      57 -37.6635      58 -38.7774      59 -38.7177      60 -68.7673
      61 -68.8738
```

The point-charge model gives +0.277 eV for the images. Beyond 4.73 Å the 18 far atoms' potentials differ from the model's by −0.123 V, with a scatter of 0.121 V. So E_corr = 0.277 − (+2)(−0.123) = +0.523 eV.

E_defect − E_perfect = −760.8545 − (−742.3800) = −18.474 eV.

With the second sampling of k the same atoms gave this.

```
   1 F= -.76062261E+03 E0= -.76062261E+03  d E =-.518724E-13  mag=     4.0000
```

There the difference is −760.6226 − (−742.1869) = −18.436 eV. The error bar is √(0.039² + 0.243² + 0.001²), which is rounded to 0.25 eV.

Against the pure elements, with E_F = 0, E_f = −18.474 + (0.523) − (−13.785) + (+2)(4.532) = 4.90 ± 0.25 eV. It becomes 4.90 − (−5.76) = 10.66 eV when O-rich and 4.90 − (−1.23) = 6.12 eV when O-poor.

##### Charge +2, another start

VASP printed this energy after each step of the relaxation, in eV, and then these last iterations.

```
   1 F= -.75737839E+03 E0= -.75737839E+03  d E =-.673328E-08  mag=     4.0016
   1 F= -.75934419E+03 E0= -.75934419E+03  d E =-.759344E+03  mag=     3.9993
   2 F= -.75991351E+03 E0= -.75991351E+03  d E =-.759914E+03  mag=     3.9993
   1 F= -.75961542E+03 E0= -.75961542E+03  d E =-.212260E-12  mag=     2.0006
   1 F= -.76057949E+03 E0= -.76057949E+03  d E =-.642171E-46  mag=     2.0000
   1 F= -.76058934E+03 E0= -.76058934E+03  d E =-.587358E-16  mag=     1.9960
   1 F= -.76078516E+03 E0= -.76078516E+03  d E =-.288885E-13  mag=     2.0000
   1 F= -.76076941E+03 E0= -.76076941E+03  d E =-.562417E-24  mag=     2.0000
   1 F= -.76082133E+03 E0= -.76082133E+03  d E =-.184410E-27  mag=     1.9982
   1 F= -.76080892E+03 E0= -.76080892E+03  d E =-.570791E-22  mag=     2.0000
   1 F= -.76082781E+03 E0= -.76082781E+03  d E =-.120818E-24  mag=     2.0000
   1 F= -.76082601E+03 E0= -.76082601E+03  d E =-.166676E-26  mag=     2.0000
   1 F= -.76083004E+03 E0= -.76083004E+03  d E =-.443202E-25  mag=     2.0000

       N       E                     dE             d eps       ncg     rms          rms(c)
...
DAV:   2    -0.760898308637E+03    0.38488E-01   -0.31716E-01   968   0.175E+00    0.152E+00
DAV:   3    -0.760855457364E+03    0.42851E-01   -0.50120E-02  1272   0.940E-01    0.959E-01
DAV:   4    -0.760829475113E+03    0.25982E-01   -0.11956E-01  1112   0.125E+00    0.353E-01
DAV:   5    -0.760830966232E+03   -0.14911E-02   -0.27809E-02  1032   0.452E-01    0.341E-01
DAV:   6    -0.760830156122E+03    0.81011E-03   -0.65643E-03  1304   0.193E-01    0.197E-01
DAV:   7    -0.760830040662E+03    0.11546E-03   -0.11194E-03   984   0.967E-02
   1 F= -.76083004E+03 E0= -.76083004E+03  d E =-.443202E-25  mag=     2.0000

  free  energy   TOTEN  =      -760.83004066 eV
  energy  without entropy=     -760.83004066  energy(sigma->0) =     -760.83004066
```

It has 2 electrons more than the nominal charges would give. It started from PET-MAD's structure, with the bonds round one or two ions bent to hold the extra charge, slightly shaken. In 13 steps F fell by 3.45 eV, E0 ended at −760.8300 eV, and the largest force ended at 0.073 eV/Å. The cell's moment is 2.00 μB, against 4.00 without the defect. The relaxation and the second sampling of k took 41 min of wall time on 16 CPU cores.

Its atoms are O 1 to 36, Ti 37 to 42, Ge 43 to 47, Sr 48 to 59 and Ru 60 to 61. These are the relaxed atoms nearest to the defect, and any others that moved far, with the moments that VASP found in their spheres.

| Atom | From the defect (Å) | Offset x, y, z (Å) | Moved (Å) | Moment (μB) |
|---|---|---|---|---|
| Ge47 (the defect's) | 0.00 | 0.00 0.00 0.00 |  | −0.35 |
| O32 | 1.87 | 0.55 −1.60 0.80 | 0.19 | −0.08 |
| O11 | 1.87 | −0.93 0.96 −1.31 | 0.18 | −0.07 |
| O31 | 1.87 | −1.67 −0.28 0.79 | 0.12 | −0.06 |
| O4 | 1.88 | 1.28 −0.37 −1.33 | 0.27 | −0.05 |
| Sr57 | 2.53 | 1.12 1.72 1.48 | 0.92 | −0.11 |
| Sr58 | 2.71 | −1.02 −1.94 −1.59 | 0.47 | 0.00 |
| Ge43 | 2.78 | −2.52 1.15 −0.21 | 0.10 | 0.00 |
| Ru60 | 2.85 | 2.33 −1.64 −0.18 | 0.04 | 0.83 |
| Ti42 | 2.90 | −0.93 −1.73 2.14 | 0.16 | −0.01 |
| Ti40 | 2.91 | 0.75 1.18 −2.55 | 0.13 | −0.01 |
| O27 | 3.03 | −1.59 2.42 0.90 | 0.07 | 0.01 |
| O36 | 3.08 | 1.51 2.40 −1.19 | 0.15 | 0.00 |
| O30 | 3.11 | −0.05 −0.22 3.10 | 0.08 | 0.10 |

These pairs are much closer than any of their kind in the perfect crystal: Sr–Ge at 2.53 Å, Sr–Ge at 2.71 Å, Ge–Ge at 2.78 Å and Ru–Ge at 2.85 Å.

VASP's levels round the last filled one were these, in eV.

```
 spin component 1
 k-point     1 :       0.1470    0.1870    0.2500
  band No.  band energies     occupation
    211       3.7092      1.00000
    212       3.8255      1.00000
    213       4.0096      1.00000
    214       4.1514      1.00000
    215       4.5051      1.00000
    216       4.7383      1.00000
    217       6.1158      0.00000
    218       7.1095      0.00000
    219       7.1779      0.00000
    220       7.2080      0.00000
    221       7.2868      0.00000
    222       7.3138      0.00000
 spin component 2
 k-point     1 :       0.1470    0.1870    0.2500
  band No.  band energies     occupation
    209       3.4673      1.00000
    210       3.5090      1.00000
    211       4.3763      1.00000
    212       4.5849      1.00000
    213       4.9786      1.00000
    214       5.0724      1.00000
    215       5.9425      0.00000
    216       6.0196      0.00000
    217       6.3711      0.00000
    218       7.0858      0.00000
    219       7.2028      0.00000
    220       7.2654      0.00000
```

The mean potential at the atoms differs from the perfect cell's so that −0.197 eV is added to each, and the perfect cell's highest filled level, 4.541 eV, is taken away. The shares are from VASP's projections on the atoms.

| Spin | Band | Level (eV) | Filling | Atoms spanned | Largest shares |
|---|---|---|---|---|---|
| up | 216 | 0.00 | 1.00 | 2.5 | Ru60 62%, O3 7%, O5 6% |
| up | 217 | 1.38 | 0.00 | 5.6 | Ge47 37%, Sr57 12%, O4 8% |
| down | 213 | 0.24 | 1.00 | 3.9 | Ru60 49%, Ge47 8%, Ru61 6% |
| down | 214 | 0.33 | 1.00 | 2.9 | Ru60 58%, O3 5%, O5 5% |
| down | 215 | 1.20 | 0.00 | 2.4 | Ru61 63%, Ti40 6%, O9 4% |

VASP's potentials at the atoms were these, in eV.

```
       1 -73.1982       2 -73.6183       3 -73.3789       4 -74.5465       5 -73.4992
       6 -73.6219       7 -73.3254       8 -73.3372       9 -73.7399      10 -73.6335
      11 -74.4411      12 -73.1311      13 -73.5989      14 -73.1377      15 -73.1545
      16 -73.9373      17 -73.3393      18 -73.2344      19 -73.8685      20 -74.1748
      21 -73.2854      22 -73.4776      23 -73.8731      24 -73.2855      25 -73.7864
      26 -73.1166      27 -73.1328      28 -73.4823      29 -73.5751      30 -73.6086
      31 -74.4077      32 -74.4362      33 -73.3447      34 -73.2399      35 -73.2702
      36 -73.2617      37 -57.5609      38 -57.6228      39 -57.3342      40 -57.6924
      41 -57.4934      42 -57.7070      43 -35.7780      44 -35.5712      45 -35.5544
      46 -35.5616      47 -35.9566      48 -38.9222      49 -38.9876      50 -38.9540
      51 -38.6643      52 -38.8751      53 -38.8055      54 -38.9067      55 -38.7140
      56 -38.7874      57 -38.1353      58 -38.8337      59 -38.7201      60 -67.4427
      61 -68.7636
```

The point-charge model gives +0.277 eV for the images. Beyond 4.73 Å the 14 far atoms' potentials differ from the model's by −0.226 V, with a scatter of 0.127 V. So E_corr = 0.277 − (+2)(−0.226) = +0.730 eV.

E_defect − E_perfect = −760.8300 − (−742.3800) = −18.450 eV.

With the second sampling of k the same atoms gave this.

```
   1 F= -.76064813E+03 E0= -.76064813E+03  d E =-.174584E-25  mag=     2.0000
```

There the difference is −760.6481 − (−742.1869) = −18.461 eV. The error bar is √(0.011² + 0.254² + 0.002²), which is rounded to 0.26 eV.

Against the pure elements, with E_F = 0, E_f = −18.450 + (0.730) − (−13.785) + (+2)(4.532) = 5.13 ± 0.26 eV. It becomes 5.13 − (−5.76) = 10.89 eV when O-rich and 5.13 − (−1.23) = 6.35 eV when O-poor. The first start shown for this charge has a formation energy lower by 0.231 eV, and that one counts.

##### Its transition levels

Its lowest states cross where E_F = (4.46 − (4.44))/1 = 0.03 eV, from +4 to +3 and E_F = (4.90 − (4.46))/1 = 0.43 eV, from +3 to +2.

#### The Ge-on-Sr antisite, on site Sr1

##### Charge +2

VASP printed this energy after each step of the relaxation, in eV, and then these last iterations.

```
   1 F= -.74377635E+03 E0= -.74377635E+03  d E =-.981566E-42  mag=     6.0003
   1 F= -.74357479E+03 E0= -.74357479E+03  d E =-.743575E+03  mag=     6.0000
   2 F= -.74422512E+03 E0= -.74422512E+03  d E =-.744225E+03  mag=     6.0000
   3 F= -.74449919E+03 E0= -.74449919E+03  d E =-.744499E+03  mag=     6.0000
   4 F= -.74471187E+03 E0= -.74471187E+03  d E =-.744712E+03  mag=     6.0000
   5 F= -.74475084E+03 E0= -.74475084E+03  d E =-.744751E+03  mag=     6.0000
   6 F= -.74495267E+03 E0= -.74495267E+03  d E =-.744953E+03  mag=     6.0000
   7 F= -.74500361E+03 E0= -.74500361E+03  d E =-.745004E+03  mag=     6.0000
   8 F= -.74507079E+03 E0= -.74507079E+03  d E =-.745071E+03  mag=     6.0000
   9 F= -.74507642E+03 E0= -.74507642E+03  d E =-.745076E+03  mag=     6.0000
  10 F= -.74508313E+03 E0= -.74508313E+03  d E =-.745083E+03  mag=     6.0000
  11 F= -.74508517E+03 E0= -.74508517E+03  d E =-.745085E+03  mag=     6.0000
  12 F= -.74508641E+03 E0= -.74508641E+03  d E =-.745086E+03  mag=     6.0000
  13 F= -.74508700E+03 E0= -.74508700E+03  d E =-.745087E+03  mag=     6.0000
  14 F= -.74508776E+03 E0= -.74508776E+03  d E =-.745088E+03  mag=     6.0000
   1 F= -.74508848E+03 E0= -.74508848E+03  d E =-.147139E-38  mag=     6.0000

       N       E                     dE             d eps       ncg     rms          rms(c)
...
DAV:   2    -0.745140591560E+03    0.20098E-01   -0.22417E-01   912   0.140E+00    0.117E+00
DAV:   3    -0.745100696925E+03    0.39895E-01   -0.45150E-02   992   0.857E-01    0.617E-01
DAV:   4    -0.745088094155E+03    0.12603E-01   -0.63320E-02  1008   0.799E-01    0.238E-01
DAV:   5    -0.745088711645E+03   -0.61749E-03   -0.12282E-02  1056   0.334E-01    0.198E-01
DAV:   6    -0.745088451102E+03    0.26054E-03   -0.47114E-03   952   0.181E-01    0.118E-01
DAV:   7    -0.745088480930E+03   -0.29828E-04   -0.95657E-04   920   0.999E-02
   1 F= -.74508848E+03 E0= -.74508848E+03  d E =-.147139E-38  mag=     6.0000

  free  energy   TOTEN  =      -745.08848093 eV
  energy  without entropy=     -745.08848093  energy(sigma->0) =     -745.08848093
```

At this charge every ion could keep its nominal one. It started from the perfect crystal's positions, slightly shaken. In 16 steps F fell by 1.31 eV, E0 ended at −745.0885 eV, and the largest force ended at 0.041 eV/Å. The cell's moment is 6.00 μB, against 4.00 without the defect. The relaxation and the second sampling of k took 18 min of wall time on 16 CPU cores.

Its atoms are O 1 to 36, Ti 37 to 42, Ge 43 to 47, Sr 48 to 58 and Ru 59 to 60. These are the relaxed atoms nearest to the defect, and any others that moved far, with the moments that VASP found in their spheres.

| Atom | From the defect (Å) | Offset x, y, z (Å) | Moved (Å) | Moment (μB) |
|---|---|---|---|---|
| Ge47 (the defect's) | 0.00 | 0.00 0.00 0.00 | 0.64 | 0.00 |
| O35 | 2.12 | −0.26 2.08 −0.32 | 0.17 | 0.01 |
| O10 | 2.19 | 2.02 0.78 −0.32 | 0.15 | 0.01 |
| O1 | 2.19 | −1.00 0.83 1.76 | 0.12 | 0.01 |
| O2 | 2.26 | 1.30 −0.50 1.78 | 0.10 | 0.00 |
| O9 | 2.84 | 0.55 0.90 −2.64 | 0.09 | 0.12 |
| O36 | 2.85 | −2.68 0.91 −0.34 | 0.08 | 0.01 |
| O3 | 2.93 | −1.07 −1.91 1.95 | 0.10 | 0.15 |
| O12 | 2.94 | 2.22 −1.91 −0.33 | 0.10 | 0.01 |
| Ge46 | 3.00 | −1.85 2.23 0.76 | 0.04 | 0.00 |
| Ti38 | 3.06 | 1.38 2.28 −1.52 | 0.08 | 0.00 |
| Ge43 | 3.07 | 2.93 −0.52 0.77 | 0.03 | 0.00 |
| Ti37 | 3.11 | −0.21 −0.50 3.07 | 0.05 | 0.00 |
| O20 | 3.26 | −1.85 −0.50 −2.64 | 0.07 | 0.14 |
| Ru60 | 3.71 | −0.24 −0.51 −3.67 | 0.03 | 2.08 |

These pairs are much closer than any of their kind in the perfect crystal: Ge–Ge at 3.00 Å, Ti–Ge at 3.06 Å, Ge–Ge at 3.07 Å and Ti–Ge at 3.11 Å.

VASP's levels round the last filled one were these, in eV.

```
 spin component 1
 k-point     1 :       0.1470    0.1870    0.2500
  band No.  band energies     occupation
    208       3.2069      1.00000
    209       3.2538      1.00000
    210       3.2746      1.00000
    211       3.3477      1.00000
    212       3.3748      1.00000
    213       3.6334      1.00000
    214       6.5805      0.00000
    215       6.7274      0.00000
    216       6.8054      0.00000
    217       6.8499      0.00000
    218       6.8855      0.00000
    219       6.8996      0.00000
 spin component 2
 k-point     1 :       0.1470    0.1870    0.2500
  band No.  band energies     occupation
    202       3.0302      1.00000
    203       3.0810      1.00000
    204       3.1033      1.00000
    205       3.2481      1.00000
    206       3.2743      1.00000
    207       3.5870      1.00000
    208       5.1305      0.00000
    209       5.2079      0.00000
    210       5.3362      0.00000
    211       5.4056      0.00000
    212       5.5328      0.00000
    213       5.5738      0.00000
```

The mean potential at the atoms differs from the perfect cell's so that +0.169 eV is added to each, and the perfect cell's highest filled level, 4.541 eV, is taken away. The shares are from VASP's projections on the atoms.

| Spin | Band | Level (eV) | Filling | Atoms spanned | Largest shares |
|---|---|---|---|---|---|
| up | 213 | −0.74 | 1.00 | 7.6 | Ge47 32%, O10 8%, O1 7% |
| up | 214 | 2.21 | 0.00 | 9.7 | Ru59 20%, Ru60 16%, Ti38 12% |
| down | 207 | −0.79 | 1.00 | 6.3 | Ge47 36%, O10 9%, O1 9% |
| down | 208 | 0.76 | 0.00 | 4.7 | Ru60 35%, Ru59 29%, Ti39 5% |
| down | 209 | 0.84 | 0.00 | 4.6 | Ru60 37%, Ru59 27%, Ti37 4% |
| down | 210 | 0.96 | 0.00 | 4.7 | Ru60 39%, Ru59 23%, Ti38 5% |
| down | 211 | 1.03 | 0.00 | 4.6 | Ru59 39%, Ru60 23%, O4 4% |

But the nominal charges don't describe this state. The lowest empty orbital is led by Ru60, where an electron's potential energy has changed by −1.2 eV, so that ion has been oxidised.

VASP's potentials at the atoms were these, in eV.

```
       1 -73.9196       2 -73.9377       3 -74.1071       4 -74.0752       5 -74.0347
       6 -74.1221       7 -73.8833       8 -73.8887       9 -74.1441      10 -73.9171
      11 -73.6615      12 -73.6291      13 -74.0923      14 -73.6138      15 -73.4125
      16 -73.6020      17 -73.6085      18 -73.8246      19 -73.6528      20 -74.0982
      21 -73.4535      22 -73.8809      23 -73.7424      24 -73.5882      25 -74.0615
      26 -73.6293      27 -73.5498      28 -74.0916      29 -74.0916      30 -74.0029
      31 -73.6652      32 -73.9426      33 -73.7067      34 -73.6859      35 -73.9702
      36 -73.6191      37 -58.1093      38 -58.1014      39 -58.0587      40 -58.0779
      41 -58.1044      42 -58.1005      43 -35.9287      44 -35.8938      45 -35.9120
      46 -35.9380      47 -35.4931      48 -39.1357      49 -39.1216      50 -39.0768
      51 -39.0311      52 -39.0531      53 -39.0717      54 -39.0942      55 -39.0344
      56 -39.1034      57 -39.0482      58 -39.0359      59 -70.2379      60 -70.2743
```

The point-charge model gives +0.277 eV for the images. Beyond 4.73 Å the 21 far atoms' potentials differ from the model's by +0.114 V, with a scatter of 0.138 V. So E_corr = 0.277 − (+2)(0.114) = +0.050 eV.

E_defect − E_perfect = −745.0885 − (−742.3800) = −2.708 eV.

With the second sampling of k the same atoms gave this.

```
   1 F= -.74485700E+03 E0= -.74485700E+03  d E =-.314759E-11  mag=     6.0000
```

There the difference is −744.8570 − (−742.1869) = −2.670 eV. The error bar is √(0.038² + 0.276² + 0.001²), which is rounded to 0.28 eV.

Against the pure elements, with E_F = 0, E_f = −2.708 + (0.050) + (−14.833) − (−13.785) + (+2)(4.532) = 5.36 ± 0.28 eV. It becomes 5.36 + (−7.17) − (−5.76) = 3.95 eV when O-rich and 5.36 + (−4.44) − (−1.23) = 2.15 eV when O-poor.

##### Charge +1

VASP printed this energy after each step of the relaxation, in eV, and then these last iterations.

```
   1 F= -.73809449E+03 E0= -.73809449E+03  d E =-.124090E-29  mag=     5.0000
   1 F= -.73828859E+03 E0= -.73828859E+03  d E =-.738289E+03  mag=     5.0001
   2 F= -.73935345E+03 E0= -.73935345E+03  d E =-.739353E+03  mag=     5.0000
   3 F= -.73950996E+03 E0= -.73950996E+03  d E =-.739510E+03  mag=     5.0002
   4 F= -.73980151E+03 E0= -.73980151E+03  d E =-.739802E+03  mag=     5.0001
   5 F= -.74004089E+03 E0= -.74004089E+03  d E =-.740041E+03  mag=     5.0001
   6 F= -.74009357E+03 E0= -.74009357E+03  d E =-.740094E+03  mag=     4.9999
   7 F= -.74021036E+03 E0= -.74021036E+03  d E =-.740210E+03  mag=     5.0000
   8 F= -.74020843E+03 E0= -.74020843E+03  d E =-.740208E+03  mag=     4.9999
   9 F= -.74025856E+03 E0= -.74025856E+03  d E =-.740259E+03  mag=     5.0000
  10 F= -.74026677E+03 E0= -.74026677E+03  d E =-.740267E+03  mag=     4.9998
  11 F= -.74028573E+03 E0= -.74028573E+03  d E =-.740286E+03  mag=     5.0000
  12 F= -.74028267E+03 E0= -.74028267E+03  d E =-.740283E+03  mag=     5.0001
  13 F= -.74029252E+03 E0= -.74029252E+03  d E =-.740293E+03  mag=     4.9999
  14 F= -.74029055E+03 E0= -.74029055E+03  d E =-.740291E+03  mag=     4.9999
  15 F= -.74029409E+03 E0= -.74029409E+03  d E =-.740294E+03  mag=     4.9999
   1 F= -.74029354E+03 E0= -.74029354E+03  d E =-.735290E-13  mag=     5.0000

       N       E                     dE             d eps       ncg     rms          rms(c)
...
DAV:   4    -0.740291744812E+03    0.37477E-01   -0.13723E-01  1096   0.139E+00    0.347E-01
DAV:   5    -0.740295124311E+03   -0.33795E-02   -0.44108E-02   952   0.546E-01    0.418E-01
DAV:   6    -0.740294034554E+03    0.10898E-02   -0.65679E-03  1288   0.209E-01    0.237E-01
DAV:   7    -0.740293671395E+03    0.36316E-03   -0.25890E-03  1032   0.163E-01    0.156E-01
DAV:   8    -0.740293539654E+03    0.13174E-03   -0.15629E-03   920   0.115E-01    0.889E-02
DAV:   9    -0.740293543550E+03   -0.38968E-05   -0.43438E-04   656   0.792E-02
   1 F= -.74029354E+03 E0= -.74029354E+03  d E =-.735290E-13  mag=     5.0000

  free  energy   TOTEN  =      -740.29354355 eV
  energy  without entropy=     -740.29354355  energy(sigma->0) =     -740.29354355
```

It has 1 electron more than the nominal charges would give. It started from the perfect crystal's positions, with the bonds round one or two ions bent to hold the extra charge, slightly shaken. In 17 steps F fell by 2.20 eV, E0 ended at −740.2935 eV, and the largest force ended at 0.058 eV/Å. The cell's moment is 5.00 μB, against 4.00 without the defect. The relaxation and the second sampling of k took 23 min of wall time on 16 CPU cores.

Its atoms are O 1 to 36, Ti 37 to 42, Ge 43 to 47, Sr 48 to 58 and Ru 59 to 60. These are the relaxed atoms nearest to the defect, and any others that moved far, with the moments that VASP found in their spheres.

| Atom | From the defect (Å) | Offset x, y, z (Å) | Moved (Å) | Moment (μB) |
|---|---|---|---|---|
| Ge47 (the defect's) | 0.00 | 0.00 0.00 0.00 | 0.66 | 0.01 |
| O1 | 2.03 | −0.76 1.26 1.41 | 0.16 | 0.00 |
| O2 | 2.05 | 1.48 −0.04 1.41 | 0.16 | 0.00 |
| O3 | 2.08 | −0.77 −1.32 1.41 | 0.18 | 0.07 |
| O35 | 2.80 | −0.04 2.72 −0.66 | 0.05 | 0.01 |
| O10 | 2.82 | 2.41 1.31 −0.66 | 0.05 | 0.01 |
| Ti37 | 2.84 | 0.01 −0.06 2.84 | 0.14 | 0.00 |
| O36 | 2.87 | −2.43 1.36 −0.68 | 0.07 | 0.01 |
| O12 | 2.91 | 2.44 −1.43 −0.67 | 0.07 | 0.01 |
| O5 | 2.93 | 0.02 −2.85 −0.70 | 0.06 | 0.05 |
| O4 | 2.94 | −2.46 −1.43 −0.72 | 0.07 | 0.05 |
| Ge46 | 3.14 | −1.61 2.67 0.42 | 0.04 | 0.00 |
| Ge43 | 3.17 | 3.14 −0.06 0.43 | 0.02 | 0.00 |
| Ru59 | 3.24 | −1.60 −2.78 0.41 | 0.03 | 1.56 |

These pairs are much closer than any of their kind in the perfect crystal: Ti–Ge at 2.84 Å and Ge–Ru at 3.24 Å.

VASP's levels round the last filled one were these, in eV.

```
 spin component 1
 k-point     1 :       0.1470    0.1870    0.2500
  band No.  band energies     occupation
    208       3.2898      1.00000
    209       3.3007      1.00000
    210       3.3346      1.00000
    211       3.4938      1.00000
    212       3.7391      1.00000
    213       3.9222      1.00000
    214       6.6498      0.00000
    215       6.7776      0.00000
    216       6.8698      0.00000
    217       6.9239      0.00000
    218       6.9665      0.00000
    219       7.0143      0.00000
 spin component 2
 k-point     1 :       0.1470    0.1870    0.2500
  band No.  band energies     occupation
    203       3.0949      1.00000
    204       3.1809      1.00000
    205       3.2588      1.00000
    206       3.3425      1.00000
    207       3.5156      1.00000
    208       4.4655      1.00000
    209       5.3105      0.00000
    210       5.3779      0.00000
    211       5.4165      0.00000
    212       5.6891      0.00000
    213       5.7423      0.00000
    214       6.8251      0.00000
```

The mean potential at the atoms differs from the perfect cell's so that +0.121 eV is added to each, and the perfect cell's highest filled level, 4.541 eV, is taken away. The shares are from VASP's projections on the atoms.

| Spin | Band | Level (eV) | Filling | Atoms spanned | Largest shares |
|---|---|---|---|---|---|
| up | 213 | −0.50 | 1.00 | 3.9 | Ru59 48%, O4 9%, O5 9% |
| up | 214 | 2.23 | 0.00 | 5 | Ti37 37%, Ru60 22%, Ti40 7% |
| down | 208 | 0.05 | 1.00 | 2.8 | Ru59 58%, O4 5%, O32 5% |
| down | 209 | 0.89 | 0.00 | 3 | Ru60 56%, Ru59 7%, O20 6% |
| down | 210 | 0.96 | 0.00 | 2.8 | Ru60 58%, O20 7%, O13 6% |
| down | 211 | 1.00 | 0.00 | 2.6 | Ru60 62%, O13 6%, O9 4% |

VASP's potentials at the atoms were these, in eV.

```
       1 -74.1337       2 -74.1922       3 -74.4104       4 -73.9100       5 -73.8948
       6 -74.0908       7 -73.4799       8 -73.4039       9 -74.1604      10 -73.6464
      11 -73.6191      12 -73.6185      13 -74.0859      14 -73.4316      15 -73.4324
      16 -73.5564      17 -73.5230      18 -74.1511      19 -73.4551      20 -74.1747
      21 -73.4206      22 -74.1515      23 -73.5742      24 -73.5869      25 -73.9589
      26 -73.5204      27 -73.5689      28 -73.9696      29 -74.3352      30 -74.0092
      31 -73.5800      32 -73.8457      33 -73.7081      34 -73.5932      35 -73.6037
      36 -73.5897      37 -58.0825      38 -58.0038      39 -57.8932      40 -57.9061
      41 -58.0125      42 -58.0133      43 -35.9310      44 -35.8412      45 -35.8529
      46 -35.9154      47 -35.4119      48 -39.1455      49 -39.1476      50 -39.1434
      51 -39.2234      52 -39.1786      53 -39.1576      54 -39.2007      55 -39.0168
      56 -39.2160      57 -39.0298      58 -39.0572      59 -69.0969      60 -70.1806
```

The point-charge model gives +0.069 eV for the images. Beyond 4.73 Å the 22 far atoms' potentials differ from the model's by +0.034 V, with a scatter of 0.099 V. So E_corr = 0.069 − (+1)(0.034) = +0.036 eV.

E_defect − E_perfect = −740.2935 − (−742.3800) = 2.086 eV.

With the second sampling of k the same atoms gave this.

```
   1 F= -.74011418E+03 E0= -.74011418E+03  d E =-.975178E-21  mag=     5.0000
```

There the difference is −740.1142 − (−742.1869) = 2.073 eV. The error bar is √(0.014² + 0.099² + 0.002²), which is rounded to 0.10 eV.

Against the pure elements, with E_F = 0, E_f = 2.086 + (0.036) + (−14.833) − (−13.785) + (+1)(4.532) = 5.61 ± 0.10 eV. It becomes 5.61 + (−7.17) − (−5.76) = 4.20 eV when O-rich and 5.61 + (−4.44) − (−1.23) = 2.39 eV when O-poor.

##### Charge 0, started with one Ge reduced by two

VASP printed this energy after each step of the relaxation, in eV, and then these last iterations.

```
   1 F= -.73334232E+03 E0= -.73334232E+03  d E =-.212384E-32  mag=     3.9996
   1 F= -.73491339E+03 E0= -.73491339E+03  d E =-.734913E+03  mag=     4.0000
   2 F= -.73507053E+03 E0= -.73507053E+03  d E =-.735071E+03  mag=     4.0000
   3 F= -.73535412E+03 E0= -.73535412E+03  d E =-.735354E+03  mag=     4.0000
   4 F= -.73534832E+03 E0= -.73534832E+03  d E =-.735348E+03  mag=     4.0000
   5 F= -.73541130E+03 E0= -.73541130E+03  d E =-.735411E+03  mag=     4.0000
   6 F= -.73541024E+03 E0= -.73541024E+03  d E =-.735410E+03  mag=     4.0000
   7 F= -.73541839E+03 E0= -.73541839E+03  d E =-.735418E+03  mag=     4.0000
   8 F= -.73541842E+03 E0= -.73541842E+03  d E =-.735418E+03  mag=     4.0000
   9 F= -.73541941E+03 E0= -.73541941E+03  d E =-.735419E+03  mag=     4.0000
   1 F= -.73541895E+03 E0= -.73541895E+03  d E =-.655168E-22  mag=     4.0000

       N       E                     dE             d eps       ncg     rms          rms(c)
...
DAV:   3    -0.735433719141E+03    0.24949E-01   -0.22349E-02  1056   0.635E-01    0.625E-01
DAV:   4    -0.735418317650E+03    0.15401E-01   -0.66781E-02  1008   0.917E-01    0.236E-01
DAV:   5    -0.735419420936E+03   -0.11033E-02   -0.17830E-02   960   0.377E-01    0.231E-01
DAV:   6    -0.735418940949E+03    0.47999E-03   -0.66045E-03  1040   0.215E-01    0.136E-01
DAV:   7    -0.735418987408E+03   -0.46459E-04   -0.13525E-03   952   0.109E-01    0.105E-01
DAV:   8    -0.735418947088E+03    0.40320E-04   -0.40355E-04   672   0.875E-02
   1 F= -.73541895E+03 E0= -.73541895E+03  d E =-.655168E-22  mag=     4.0000

  free  energy   TOTEN  =      -735.41894709 eV
  energy  without entropy=     -735.41894709  energy(sigma->0) =     -735.41894709
```

It has 2 electrons more than the nominal charges would give. It started from the atoms of charge +1, with that cation's neighbours pushed out. In 11 steps F fell by 2.08 eV, E0 ended at −735.4189 eV, and the largest force ended at 0.029 eV/Å. The cell's moment is 4.00 μB, against 4.00 without the defect. The relaxation and the second sampling of k took 17 min of wall time on 16 CPU cores.

Its atoms are O 1 to 36, Ti 37 to 42, Ge 43 to 47, Sr 48 to 58 and Ru 59 to 60. These are the relaxed atoms nearest to the defect, and any others that moved far, with the moments that VASP found in their spheres.

| Atom | From the defect (Å) | Offset x, y, z (Å) | Moved (Å) | Moment (μB) |
|---|---|---|---|---|
| Ge47 (the defect's) | 0.00 | 0.00 0.00 0.00 | 0.66 | 0.01 |
| O1 | 2.03 | −0.76 1.25 1.41 | 0.16 | 0.00 |
| O2 | 2.04 | 1.48 −0.05 1.40 | 0.16 | 0.00 |
| O3 | 2.08 | −0.77 −1.33 1.41 | 0.19 | 0.07 |
| O35 | 2.81 | −0.05 2.73 −0.65 | 0.05 | 0.01 |
| O10 | 2.81 | 2.40 1.31 −0.66 | 0.06 | 0.01 |
| Ti37 | 2.84 | −0.01 −0.07 2.83 | 0.13 | −0.01 |
| O36 | 2.88 | −2.45 1.37 −0.66 | 0.07 | 0.00 |
| O12 | 2.90 | 2.42 −1.44 −0.67 | 0.07 | 0.01 |
| O5 | 2.94 | 0.01 −2.86 −0.71 | 0.06 | 0.04 |
| O4 | 2.96 | −2.48 −1.45 −0.72 | 0.09 | 0.04 |
| Ge46 | 3.15 | −1.62 2.67 0.43 | 0.04 | 0.00 |
| Ge43 | 3.17 | 3.14 −0.06 0.43 | 0.03 | 0.00 |
| Ru59 | 3.26 | −1.61 −2.80 0.41 | 0.03 | 1.54 |

These pairs are much closer than any of their kind in the perfect crystal: Ti–Ge at 2.84 Å and Ge–Ru at 3.26 Å.

VASP's levels round the last filled one were these, in eV.

```
 spin component 1
 k-point     1 :       0.1470    0.1870    0.2500
  band No.  band energies     occupation
    208       3.5133      1.00000
    209       3.5190      1.00000
    210       3.6036      1.00000
    211       3.7140      1.00000
    212       3.9733      1.00000
    213       4.0234      1.00000
    214       6.8313      0.00000
    215       6.9244      0.00000
    216       6.9975      0.00000
    217       7.0292      0.00000
    218       7.0658      0.00000
    219       7.1018      0.00000
 spin component 2
 k-point     1 :       0.1470    0.1870    0.2500
  band No.  band energies     occupation
    204       3.2005      1.00000
    205       3.2609      1.00000
    206       3.3591      1.00000
    207       3.4955      1.00000
    208       4.4459      1.00000
    209       4.5023      1.00000
    210       5.7169      0.00000
    211       5.7552      0.00000
    212       5.7926      0.00000
    213       5.8401      0.00000
    214       6.9069      0.00000
    215       7.0006      0.00000
```

The mean potential at the atoms differs from the perfect cell's so that +0.069 eV is added to each, and the perfect cell's highest filled level, 4.541 eV, is taken away. The shares are from VASP's projections on the atoms.

| Spin | Band | Level (eV) | Filling | Atoms spanned | Largest shares |
|---|---|---|---|---|---|
| up | 213 | −0.45 | 1.00 | 5 | Ru59 41%, Ru60 11%, O4 8% |
| up | 214 | 2.36 | 0.00 | 3.2 | Ti37 54%, Ru60 7%, Ti41 6% |
| down | 209 | 0.03 | 1.00 | 4.2 | Ru59 44%, Ru60 18%, O4 5% |
| down | 210 | 1.25 | 0.00 | 4.3 | Ru59 41%, Ru60 24%, Ti40 4% |

E_defect − E_perfect = −735.4189 − (−742.3800) = 6.961 eV.

With the second sampling of k the same atoms gave this.

```
   1 F= -.73528521E+03 E0= -.73528521E+03  d E =-.522994E-14  mag=     4.0000
```

There the difference is −735.2852 − (−742.1869) = 6.902 eV. The error bar is √(0.059² + 0.001²), which is rounded to 0.06 eV.

Against the pure elements, with E_F = 0, E_f = 6.961 + (−14.833) − (−13.785) = 5.91 ± 0.06 eV. It becomes 5.91 + (−7.17) − (−5.76) = 4.51 eV when O-rich and 5.91 + (−4.44) − (−1.23) = 2.70 eV when O-poor.

##### Charge 0, another start

VASP printed this energy after each step of the relaxation, in eV, and then these last iterations.

```
   1 F= -.73189128E+03 E0= -.73189128E+03  d E =-.600954E-13  mag=     4.0000
   1 F= -.73285889E+03 E0= -.73285889E+03  d E =-.732859E+03  mag=     4.0006
   2 F= -.73515384E+03 E0= -.73515384E+03  d E =-.735154E+03  mag=     3.9998
   3 F= -.73505164E+03 E0= -.73505164E+03  d E =-.735052E+03  mag=     4.0003
   4 F= -.73536973E+03 E0= -.73536973E+03  d E =-.735370E+03  mag=     4.0000
   5 F= -.73534281E+03 E0= -.73534281E+03  d E =-.735343E+03  mag=     3.9998
   6 F= -.73538927E+03 E0= -.73538927E+03  d E =-.735389E+03  mag=     4.0004
   7 F= -.73538706E+03 E0= -.73538706E+03  d E =-.735387E+03  mag=     4.0002
   8 F= -.73539215E+03 E0= -.73539215E+03  d E =-.735392E+03  mag=     4.0003
   9 F= -.73539154E+03 E0= -.73539154E+03  d E =-.735392E+03  mag=     4.0006
  10 F= -.73539271E+03 E0= -.73539271E+03  d E =-.735393E+03  mag=     4.0001
   1 F= -.73539248E+03 E0= -.73539248E+03  d E =-.537469E-18  mag=     4.0000
   1 F= -.73539279E+03 E0= -.73539279E+03  d E =-.113849E-17  mag=     4.0000

       N       E                     dE             d eps       ncg     rms          rms(c)
...
DAV:   2    -0.735408918242E+03    0.63006E-02   -0.76244E-02   928   0.870E-01    0.715E-01
DAV:   3    -0.735399062931E+03    0.98553E-02   -0.98740E-03  1040   0.434E-01    0.457E-01
DAV:   4    -0.735392729607E+03    0.63333E-02   -0.24369E-02  1064   0.580E-01    0.168E-01
DAV:   5    -0.735392956172E+03   -0.22656E-03   -0.62383E-03   952   0.224E-01    0.149E-01
DAV:   6    -0.735392781462E+03    0.17471E-03   -0.21819E-03  1000   0.121E-01    0.738E-02
DAV:   7    -0.735392790177E+03   -0.87145E-05   -0.27683E-04   616   0.586E-02
   1 F= -.73539279E+03 E0= -.73539279E+03  d E =-.113849E-17  mag=     4.0000

  free  energy   TOTEN  =      -735.39279018 eV
  energy  without entropy=     -735.39279018  energy(sigma->0) =     -735.39279018
```

It has 2 electrons more than the nominal charges would give. It started from PET-MAD's structure, with the bonds round one or two ions bent to hold the extra charge, slightly shaken. In 13 steps F fell by 3.50 eV, E0 ended at −735.3928 eV, and the largest force ended at 0.026 eV/Å. The cell's moment is 4.00 μB, against 4.00 without the defect. The relaxation and the second sampling of k took 18 min of wall time on 16 CPU cores.

Its atoms are O 1 to 36, Ti 37 to 42, Ge 43 to 47, Sr 48 to 58 and Ru 59 to 60. These are the relaxed atoms nearest to the defect, and any others that moved far, with the moments that VASP found in their spheres.

| Atom | From the defect (Å) | Offset x, y, z (Å) | Moved (Å) | Moment (μB) |
|---|---|---|---|---|
| Ge47 (the defect's) | 0.00 | 0.00 0.00 0.00 | 0.69 | 0.00 |
| O1 | 2.05 | −0.43 0.75 1.85 | 0.14 | 0.00 |
| O35 | 2.06 | 0.30 2.03 −0.19 | 0.15 | 0.00 |
| O36 | 2.06 | −1.91 0.76 −0.20 | 0.15 | 0.00 |
| Ge46 | 2.74 | −1.30 2.23 0.91 | 0.10 | 0.00 |
| O3 | 2.86 | −0.48 −1.97 2.02 | 0.05 | 0.14 |
| O2 | 2.87 | 1.96 −0.57 2.01 | 0.06 | 0.00 |
| O9 | 2.88 | 1.15 0.86 −2.50 | 0.07 | 0.02 |
| O10 | 2.88 | 2.76 0.81 −0.22 | 0.05 | 0.01 |
| O4 | 2.90 | −2.13 −1.95 −0.27 | 0.08 | 0.04 |
| O20 | 2.91 | −1.34 −0.57 −2.52 | 0.06 | 0.04 |
| Ti38 | 3.21 | 1.95 2.13 −1.39 | 0.07 | 0.00 |
| Ti37 | 3.23 | 0.38 −0.60 3.15 | 0.06 | −0.01 |
| Ti40 | 3.25 | −2.87 −0.62 −1.40 | 0.07 | −0.01 |

These pairs are much closer than any of their kind in the perfect crystal: Ge–Ge at 2.74 Å, Ti–Ge at 3.21 Å, Ti–Ge at 3.23 Å and Ti–Ge at 3.25 Å.

VASP's levels round the last filled one were these, in eV.

```
 spin component 1
 k-point     1 :       0.1470    0.1870    0.2500
  band No.  band energies     occupation
    208       3.5178      1.00000
    209       3.5592      1.00000
    210       3.5937      1.00000
    211       3.7019      1.00000
    212       4.0137      1.00000
    213       4.0395      1.00000
    214       6.9479      0.00000
    215       6.9871      0.00000
    216       7.0087      0.00000
    217       7.0274      0.00000
    218       7.0646      0.00000
    219       7.1020      0.00000
 spin component 2
 k-point     1 :       0.1470    0.1870    0.2500
  band No.  band energies     occupation
    204       3.1624      1.00000
    205       3.2302      1.00000
    206       3.3141      1.00000
    207       3.4909      1.00000
    208       4.4909      1.00000
    209       4.5202      1.00000
    210       5.7476      0.00000
    211       5.7798      0.00000
    212       5.8178      0.00000
    213       5.8527      0.00000
    214       7.0095      0.00000
    215       7.0310      0.00000
```

The mean potential at the atoms differs from the perfect cell's so that +0.072 eV is added to each, and the perfect cell's highest filled level, 4.541 eV, is taken away. The shares are from VASP's projections on the atoms.

| Spin | Band | Level (eV) | Filling | Atoms spanned | Largest shares |
|---|---|---|---|---|---|
| up | 213 | −0.43 | 1.00 | 5.2 | Ru59 40%, Ru60 12%, O4 8% |
| up | 214 | 2.48 | 0.00 | 4.2 | Ti37 46%, Ti40 10%, Ti41 8% |
| down | 209 | 0.05 | 1.00 | 4.7 | Ru59 39%, Ru60 23%, O4 4% |
| down | 210 | 1.28 | 0.00 | 4.3 | Ru60 44%, Ru59 17%, Ti38 5% |

E_defect − E_perfect = −735.3928 − (−742.3800) = 6.987 eV.

With the second sampling of k the same atoms gave this.

```
   1 F= -.73523090E+03 E0= -.73523090E+03  d E =-.175019E-11  mag=     4.0000
```

There the difference is −735.2309 − (−742.1869) = 6.956 eV. The error bar is √(0.031² + 0.000²), which is rounded to 0.03 eV.

Against the pure elements, with E_F = 0, E_f = 6.987 + (−14.833) − (−13.785) = 5.94 ± 0.03 eV. It becomes 5.94 + (−7.17) − (−5.76) = 4.53 eV when O-rich and 5.94 + (−4.44) − (−1.23) = 2.73 eV when O-poor. The first start shown for this charge has a formation energy lower by 0.026 eV, and that one counts.

##### Charge −1

VASP printed this energy after each step of the relaxation, in eV, and then these last iterations.

```
   1 F= -.72551212E+03 E0= -.72551212E+03  d E =-.128855E-23  mag=     3.0000
   1 F= -.72822455E+03 E0= -.72822455E+03  d E =-.728225E+03  mag=     2.9999
   2 F= -.72874057E+03 E0= -.72874057E+03  d E =-.728741E+03  mag=     3.0002
   3 F= -.72902277E+03 E0= -.72902277E+03  d E =-.729023E+03  mag=     2.9912
   4 F= -.72941350E+03 E0= -.72941350E+03  d E =-.729414E+03  mag=     2.9020
   5 F= -.72978918E+03 E0= -.72978918E+03  d E =-.729789E+03  mag=     2.9992
   6 F= -.72991157E+03 E0= -.72991157E+03  d E =-.729912E+03  mag=     2.9992
   7 F= -.72996757E+03 E0= -.72996757E+03  d E =-.729968E+03  mag=     3.0005
   8 F= -.73000595E+03 E0= -.73000595E+03  d E =-.730006E+03  mag=     3.0000
   9 F= -.73001625E+03 E0= -.73001625E+03  d E =-.730016E+03  mag=     2.9995
  10 F= -.73003068E+03 E0= -.73003068E+03  d E =-.730031E+03  mag=     3.0005
  11 F= -.73003640E+03 E0= -.73003640E+03  d E =-.730036E+03  mag=     3.0000
  12 F= -.73004537E+03 E0= -.73004537E+03  d E =-.730045E+03  mag=     3.0000
  13 F= -.73005402E+03 E0= -.73005402E+03  d E =-.730054E+03  mag=     3.0000
  14 F= -.73006263E+03 E0= -.73006263E+03  d E =-.730063E+03  mag=     3.0001
  15 F= -.73007240E+03 E0= -.73007240E+03  d E =-.730072E+03  mag=     3.0001
  16 F= -.73008054E+03 E0= -.73008054E+03  d E =-.730081E+03  mag=     3.0002
  17 F= -.73009546E+03 E0= -.73009546E+03  d E =-.730095E+03  mag=     3.0004
  18 F= -.73011741E+03 E0= -.73011741E+03  d E =-.730117E+03  mag=     3.0001
  19 F= -.73013046E+03 E0= -.73013046E+03  d E =-.730130E+03  mag=     3.0000
  20 F= -.73013548E+03 E0= -.73013548E+03  d E =-.730135E+03  mag=     3.0000
  21 F= -.73013893E+03 E0= -.73013893E+03  d E =-.730139E+03  mag=     2.9999
  22 F= -.73013942E+03 E0= -.73013942E+03  d E =-.730139E+03  mag=     2.9999
  23 F= -.73014117E+03 E0= -.73014117E+03  d E =-.730141E+03  mag=     3.0000
   1 F= -.73014096E+03 E0= -.73014096E+03  d E =-.608793E-22  mag=     3.0000

       N       E                     dE             d eps       ncg     rms          rms(c)
...
DAV:   3    -0.730159242886E+03    0.40616E-01   -0.40491E-02  1080   0.845E-01    0.760E-01
DAV:   4    -0.730140432630E+03    0.18810E-01   -0.85086E-02  1040   0.997E-01    0.284E-01
DAV:   5    -0.730141407318E+03   -0.97469E-03   -0.19310E-02   968   0.405E-01    0.250E-01
DAV:   6    -0.730140926326E+03    0.48099E-03   -0.75372E-03  1088   0.221E-01    0.137E-01
DAV:   7    -0.730140970258E+03   -0.43932E-04   -0.12434E-03   996   0.104E-01    0.113E-01
DAV:   8    -0.730140960290E+03    0.99678E-05   -0.52350E-04   784   0.866E-02
   1 F= -.73014096E+03 E0= -.73014096E+03  d E =-.608793E-22  mag=     3.0000

  free  energy   TOTEN  =      -730.14096029 eV
  energy  without entropy=     -730.14096029  energy(sigma->0) =     -730.14096029
```

It has 3 electrons more than the nominal charges would give. It started from the perfect crystal's positions, with the bonds round one or two ions bent to hold the extra charge, slightly shaken. In 25 steps F fell by 4.63 eV, E0 ended at −730.1410 eV, and the largest force ended at 0.044 eV/Å. The cell's moment is 3.00 μB, against 4.00 without the defect. The relaxation and the second sampling of k took 40 min of wall time on 16 CPU cores.

Its atoms are O 1 to 36, Ti 37 to 42, Ge 43 to 47, Sr 48 to 58 and Ru 59 to 60. These are the relaxed atoms nearest to the defect, and any others that moved far, with the moments that VASP found in their spheres.

| Atom | From the defect (Å) | Offset x, y, z (Å) | Moved (Å) | Moment (μB) |
|---|---|---|---|---|
| Ge47 (the defect's) | 0.00 | 0.00 0.00 0.00 | 0.65 | 0.00 |
| O10 | 2.05 | 1.88 0.74 −0.31 | 0.23 | 0.00 |
| O35 | 2.05 | −0.36 2.02 −0.03 | 0.32 | 0.00 |
| O2 | 2.08 | 1.02 −0.31 1.79 | 0.29 | 0.00 |
| O1 | 2.69 | −1.36 0.94 2.12 | 0.18 | 0.01 |
| O9 | 2.74 | 0.36 1.08 −2.49 | 0.16 | 0.00 |
| O12 | 2.79 | 2.04 −1.90 −0.14 | 0.15 | 0.00 |
| Ge43 | 2.94 | 2.75 −0.48 0.91 | 0.04 | 0.00 |
| Ti38 | 2.98 | 1.17 2.33 −1.44 | 0.13 | 0.00 |
| O36 | 3.02 | −2.87 0.94 −0.15 | 0.08 | 0.00 |
| O3 | 3.02 | −1.28 −1.82 2.04 | 0.07 | 0.14 |
| O13 | 3.04 | 0.36 −1.86 −2.38 | 0.09 | 0.04 |
| Ge46 | 3.17 | −2.03 2.26 0.92 | 0.02 | 0.00 |
| Ti37 | 3.24 | −0.47 −0.44 3.17 | 0.07 | −0.01 |

These pairs are much closer than any of their kind in the perfect crystal: Ge–Ge at 2.94 Å, Ti–Ge at 2.98 Å and Ti–Ge at 3.24 Å.

VASP's levels round the last filled one were these, in eV.

```
 spin component 1
 k-point     1 :       0.1470    0.1870    0.2500
  band No.  band energies     occupation
    208       3.5714      1.00000
    209       3.6787      1.00000
    210       3.8243      1.00000
    211       4.1195      1.00000
    212       4.4452      1.00000
    213       4.4854      1.00000
    214       6.9482      0.00000
    215       7.0206      0.00000
    216       7.0379      0.00000
    217       7.0714      0.00000
    218       7.0979      0.00000
    219       7.0999      0.00000
 spin component 2
 k-point     1 :       0.1470    0.1870    0.2500
  band No.  band energies     occupation
    205       3.2298      1.00000
    206       3.2623      1.00000
    207       3.6487      1.00000
    208       4.4948      1.00000
    209       4.7813      1.00000
    210       4.8245      1.00000
    211       5.7882      0.00000
    212       5.8435      0.00000
    213       6.1261      0.00000
    214       6.9644      0.00000
    215       7.0334      0.00000
    216       7.1162      0.00000
```

The mean potential at the atoms differs from the perfect cell's so that +0.027 eV is added to each, and the perfect cell's highest filled level, 4.541 eV, is taken away. The shares are from VASP's projections on the atoms.

| Spin | Band | Level (eV) | Filling | Atoms spanned | Largest shares |
|---|---|---|---|---|---|
| up | 213 | −0.03 | 1.00 | 2.6 | Ru60 61%, O13 7%, O28 5% |
| up | 214 | 2.43 | 0.00 | 2.9 | Ti38 56%, Ti42 13%, Ti37 7% |
| down | 209 | 0.27 | 1.00 | 2.5 | Ru60 63%, O20 5%, O9 4% |
| down | 210 | 0.31 | 1.00 | 2.4 | Ru60 63%, O13 6%, O28 4% |
| down | 211 | 1.27 | 0.00 | 2.5 | Ru59 62%, O3 5%, Ti37 4% |

VASP's potentials at the atoms were these, in eV.

```
       1 -73.6643       2 -74.0699       3 -74.0244       4 -73.7840       5 -73.7679
       6 -73.9460       7 -73.9217       8 -73.9533       9 -73.9002      10 -74.0776
      11 -73.4398      12 -73.5721      13 -73.7581      14 -73.4252      15 -73.4019
      16 -73.5600      17 -73.5792      18 -73.6836      19 -73.4051      20 -73.8055
      21 -73.3720      22 -73.7047      23 -73.5760      24 -73.5769      25 -73.7817
      26 -73.6060      27 -73.5869      28 -73.8367      29 -74.0705      30 -73.8288
      31 -73.6449      32 -73.8070      33 -73.4606      34 -73.3583      35 -74.0540
      36 -73.5323      37 -57.9186      38 -57.7747      39 -57.7057      40 -57.7035
      41 -57.8458      42 -57.7780      43 -36.0116      44 -35.9131      45 -35.9142
      46 -35.9020      47 -35.4650      48 -39.3512      49 -39.2465      50 -39.2310
      51 -39.2615      52 -39.1799      53 -39.1935      54 -39.2229      55 -39.1696
      56 -39.3446      57 -39.1247      58 -39.1793      59 -68.8981      60 -67.7037
```

The point-charge model gives +0.069 eV for the images. Beyond 4.73 Å the 23 far atoms' potentials differ from the model's by −0.017 V, with a scatter of 0.104 V. So E_corr = 0.069 − (−1)(−0.017) = +0.052 eV.

E_defect − E_perfect = −730.1410 − (−742.3800) = 12.239 eV.

With the second sampling of k the same atoms gave this.

```
   1 F= -.73006738E+03 E0= -.73006738E+03  d E =-.250356E-35  mag=     3.0000
```

There the difference is −730.0674 − (−742.1869) = 12.120 eV. The error bar is √(0.119² + 0.104² + 0.001²), which is rounded to 0.16 eV.

Against the pure elements, with E_F = 0, E_f = 12.239 + (0.052) + (−14.833) − (−13.785) + (−1)(4.532) = 6.71 ± 0.16 eV. It becomes 6.71 + (−7.17) − (−5.76) = 5.30 eV when O-rich and 6.71 + (−4.44) − (−1.23) = 3.50 eV when O-poor.

##### Its transition levels

Its lowest states cross where E_F = (5.61 − (5.36))/1 = 0.25 eV, from +2 to +1, E_F = (5.91 − (5.61))/1 = 0.31 eV, from +1 to 0 and E_F = (6.71 − (5.91))/1 = 0.80 eV, from 0 to −1.

#### The Ge-on-Ti antisite, on site Ti2

##### Charge +1

VASP printed this energy after each step of the relaxation, in eV, and then these last iterations.

```
   1 F= -.74201057E+03 E0= -.74201057E+03  d E =-.975746E-17  mag=     5.0000
   1 F= -.74244511E+03 E0= -.74244511E+03  d E =-.742445E+03  mag=     5.0024
   2 F= -.74301592E+03 E0= -.74301592E+03  d E =-.743016E+03  mag=     5.0012
   3 F= -.74300829E+03 E0= -.74300829E+03  d E =-.743008E+03  mag=     4.9917
   4 F= -.74316040E+03 E0= -.74316040E+03  d E =-.743160E+03  mag=     4.9999
   5 F= -.74315359E+03 E0= -.74315359E+03  d E =-.743154E+03  mag=     4.9996
   6 F= -.74316639E+03 E0= -.74316639E+03  d E =-.743166E+03  mag=     4.9997
   1 F= -.74316608E+03 E0= -.74316608E+03  d E =-.150829E-22  mag=     5.0000
   1 F= -.74316662E+03 E0= -.74316662E+03  d E =-.881169E-25  mag=     5.0000

       N       E                     dE             d eps       ncg     rms          rms(c)
...
DAV:   2    -0.743191946634E+03    0.11339E-01   -0.99399E-02   936   0.904E-01    0.926E-01
DAV:   3    -0.743173566236E+03    0.18380E-01   -0.21514E-02  1048   0.570E-01    0.518E-01
DAV:   4    -0.743166296803E+03    0.72694E-02   -0.36465E-02  1064   0.627E-01    0.187E-01
DAV:   5    -0.743166703962E+03   -0.40716E-03   -0.66875E-03  1088   0.243E-01    0.157E-01
DAV:   6    -0.743166608142E+03    0.95821E-04   -0.20444E-03  1016   0.120E-01    0.905E-02
DAV:   7    -0.743166615941E+03   -0.77999E-05   -0.23907E-04   536   0.548E-02
   1 F= -.74316662E+03 E0= -.74316662E+03  d E =-.881169E-25  mag=     5.0000

  free  energy   TOTEN  =      -743.16661594 eV
  energy  without entropy=     -743.16661594  energy(sigma->0) =     -743.16661594
```

It has 1 hole more than the nominal charges would give. It started from the perfect crystal's positions, with the bonds round one or two ions bent to hold the extra charge, slightly shaken. In 9 steps F fell by 1.16 eV, E0 ended at −743.1666 eV, and the largest force ended at 0.029 eV/Å. The cell's moment is 5.00 μB, against 4.00 without the defect. The relaxation and the second sampling of k took 28 min of wall time on 16 CPU cores.

Its atoms are O 1 to 36, Ti 37 to 41, Ge 42 to 46, Sr 47 to 58 and Ru 59 to 60. These are the relaxed atoms nearest to the defect, and any others that moved far, with the moments that VASP found in their spheres.

| Atom | From the defect (Å) | Offset x, y, z (Å) | Moved (Å) | Moment (μB) |
|---|---|---|---|---|
| Ge42 (the defect's) | 0.00 | 0.00 0.00 0.00 | 0.02 | −0.01 |
| O6 | 1.90 | 0.80 1.34 1.09 | 0.04 | 0.12 |
| O9 | 1.91 | −0.80 −1.34 −1.09 | 0.02 | 0.10 |
| O8 | 1.91 | 1.56 −0.01 −1.11 | 0.06 | 0.01 |
| O35 | 1.91 | −1.55 0.01 1.12 | 0.06 | 0.00 |
| O7 | 1.91 | −0.78 1.36 −1.10 | 0.05 | 0.01 |
| O10 | 1.91 | 0.77 −1.36 1.11 | 0.05 | 0.01 |
| Sr48 | 3.31 | 1.57 2.69 −1.13 | 0.04 | 0.00 |
| Sr47 | 3.32 | −1.57 −2.71 1.11 | 0.02 | 0.00 |
| Sr57 | 3.33 | −1.58 2.72 1.10 | 0.03 | 0.00 |
| Sr52 | 3.33 | 0.00 0.00 3.33 | 0.02 | 0.00 |
| Sr49 | 3.34 | 0.01 0.01 −3.34 | 0.02 | 0.00 |
| Sr55 | 3.34 | 3.15 −0.01 1.10 | 0.02 | 0.00 |
| Sr50 | 3.34 | 1.59 −2.72 −1.10 | 0.02 | 0.00 |
| Ru60 | 3.87 | −1.58 −2.74 −2.23 | 0.01 | 2.06 |

VASP's levels round the last filled one were these, in eV.

```
 spin component 1
 k-point     1 :       0.1470    0.1870    0.2500
  band No.  band energies     occupation
    208       3.2363      1.00000
    209       3.2668      1.00000
    210       3.3621      1.00000
    211       3.5393      1.00000
    212       3.5777      1.00000
    213       3.9271      1.00000
    214       6.6944      0.00000
    215       6.9129      0.00000
    216       6.9365      0.00000
    217       6.9545      0.00000
    218       7.0198      0.00000
    219       7.0368      0.00000
 spin component 2
 k-point     1 :       0.1470    0.1870    0.2500
  band No.  band energies     occupation
    203       3.0741      1.00000
    204       3.1212      1.00000
    205       3.2208      1.00000
    206       3.2914      1.00000
    207       3.3944      1.00000
    208       4.4668      1.00000
    209       5.2954      0.00000
    210       5.3957      0.00000
    211       5.4043      0.00000
    212       5.7728      0.00000
    213       5.8948      0.00000
    214       6.9541      0.00000
```

The mean potential at the atoms differs from the perfect cell's so that +0.065 eV is added to each, and the perfect cell's highest filled level, 4.541 eV, is taken away. The shares are from VASP's projections on the atoms.

| Spin | Band | Level (eV) | Filling | Atoms spanned | Largest shares |
|---|---|---|---|---|---|
| up | 213 | −0.55 | 1.00 | 3.7 | Ru59 50%, O4 8%, O5 8% |
| up | 214 | 2.22 | 0.00 | 6.8 | Ru60 35%, Ti39 7%, Ge42 7% |
| down | 208 | −0.01 | 1.00 | 2.8 | Ru59 59%, O32 6%, O25 5% |
| down | 209 | 0.82 | 0.00 | 3.2 | Ru60 54%, Ru59 13%, O9 4% |
| down | 210 | 0.92 | 0.00 | 2.5 | Ru60 62%, O13 5%, O28 4% |
| down | 211 | 0.93 | 0.00 | 2.5 | Ru60 62%, O13 5%, O28 4% |

VASP's potentials at the atoms were these, in eV.

```
       1 -73.5765       2 -73.7568       3 -74.0684       4 -73.8829       5 -73.8744
       6 -74.0203       7 -73.4303       8 -73.4218       9 -74.0488      10 -73.4367
      11 -73.6898      12 -73.5892      13 -74.0627      14 -73.5584      15 -73.5631
      16 -73.5236      17 -73.4578      18 -73.7715      19 -73.5710      20 -74.0475
      21 -73.5983      22 -73.6016      23 -73.5830      24 -73.5587      25 -73.9533
      26 -73.4765      27 -73.5652      28 -74.0154      29 -74.0062      30 -74.1192
      31 -73.5475      32 -73.8211      33 -73.7687      34 -73.6909      35 -73.4298
      36 -73.5537      37 -58.0585      38 -57.9693      39 -57.9641      40 -57.9631
      41 -57.9834      42 -36.1905      43 -35.9498      44 -35.9172      45 -35.9229
      46 -35.9376      47 -39.1109      48 -39.1076      49 -39.0338      50 -39.0508
      51 -39.1755      52 -39.0589      53 -39.1120      54 -39.1435      55 -39.0484
      56 -39.1654      57 -39.0689      58 -39.0199      59 -69.0683      60 -70.2145
```

The point-charge model gives +0.069 eV for the images. Beyond 4.73 Å the 15 far atoms' potentials differ from the model's by +0.086 V, with a scatter of 0.101 V. So E_corr = 0.069 − (+1)(0.086) = −0.016 eV.

E_defect − E_perfect = −743.1666 − (−742.3800) = −0.787 eV.

With the second sampling of k the same atoms gave this.

```
   1 F= -.74289999E+03 E0= -.74289999E+03  d E =-.224852E-23  mag=     4.9999
```

There the difference is −742.9000 − (−742.1869) = −0.713 eV. The error bar is √(0.074² + 0.101² + 0.001²), which is rounded to 0.13 eV.

Against the pure elements, with E_F = 0, E_f = −0.787 + (−0.016) + (−12.696) − (−13.785) + (+1)(4.532) = 4.82 ± 0.13 eV. It becomes 4.82 + (−10.64) − (−5.76) = −0.06 eV when O-rich and 4.82 + (−6.11) − (−1.23) = −0.07 eV when O-poor.

##### Charge 0

VASP printed this energy after each step of the relaxation, in eV, and then these last iterations.

```
   1 F= -.73816848E+03 E0= -.73816848E+03  d E =-.213800E-13  mag=     3.9995
   1 F= -.73817254E+03 E0= -.73817254E+03  d E =-.738173E+03  mag=     4.0000
   2 F= -.73825242E+03 E0= -.73825242E+03  d E =-.738252E+03  mag=     4.0000
   3 F= -.73824821E+03 E0= -.73824821E+03  d E =-.738248E+03  mag=     4.0000
   4 F= -.73826237E+03 E0= -.73826237E+03  d E =-.738262E+03  mag=     4.0000
   5 F= -.73826092E+03 E0= -.73826092E+03  d E =-.738261E+03  mag=     4.0000
   6 F= -.73826324E+03 E0= -.73826324E+03  d E =-.738263E+03  mag=     4.0000
   1 F= -.73826273E+03 E0= -.73826273E+03  d E =-.562648E-28  mag=     4.0000

       N       E                     dE             d eps       ncg     rms          rms(c)
...
DAV:   2    -0.738298356569E+03    0.13394E-01   -0.13894E-01   936   0.107E+00    0.978E-01
DAV:   3    -0.738275309793E+03    0.23047E-01   -0.21459E-02   976   0.604E-01    0.600E-01
DAV:   4    -0.738262048317E+03    0.13261E-01   -0.53339E-02  1000   0.817E-01    0.210E-01
DAV:   5    -0.738263007655E+03   -0.95934E-03   -0.14099E-02   968   0.328E-01    0.199E-01
DAV:   6    -0.738262731865E+03    0.27579E-03   -0.33475E-03  1224   0.152E-01    0.120E-01
DAV:   7    -0.738262733277E+03   -0.14127E-05   -0.43408E-04   696   0.643E-02
   1 F= -.73826273E+03 E0= -.73826273E+03  d E =-.562648E-28  mag=     4.0000

  free  energy   TOTEN  =      -738.26273328 eV
  energy  without entropy=     -738.26273328  energy(sigma->0) =     -738.26273328
```

At this charge every ion could keep its nominal one. It started from PET-MAD's structure, slightly shaken. In 8 steps F fell by 0.09 eV, E0 ended at −738.2627 eV, and the largest force ended at 0.049 eV/Å. The cell's moment is 4.00 μB, against 4.00 without the defect. The relaxation and the second sampling of k took 10 min of wall time on 16 CPU cores.

Its atoms are O 1 to 36, Ti 37 to 41, Ge 42 to 46, Sr 47 to 58 and Ru 59 to 60. These are the relaxed atoms nearest to the defect, and any others that moved far, with the moments that VASP found in their spheres.

| Atom | From the defect (Å) | Offset x, y, z (Å) | Moved (Å) | Moment (μB) |
|---|---|---|---|---|
| Ge42 (the defect's) | 0.00 | 0.00 0.00 0.00 | 0.03 | 0.00 |
| O9 | 1.86 | −0.78 −1.31 −1.06 | 0.05 | 0.03 |
| O6 | 1.90 | 0.81 1.34 1.08 | 0.04 | 0.12 |
| O7 | 1.92 | −0.77 1.38 −1.09 | 0.04 | 0.01 |
| O10 | 1.92 | 0.78 −1.35 1.12 | 0.04 | 0.01 |
| O35 | 1.92 | −1.55 0.03 1.13 | 0.05 | 0.00 |
| O8 | 1.92 | 1.57 0.01 −1.11 | 0.05 | 0.00 |
| Sr47 | 3.31 | −1.57 −2.70 1.10 | 0.03 | 0.00 |
| Sr49 | 3.32 | 0.01 0.00 −3.32 | 0.03 | 0.00 |
| Sr50 | 3.32 | 1.58 −2.71 −1.10 | 0.03 | 0.00 |
| Sr58 | 3.33 | −3.14 −0.01 −1.10 | 0.03 | 0.00 |
| Sr48 | 3.33 | 1.57 2.71 −1.13 | 0.02 | 0.00 |
| Sr52 | 3.34 | −0.01 −0.01 3.34 | 0.01 | 0.00 |
| Sr57 | 3.34 | −1.58 2.72 1.11 | 0.01 | 0.00 |

VASP's levels round the last filled one were these, in eV.

```
 spin component 1
 k-point     1 :       0.1470    0.1870    0.2500
  band No.  band energies     occupation
    208       3.4716      1.00000
    209       3.5145      1.00000
    210       3.5600      1.00000
    211       3.6217      1.00000
    212       4.0206      1.00000
    213       4.0559      1.00000
    214       6.9304      0.00000
    215       7.0122      0.00000
    216       7.0331      0.00000
    217       7.0866      0.00000
    218       7.1074      0.00000
    219       7.1252      0.00000
 spin component 2
 k-point     1 :       0.1470    0.1870    0.2500
  band No.  band energies     occupation
    204       3.1415      1.00000
    205       3.2435      1.00000
    206       3.3023      1.00000
    207       3.4035      1.00000
    208       4.4912      1.00000
    209       4.5305      1.00000
    210       5.7410      0.00000
    211       5.8086      0.00000
    212       5.8319      0.00000
    213       5.8962      0.00000
    214       7.0171      0.00000
    215       7.0684      0.00000
```

The mean potential at the atoms differs from the perfect cell's so that +0.016 eV is added to each, and the perfect cell's highest filled level, 4.541 eV, is taken away. The shares are from VASP's projections on the atoms.

| Spin | Band | Level (eV) | Filling | Atoms spanned | Largest shares |
|---|---|---|---|---|---|
| up | 213 | −0.47 | 1.00 | 4.2 | Ru60 46%, O30 8%, Ru59 8% |
| up | 214 | 2.41 | 0.00 | 11.6 | Ti38 17%, Ti39 13%, Ru60 13% |
| down | 209 | 0.01 | 1.00 | 2.9 | Ru60 57%, O9 7%, Ru59 6% |
| down | 210 | 1.22 | 0.00 | 4.5 | Ru59 39%, Ru60 24%, Ti40 8% |

E_defect − E_perfect = −738.2627 − (−742.3800) = 4.117 eV.

With the second sampling of k the same atoms gave this.

```
   1 F= -.73800043E+03 E0= -.73800043E+03  d E =-.200755E-11  mag=     3.9999
```

There the difference is −738.0004 − (−742.1869) = 4.186 eV. The error bar is √(0.069² + 0.001²), which is rounded to 0.07 eV.

Against the pure elements, with E_F = 0, E_f = 4.117 + (−12.696) − (−13.785) = 5.21 ± 0.07 eV. It becomes 5.21 + (−10.64) − (−5.76) = 0.33 eV when O-rich and 5.21 + (−6.11) − (−1.23) = 0.32 eV when O-poor.

##### Charge −1

VASP printed this energy after each step of the relaxation, in eV, and then these last iterations.

```
   1 F= -.72969071E+03 E0= -.72969071E+03  d E =-.981086E-24  mag=     3.0007
   1 F= -.73237366E+03 E0= -.73237366E+03  d E =-.732374E+03  mag=     3.0002
   2 F= -.73107457E+03 E0= -.73107457E+03  d E =-.731075E+03  mag=     2.9993
   3 F= -.73279166E+03 E0= -.73279166E+03  d E =-.732792E+03  mag=     3.0000
   4 F= -.73281639E+03 E0= -.73281639E+03  d E =-.732816E+03  mag=     3.0003
   5 F= -.73287315E+03 E0= -.73287315E+03  d E =-.732873E+03  mag=     3.0002
   6 F= -.73289459E+03 E0= -.73289459E+03  d E =-.732895E+03  mag=     3.0003
   7 F= -.73290505E+03 E0= -.73290505E+03  d E =-.732905E+03  mag=     3.0000
   8 F= -.73290791E+03 E0= -.73290791E+03  d E =-.732908E+03  mag=     2.9998
   9 F= -.73291084E+03 E0= -.73291084E+03  d E =-.732911E+03  mag=     3.0000
  10 F= -.73291099E+03 E0= -.73291099E+03  d E =-.732911E+03  mag=     3.0000
  11 F= -.73291244E+03 E0= -.73291244E+03  d E =-.732912E+03  mag=     3.0000
  12 F= -.73291244E+03 E0= -.73291244E+03  d E =-.732912E+03  mag=     2.9999
  13 F= -.73291461E+03 E0= -.73291461E+03  d E =-.732915E+03  mag=     3.0002
  14 F= -.73291765E+03 E0= -.73291765E+03  d E =-.732918E+03  mag=     3.0004
  15 F= -.73292321E+03 E0= -.73292321E+03  d E =-.732923E+03  mag=     2.9998
  16 F= -.73292202E+03 E0= -.73292202E+03  d E =-.732922E+03  mag=     2.9999
  17 F= -.73292868E+03 E0= -.73292868E+03  d E =-.732929E+03  mag=     3.0000
  18 F= -.73292953E+03 E0= -.73292953E+03  d E =-.732930E+03  mag=     3.0001
   1 F= -.73293041E+03 E0= -.73293041E+03  d E =-.186694E-14  mag=     3.0000
   1 F= -.73278164E+03 E0= -.73278164E+03  d E =-.156483E-18  mag=     3.0000
   1 F= -.73293073E+03 E0= -.73293073E+03  d E =-.335666E-13  mag=     3.0000

       N       E                     dE             d eps       ncg     rms          rms(c)
...
DAV:   9    -0.732929982963E+03    0.69086E-02   -0.92724E-02  1040   0.931E-01    0.541E-01
DAV:  10    -0.732930238875E+03   -0.25591E-03   -0.26237E-02  1168   0.515E-01    0.212E-01
DAV:  11    -0.732930581886E+03   -0.34301E-03   -0.52779E-03  1064   0.186E-01    0.170E-01
DAV:  12    -0.732930568031E+03    0.13855E-04   -0.16668E-03  1104   0.126E-01    0.122E-01
DAV:  13    -0.732930715774E+03   -0.14774E-03   -0.82443E-04   936   0.743E-02    0.593E-02
DAV:  14    -0.732930733904E+03   -0.18131E-04   -0.13338E-04   568   0.360E-02
   1 F= -.73293073E+03 E0= -.73293073E+03  d E =-.335666E-13  mag=     3.0000

  free  energy   TOTEN  =      -732.93073390 eV
  energy  without entropy=     -732.93073390  energy(sigma->0) =     -732.93073390
```

It has 1 electron more than the nominal charges would give. It started from the perfect crystal's positions, with the bonds round one or two ions bent to hold the extra charge, slightly shaken. In 22 steps F fell by 3.24 eV, E0 ended at −732.9307 eV, and the largest force ended at 0.039 eV/Å. The cell's moment is 3.00 μB, against 4.00 without the defect. The relaxation and the second sampling of k took 28 min of wall time on 16 CPU cores.

Its atoms are O 1 to 36, Ti 37 to 41, Ge 42 to 46, Sr 47 to 58 and Ru 59 to 60. These are the relaxed atoms nearest to the defect, and any others that moved far, with the moments that VASP found in their spheres.

| Atom | From the defect (Å) | Offset x, y, z (Å) | Moved (Å) | Moment (μB) |
|---|---|---|---|---|
| Ge42 (the defect's) | 0.00 | 0.00 0.00 0.00 | 0.02 | 0.00 |
| O9 | 1.86 | −0.90 −1.29 −0.99 | 0.17 | 0.04 |
| O6 | 1.90 | 0.91 1.32 1.03 | 0.14 | 0.10 |
| O10 | 1.92 | 0.78 −1.36 1.10 | 0.05 | 0.01 |
| O7 | 1.92 | −0.76 1.39 −1.08 | 0.06 | 0.01 |
| O35 | 1.92 | −1.50 0.11 1.20 | 0.13 | 0.00 |
| O8 | 1.92 | 1.52 −0.08 −1.18 | 0.15 | 0.00 |
| Sr47 | 3.32 | −1.58 −2.71 1.10 | 0.02 | 0.00 |
| Sr50 | 3.32 | 1.57 −2.71 −1.10 | 0.03 | 0.00 |
| Sr49 | 3.33 | 0.00 0.00 −3.33 | 0.03 | 0.00 |
| Sr58 | 3.33 | −3.15 0.00 −1.10 | 0.02 | 0.00 |
| Sr52 | 3.34 | 0.00 −0.01 3.34 | 0.01 | 0.00 |
| Sr57 | 3.35 | −1.59 2.73 1.10 | 0.02 | 0.00 |
| Sr48 | 3.35 | 1.59 2.73 −1.12 | 0.02 | 0.00 |
| Ru60 | 3.87 | −1.56 −2.74 −2.24 | 0.01 | 0.88 |

VASP's levels round the last filled one were these, in eV.

```
 spin component 1
 k-point     1 :       0.1470    0.1870    0.2500
  band No.  band energies     occupation
    208       3.5347      1.00000
    209       3.5835      1.00000
    210       3.9343      1.00000
    211       4.0091      1.00000
    212       4.4963      1.00000
    213       4.5831      1.00000
    214       7.0213      0.00000
    215       7.0694      0.00000
    216       7.1067      0.00000
    217       7.1647      0.00000
    218       7.1998      0.00000
    219       7.2110      0.00000
 spin component 2
 k-point     1 :       0.1470    0.1870    0.2500
  band No.  band energies     occupation
    205       3.2097      1.00000
    206       3.2821      1.00000
    207       3.3782      1.00000
    208       4.4786      1.00000
    209       4.8533      1.00000
    210       4.9535      1.00000
    211       5.8157      0.00000
    212       5.8314      0.00000
    213       6.2208      0.00000
    214       7.0633      0.00000
    215       7.1485      0.00000
    216       7.1654      0.00000
```

The mean potential at the atoms differs from the perfect cell's so that −0.030 eV is added to each, and the perfect cell's highest filled level, 4.541 eV, is taken away. The shares are from VASP's projections on the atoms.

| Spin | Band | Level (eV) | Filling | Atoms spanned | Largest shares |
|---|---|---|---|---|---|
| up | 213 | 0.01 | 1.00 | 3 | Ru60 56%, O13 7%, Ru59 5% |
| up | 214 | 2.45 | 0.00 | 8.3 | Ti40 23%, Ti38 14%, Ru59 14% |
| down | 209 | 0.28 | 1.00 | 2.5 | Ru60 63%, O9 6%, Ru59 5% |
| down | 210 | 0.38 | 1.00 | 3.3 | Ru60 53%, Ru59 11%, O13 6% |
| down | 211 | 1.24 | 0.00 | 2.4 | Ru59 64%, O3 5%, Ru60 5% |

VASP's potentials at the atoms were these, in eV.

```
       1 -73.5585       2 -73.4963       3 -74.0861       4 -73.7704       5 -73.7485
       6 -73.9977       7 -73.4502       8 -73.4425       9 -73.6106      10 -73.4467
      11 -73.4166      12 -73.5920      13 -73.7775      14 -73.5276      15 -73.5531
      16 -73.5408      17 -73.4316      18 -73.6853      19 -73.5539      20 -73.6918
      21 -73.5631      22 -73.5526      23 -73.5433      24 -73.5686      25 -73.8205
      26 -73.4318      27 -73.5651      28 -73.8463      29 -73.8268      30 -73.8814
      31 -73.5418      32 -73.8380      33 -73.5448      34 -73.5152      35 -73.4120
      36 -73.5019      37 -57.8043      38 -57.8115      39 -57.7297      40 -57.7857
      41 -57.8149      42 -36.1519      43 -35.9232      44 -35.9401      45 -35.9463
      46 -35.9116      47 -39.2436      48 -39.2728      49 -39.1901      50 -39.1853
      51 -39.3265      52 -39.1378      53 -39.2512      54 -39.2194      55 -39.1356
      56 -39.3238      57 -39.1180      58 -39.1261      59 -68.8762      60 -67.6647
```

The point-charge model gives +0.069 eV for the images. Beyond 4.73 Å the 15 far atoms' potentials differ from the model's by −0.022 V, with a scatter of 0.067 V. So E_corr = 0.069 − (−1)(−0.022) = +0.048 eV.

E_defect − E_perfect = −732.9307 − (−742.3800) = 9.449 eV.

With the second sampling of k the same atoms gave this.

```
   1 F= -.73262534E+03 E0= -.73262534E+03  d E =-.159714E-23  mag=     3.0000
```

There the difference is −732.6253 − (−742.1869) = 9.562 eV. The error bar is √(0.112² + 0.067² + 0.001²), which is rounded to 0.13 eV.

Against the pure elements, with E_F = 0, E_f = 9.449 + (0.048) + (−12.696) − (−13.785) + (−1)(4.532) = 6.05 ± 0.13 eV. It becomes 6.05 + (−10.64) − (−5.76) = 1.18 eV when O-rich and 6.05 + (−6.11) − (−1.23) = 1.17 eV when O-poor.

##### Charge −2, started with one Ge reduced by two

VASP printed this energy after each step of the relaxation, in eV, and then these last iterations.

```
   1 F= -.71794147E+03 E0= -.71794147E+03  d E =-.109482E-19  mag=     4.0000
   1 F= -.72481509E+03 E0= -.72481509E+03  d E =-.724815E+03  mag=     2.0000
   1 F= -.72684814E+03 E0= -.72684814E+03  d E =-.172714E-36  mag=     2.0000
   1 F= -.72724278E+03 E0= -.72724278E+03  d E =-.885942E-11  mag=     2.0000
   1 F= -.72721090E+03 E0= -.72721090E+03  d E =-.804442E-29  mag=     2.0000
   1 F= -.72750617E+03 E0= -.72750617E+03  d E =-.270142E-42  mag=     2.0000
   1 F= -.72750054E+03 E0= -.72750054E+03  d E =-.459405E-49  mag=     2.0000
   1 F= -.72756623E+03 E0= -.72756623E+03  d E =-.100169E-50  mag=     2.0000
   1 F= -.72755776E+03 E0= -.72755776E+03  d E =-.104735E-50  mag=     2.0000
   1 F= -.72757270E+03 E0= -.72757270E+03  d E =-.123155E-48  mag=     2.0000
   1 F= -.72756943E+03 E0= -.72756943E+03  d E =-.115074E-48  mag=     2.0000
   1 F= -.72757466E+03 E0= -.72757466E+03  d E =-.415976E-50  mag=     2.0000

       N       E                     dE             d eps       ncg     rms          rms(c)
...
DAV:   3    -0.727605400084E+03    0.58757E-01   -0.67036E-02  1176   0.111E+00    0.105E+00
DAV:   4    -0.727574345638E+03    0.31054E-01   -0.15338E-01  1208   0.140E+00    0.395E-01
DAV:   5    -0.727575510828E+03   -0.11652E-02   -0.32145E-02  1008   0.491E-01    0.354E-01
DAV:   6    -0.727574728192E+03    0.78264E-03   -0.13572E-02  1288   0.287E-01    0.176E-01
DAV:   7    -0.727574771743E+03   -0.43551E-04   -0.14091E-03  1028   0.115E-01    0.143E-01
DAV:   8    -0.727574662782E+03    0.10896E-03   -0.57072E-04   784   0.970E-02
   1 F= -.72757466E+03 E0= -.72757466E+03  d E =-.415976E-50  mag=     2.0000

  free  energy   TOTEN  =      -727.57466278 eV
  energy  without entropy=     -727.57466278  energy(sigma->0) =     -727.57466278
```

It has 2 electrons more than the nominal charges would give. It started from the atoms of charge −1, with that cation's neighbours pushed out. In 12 steps F fell by 9.63 eV, E0 ended at −727.5747 eV, and the largest force ended at 0.035 eV/Å. The cell's moment is 2.00 μB, against 4.00 without the defect. The relaxation and the second sampling of k took 34 min of wall time on 16 CPU cores.

Its atoms are O 1 to 36, Ti 37 to 41, Ge 42 to 46, Sr 47 to 58 and Ru 59 to 60. These are the relaxed atoms nearest to the defect, and any others that moved far, with the moments that VASP found in their spheres.

| Atom | From the defect (Å) | Offset x, y, z (Å) | Moved (Å) | Moment (μB) |
|---|---|---|---|---|
| Ge42 (the defect's) | 0.00 | 0.00 0.00 0.00 | 0.01 | 0.00 |
| O6 | 1.85 | 0.92 1.27 0.97 | 0.21 | 0.03 |
| O9 | 1.86 | −0.94 −1.29 −0.95 | 0.22 | 0.04 |
| O7 | 1.93 | −0.77 1.39 −1.09 | 0.04 | 0.00 |
| O10 | 1.93 | 0.76 −1.39 1.10 | 0.08 | 0.00 |
| O8 | 1.93 | 1.49 −0.12 −1.22 | 0.21 | 0.00 |
| O35 | 1.93 | −1.50 0.13 1.21 | 0.15 | 0.00 |
| Sr50 | 3.33 | 1.58 −2.72 −1.11 | 0.02 | 0.00 |
| Sr57 | 3.33 | −1.56 2.73 1.11 | 0.03 | 0.00 |
| Sr52 | 3.34 | 0.01 0.00 3.34 | 0.03 | 0.00 |
| Sr48 | 3.34 | 1.58 2.73 −1.10 | 0.03 | 0.00 |
| Sr49 | 3.34 | 0.00 0.00 −3.34 | 0.03 | 0.00 |
| Sr47 | 3.34 | −1.59 −2.72 1.11 | 0.02 | 0.00 |
| Sr58 | 3.34 | −3.16 0.00 −1.11 | 0.01 | 0.00 |
| Ru60 | 3.86 | −1.56 −2.73 −2.24 | 0.01 | 0.86 |

VASP's levels round the last filled one were these, in eV.

```
 spin component 1
 k-point     1 :       0.1470    0.1870    0.2500
  band No.  band energies     occupation
    208       3.9057      1.00000
    209       4.0065      1.00000
    210       4.4012      1.00000
    211       4.5713      1.00000
    212       4.6187      1.00000
    213       4.7717      1.00000
    214       7.1111      0.00000
    215       7.1660      0.00000
    216       7.1897      0.00000
    217       7.2210      0.00000
    218       7.2364      0.00000
    219       7.2791      0.00000
 spin component 2
 k-point     1 :       0.1470    0.1870    0.2500
  band No.  band energies     occupation
    206       3.2861      1.00000
    207       3.3507      1.00000
    208       4.7256      1.00000
    209       4.8454      1.00000
    210       4.9284      1.00000
    211       5.0966      1.00000
    212       6.2471      0.00000
    213       6.2847      0.00000
    214       7.1243      0.00000
    215       7.1993      0.00000
    216       7.2122      0.00000
    217       7.2315      0.00000
```

The mean potential at the atoms differs from the perfect cell's so that −0.077 eV is added to each, and the perfect cell's highest filled level, 4.541 eV, is taken away. The shares are from VASP's projections on the atoms.

| Spin | Band | Level (eV) | Filling | Atoms spanned | Largest shares |
|---|---|---|---|---|---|
| up | 213 | 0.15 | 1.00 | 4.7 | Ru59 33%, Ru60 31%, O5 5% |
| up | 214 | 2.49 | 0.00 | 3 | Ti40 52%, Ti38 26%, Ti41 6% |
| down | 208 | 0.11 | 1.00 | 4.3 | Ru59 34%, Ru60 33%, O28 4% |
| down | 209 | 0.23 | 1.00 | 2.5 | Ru60 62%, Ru59 6%, O9 6% |
| down | 210 | 0.31 | 1.00 | 2.5 | Ru59 62%, O6 6%, O3 5% |
| down | 211 | 0.48 | 1.00 | 4.4 | Ru60 33%, Ru59 33%, O5 4% |
| down | 212 | 1.63 | 0.00 | 3.5 | Ru60 50%, Ru59 11%, Ti38 8% |

VASP's potentials at the atoms were these, in eV.

```
       1 -73.5214       2 -73.4986       3 -73.8271       4 -73.6809       5 -73.7579
       6 -73.5953       7 -73.4446       8 -73.4377       9 -73.6375      10 -73.4420
      11 -73.4269      12 -73.6125      13 -73.7885      14 -73.5122      15 -73.5548
      16 -73.5710      17 -73.4324      18 -73.4986      19 -73.4546      20 -73.6478
      21 -73.5128      22 -73.5024      23 -73.5254      24 -73.5351      25 -73.7308
      26 -73.4295      27 -73.5292      28 -73.7174      29 -73.7680      30 -73.8583
      31 -73.5612      32 -73.8273      33 -73.5625      34 -73.5496      35 -73.4248
      36 -73.4780      37 -57.6677      38 -57.7793      39 -57.5697      40 -57.6223
      41 -57.7803      42 -36.1118      43 -35.9363      44 -35.9283      45 -35.9398
      46 -35.9244      47 -39.3107      48 -39.3488      49 -39.2176      50 -39.2123
      51 -39.4109      52 -39.2033      53 -39.2733      54 -39.2970      55 -39.1906
      56 -39.3863      57 -39.1994      58 -39.1612      59 -67.5200      60 -67.5727
```

The point-charge model gives +0.277 eV for the images. Beyond 4.73 Å the 15 far atoms' potentials differ from the model's by −0.088 V, with a scatter of 0.133 V. So E_corr = 0.277 − (−2)(−0.088) = +0.102 eV.

E_defect − E_perfect = −727.5747 − (−742.3800) = 14.805 eV.

With the second sampling of k the same atoms gave this.

```
   1 F= -.72736514E+03 E0= -.72736514E+03  d E =-.634023E-15  mag=     2.0000
```

There the difference is −727.3651 − (−742.1869) = 14.822 eV. The error bar is √(0.016² + 0.266² + 0.001²), which is rounded to 0.27 eV.

Against the pure elements, with E_F = 0, E_f = 14.805 + (0.102) + (−12.696) − (−13.785) + (−2)(4.532) = 6.93 ± 0.27 eV. It becomes 6.93 + (−10.64) − (−5.76) = 2.05 eV when O-rich and 6.93 + (−6.11) − (−1.23) = 2.05 eV when O-poor.

##### Its transition levels

Its lowest states cross where E_F = (5.21 − (4.82))/1 = 0.39 eV, from +1 to 0, E_F = (6.05 − (5.21))/1 = 0.85 eV, from 0 to −1 and E_F = (6.93 − (6.05))/1 = 0.88 eV, from −1 to −2.

#### The Ge-on-Ru antisite, on site Ru1

##### Charge +1

VASP printed this energy after each step of the relaxation, in eV, and then these last iterations.

```
   1 F= -.73861127E+03 E0= -.73861127E+03  d E =-.691231E-19  mag=     2.9999
   1 F= -.73871054E+03 E0= -.73871054E+03  d E =-.738711E+03  mag=     3.0000
   2 F= -.73934968E+03 E0= -.73934968E+03  d E =-.739350E+03  mag=     3.0005
   3 F= -.73935229E+03 E0= -.73935229E+03  d E =-.739352E+03  mag=     2.9997
   4 F= -.73954521E+03 E0= -.73954521E+03  d E =-.739545E+03  mag=     2.9999
   5 F= -.73953952E+03 E0= -.73953952E+03  d E =-.739540E+03  mag=     3.0000
   6 F= -.73954965E+03 E0= -.73954965E+03  d E =-.739550E+03  mag=     3.0001
   7 F= -.73954932E+03 E0= -.73954932E+03  d E =-.739549E+03  mag=     2.9999
   8 F= -.73955015E+03 E0= -.73955015E+03  d E =-.739550E+03  mag=     2.9999
   9 F= -.73954987E+03 E0= -.73954987E+03  d E =-.739550E+03  mag=     3.0002
  10 F= -.73955030E+03 E0= -.73955030E+03  d E =-.739550E+03  mag=     3.0002
   1 F= -.73955011E+03 E0= -.73955011E+03  d E =-.941101E-15  mag=     3.0000

       N       E                     dE             d eps       ncg     rms          rms(c)
...
DAV:   3    -0.739561582747E+03    0.17116E-01   -0.15524E-02  1104   0.577E-01    0.535E-01
DAV:   4    -0.739549890545E+03    0.11692E-01   -0.49277E-02  1040   0.859E-01    0.203E-01
DAV:   5    -0.739550720023E+03   -0.82948E-03   -0.14812E-02  1000   0.328E-01    0.212E-01
DAV:   6    -0.739550124000E+03    0.59602E-03   -0.40601E-03   976   0.180E-01    0.120E-01
DAV:   7    -0.739550169161E+03   -0.45161E-04   -0.12724E-03  1016   0.107E-01    0.854E-02
DAV:   8    -0.739550111265E+03    0.57896E-04   -0.33809E-04   640   0.873E-02
   1 F= -.73955011E+03 E0= -.73955011E+03  d E =-.941101E-15  mag=     3.0000

  free  energy   TOTEN  =      -739.55011127 eV
  energy  without entropy=     -739.55011127  energy(sigma->0) =     -739.55011127
```

It has 1 hole more than the nominal charges would give. It started from the perfect crystal's positions, with the bonds round one or two ions bent to hold the extra charge, slightly shaken. In 12 steps F fell by 0.94 eV, E0 ended at −739.5501 eV, and the largest force ended at 0.025 eV/Å. The cell's moment is 3.00 μB, against 4.00 without the defect. The relaxation and the second sampling of k took 14 min of wall time on 16 CPU cores.

Its atoms are O 1 to 36, Ti 37 to 42, Ge 43 to 47, Sr 48 to 59 and Ru 60. These are the relaxed atoms nearest to the defect, and any others that moved far, with the moments that VASP found in their spheres.

| Atom | From the defect (Å) | Offset x, y, z (Å) | Moved (Å) | Moment (μB) |
|---|---|---|---|---|
| Ge47 (the defect's) | 0.00 | 0.00 0.00 0.00 | 0.02 | 0.00 |
| O3 | 1.90 | 0.78 1.33 1.10 | 0.02 | 0.00 |
| O4 | 1.90 | −0.78 1.33 −1.11 | 0.08 | 0.00 |
| O32 | 1.91 | −1.56 −0.02 1.09 | 0.08 | 0.01 |
| O5 | 1.91 | 1.56 −0.02 −1.09 | 0.09 | 0.01 |
| O25 | 1.91 | 0.77 −1.36 1.10 | 0.07 | 0.00 |
| O6 | 1.91 | −0.77 −1.36 −1.10 | 0.03 | 0.00 |
| Sr57 | 3.33 | −1.58 2.71 1.10 | 0.01 | 0.00 |
| Sr48 | 3.33 | 1.58 2.71 −1.10 | 0.02 | 0.00 |
| Sr52 | 3.35 | 0.00 −0.03 3.35 | 0.01 | 0.00 |
| Sr49 | 3.35 | 0.00 −0.03 −3.35 | 0.02 | 0.00 |
| Sr55 | 3.35 | 3.16 −0.02 1.12 | 0.01 | 0.00 |
| Sr58 | 3.35 | −3.16 −0.02 −1.12 | 0.01 | 0.00 |
| Sr53 | 3.37 | −1.58 −2.75 1.12 | 0.01 | 0.00 |
| Ru60 | 5.46 | −1.59 2.71 4.46 | 0.02 | 2.09 |

VASP's levels round the last filled one were these, in eV.

```
 spin component 1
 k-point     1 :       0.1470    0.1870    0.2500
  band No.  band energies     occupation
    208       3.0537      1.00000
    209       3.1114      1.00000
    210       3.1534      1.00000
    211       3.1672      1.00000
    212       3.1710      1.00000
    213       3.2299      1.00000
    214       6.6517      0.00000
    215       6.7445      0.00000
    216       6.7547      0.00000
    217       6.7979      0.00000
    218       6.8113      0.00000
    219       6.8631      0.00000
 spin component 2
 k-point     1 :       0.1470    0.1870    0.2500
  band No.  band energies     occupation
    205       2.9666      1.00000
    206       2.9837      1.00000
    207       3.0220      1.00000
    208       3.0750      1.00000
    209       3.1914      1.00000
    210       3.2585      1.00000
    211       5.2611      0.00000
    212       5.2760      0.00000
    213       5.2791      0.00000
    214       6.7643      0.00000
    215       6.7795      0.00000
    216       6.8091      0.00000
```

The mean potential at the atoms differs from the perfect cell's so that +0.150 eV is added to each, and the perfect cell's highest filled level, 4.541 eV, is taken away. The shares are from VASP's projections on the atoms.

| Spin | Band | Level (eV) | Filling | Atoms spanned | Largest shares |
|---|---|---|---|---|---|
| up | 213 | −1.16 | 1.00 | 31 | O23 5%, O8 5%, O17 4% |
| up | 214 | 2.26 | 0.00 | 7.2 | Ru60 31%, Ti39 10%, Ti41 9% |
| down | 210 | −1.13 | 1.00 | 30.3 | O23 5%, O8 5%, O17 5% |
| down | 211 | 0.87 | 0.00 | 2.4 | Ru60 64%, O29 4%, O20 4% |
| down | 212 | 0.88 | 0.00 | 2.4 | Ru60 64%, O29 4%, O20 4% |
| down | 213 | 0.89 | 0.00 | 2.4 | Ru60 64%, O13 5%, O28 5% |

The extra carrier sits on Ru60, 5.5 Å away, so this state is a polaron at a distance from the defect, and a nearer ion might bind it more strongly.

VASP's potentials at the atoms were these, in eV.

```
       1 -73.6875       2 -73.8429       3 -73.6872       4 -73.6823       5 -73.6376
       6 -73.8416       7 -73.6636       8 -73.6688       9 -74.1456      10 -73.6960
      11 -73.8478      12 -73.6920      13 -74.1464      14 -73.6613      15 -73.6617
      16 -73.6674      17 -73.6633      18 -73.6880      19 -73.6867      20 -74.1448
      21 -73.6906      22 -73.6834      23 -73.6614      24 -73.6692      25 -73.8439
      26 -73.6351      27 -73.6873      28 -74.1476      29 -74.1446      30 -74.1445
      31 -73.6912      32 -73.6315      33 -73.8437      34 -73.8426      35 -73.6309
      36 -73.6804      37 -58.1537      38 -58.1655      39 -58.1679      40 -58.1522
      41 -58.1666      42 -58.1653      43 -36.0157      44 -35.9745      45 -35.9732
      46 -35.9964      47 -35.9912      48 -39.2054      49 -39.2050      50 -39.2077
      51 -39.2203      52 -39.2041      53 -39.1653      54 -39.2172      55 -39.1633
      56 -39.1638      57 -39.2060      58 -39.1646      59 -39.2034      60 -70.3631
```

The point-charge model gives +0.069 eV for the images. Beyond 4.73 Å the 15 far atoms' potentials differ from the model's by +0.242 V, with a scatter of 0.334 V. So E_corr = 0.069 − (+1)(0.242) = −0.172 eV.

E_defect − E_perfect = −739.5501 − (−742.3800) = 2.830 eV.

With the second sampling of k the same atoms gave this.

```
   1 F= -.73925966E+03 E0= -.73925966E+03  d E =-.476141E-35  mag=     3.0000
```

There the difference is −739.2597 − (−742.1869) = 2.927 eV. The error bar is √(0.097² + 0.334² + 0.001²), which is rounded to 0.35 eV.

Against the pure elements, with E_F = 0, E_f = 2.830 + (−0.172) − (−13.785) + (−23.410) + (+1)(4.532) = −2.44 ± 0.35 eV. It becomes −2.44 − (−5.76) + (−4.45) = −1.12 eV when O-rich and −2.44 − (−1.23) + (0.00) = −1.21 eV when O-poor.

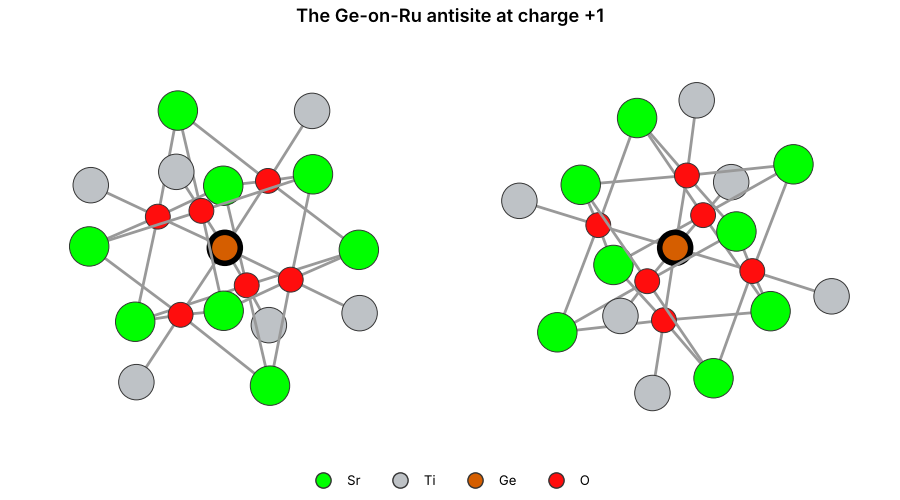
The relaxed atoms within 3.9 Å of the Ge-on-Ru antisite at charge +1, in two views. The defect's own atom has a thick black ring. No atom here has moved over 0.1 Å.

##### Charge 0

VASP printed this energy after each step of the relaxation, in eV, and then these last iterations.

```
   1 F= -.73453835E+03 E0= -.73453835E+03  d E =-.169467E-25  mag=     2.0000
   1 F= -.73445094E+03 E0= -.73445094E+03  d E =-.734451E+03  mag=     2.0000
   2 F= -.73470882E+03 E0= -.73470882E+03  d E =-.734709E+03  mag=     2.0000
   3 F= -.73471753E+03 E0= -.73471753E+03  d E =-.734718E+03  mag=     2.0000
   4 F= -.73473473E+03 E0= -.73473473E+03  d E =-.734735E+03  mag=     2.0000
   5 F= -.73473251E+03 E0= -.73473251E+03  d E =-.734733E+03  mag=     2.0000
   6 F= -.73473703E+03 E0= -.73473703E+03  d E =-.734737E+03  mag=     2.0000
   7 F= -.73473665E+03 E0= -.73473665E+03  d E =-.734737E+03  mag=     2.0000
   8 F= -.73473720E+03 E0= -.73473720E+03  d E =-.734737E+03  mag=     2.0000
   1 F= -.73473709E+03 E0= -.73473709E+03  d E =-.302348E-21  mag=     2.0000

       N       E                     dE             d eps       ncg     rms          rms(c)
...
DAV:   2    -0.734757212560E+03    0.66580E-02   -0.81830E-02   936   0.832E-01    0.721E-01
DAV:   3    -0.734744047290E+03    0.13165E-01   -0.11313E-02  1056   0.466E-01    0.443E-01
DAV:   4    -0.734736785947E+03    0.72613E-02   -0.28622E-02  1048   0.605E-01    0.152E-01
DAV:   5    -0.734737262886E+03   -0.47694E-03   -0.79680E-03  1008   0.253E-01    0.147E-01
DAV:   6    -0.734737077901E+03    0.18498E-03   -0.27066E-03   928   0.138E-01    0.840E-02
DAV:   7    -0.734737087115E+03   -0.92134E-05   -0.47123E-04   752   0.710E-02
   1 F= -.73473709E+03 E0= -.73473709E+03  d E =-.302348E-21  mag=     2.0000

  free  energy   TOTEN  =      -734.73708711 eV
  energy  without entropy=     -734.73708711  energy(sigma->0) =     -734.73708711
```

At this charge every ion could keep its nominal one. It started from PET-MAD's structure, slightly shaken. In 10 steps F fell by 0.20 eV, E0 ended at −734.7371 eV, and the largest force ended at 0.022 eV/Å. The cell's moment is 2.00 μB, against 4.00 without the defect. The relaxation and the second sampling of k took 12 min of wall time on 16 CPU cores.

Its atoms are O 1 to 36, Ti 37 to 42, Ge 43 to 47, Sr 48 to 59 and Ru 60. These are the relaxed atoms nearest to the defect, and any others that moved far, with the moments that VASP found in their spheres.

| Atom | From the defect (Å) | Offset x, y, z (Å) | Moved (Å) | Moment (μB) |
|---|---|---|---|---|
| Ge47 (the defect's) | 0.00 | 0.00 0.00 0.00 | 0.01 | 0.00 |
| O6 | 1.89 | −0.76 −1.35 −1.09 | 0.03 | 0.00 |
| O3 | 1.89 | 0.79 1.33 1.09 | 0.03 | 0.00 |
| O4 | 1.90 | −0.78 1.34 −1.09 | 0.08 | 0.00 |
| O32 | 1.90 | −1.56 −0.02 1.09 | 0.08 | 0.00 |
| O5 | 1.91 | 1.56 −0.01 −1.10 | 0.08 | 0.01 |
| O25 | 1.91 | 0.79 −1.35 1.11 | 0.07 | 0.00 |
| Sr57 | 3.33 | −1.58 2.72 1.12 | 0.02 | 0.00 |
| Sr58 | 3.34 | −3.15 −0.01 −1.10 | 0.02 | 0.00 |
| Sr49 | 3.34 | 0.00 −0.01 −3.34 | 0.01 | 0.00 |
| Sr48 | 3.34 | 1.58 2.73 −1.10 | 0.01 | 0.00 |
| Sr52 | 3.35 | −0.01 −0.01 3.35 | 0.02 | 0.00 |
| Sr55 | 3.36 | 3.16 0.00 1.13 | 0.01 | 0.00 |
| Sr56 | 3.36 | 1.58 −2.75 −1.11 | 0.01 | 0.00 |

VASP's levels round the last filled one were these, in eV.

```
 spin component 1
 k-point     1 :       0.1470    0.1870    0.2500
  band No.  band energies     occupation
    208       3.0921      1.00000
    209       3.1650      1.00000
    210       3.2560      1.00000
    211       3.4501      1.00000
    212       3.4811      1.00000
    213       3.8624      1.00000
    214       6.7957      0.00000
    215       6.8059      0.00000
    216       6.8665      0.00000
    217       6.8923      0.00000
    218       6.9190      0.00000
    219       6.9424      0.00000
 spin component 2
 k-point     1 :       0.1470    0.1870    0.2500
  band No.  band energies     occupation
    206       3.0032      1.00000
    207       3.0386      1.00000
    208       3.1025      1.00000
    209       3.1980      1.00000
    210       3.2753      1.00000
    211       4.4032      1.00000
    212       5.6556      0.00000
    213       5.6630      0.00000
    214       6.8196      0.00000
    215       6.8271      0.00000
    216       6.8696      0.00000
    217       6.9325      0.00000
```

The mean potential at the atoms differs from the perfect cell's so that +0.100 eV is added to each, and the perfect cell's highest filled level, 4.541 eV, is taken away. The shares are from VASP's projections on the atoms.

| Spin | Band | Level (eV) | Filling | Atoms spanned | Largest shares |
|---|---|---|---|---|---|
| up | 213 | −0.58 | 1.00 | 3.2 | Ru60 53%, O30 8%, O9 8% |
| up | 214 | 2.36 | 0.00 | 5.2 | Ti39 27%, Ti41 27%, Ti38 15% |
| down | 211 | −0.04 | 1.00 | 2.5 | Ru60 61%, O9 6%, O30 6% |
| down | 212 | 1.22 | 0.00 | 2.5 | Ru60 63%, O13 4%, Ti39 4% |

E_defect − E_perfect = −734.7371 − (−742.3800) = 7.643 eV.

With the second sampling of k the same atoms gave this.

```
   1 F= -.73448711E+03 E0= -.73448711E+03  d E =-.266630E-12  mag=     2.0000
```

There the difference is −734.4871 − (−742.1869) = 7.700 eV. The error bar is √(0.057² + 0.000²), which is rounded to 0.06 eV.

Against the pure elements, with E_F = 0, E_f = 7.643 − (−13.785) + (−23.410) = −1.98 ± 0.06 eV. It becomes −1.98 − (−5.76) + (−4.45) = −0.67 eV when O-rich and −1.98 − (−1.23) + (0.00) = −0.76 eV when O-poor.

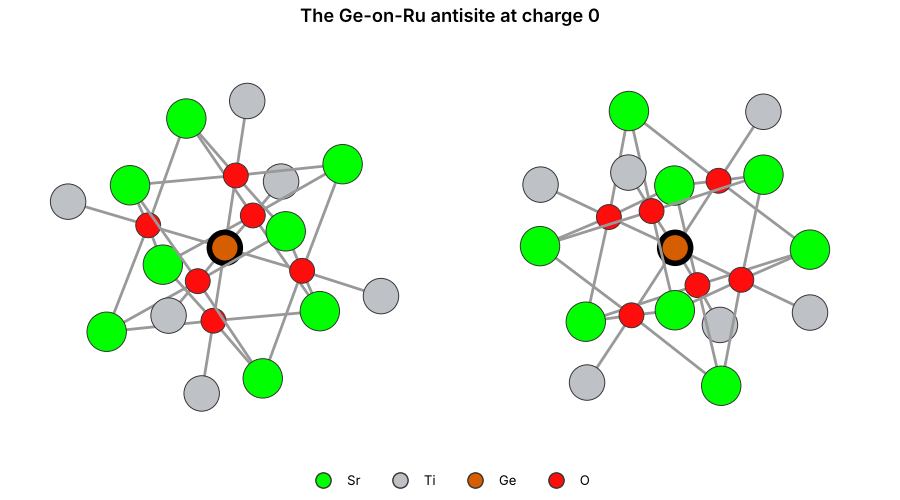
The relaxed atoms within 3.9 Å of the Ge-on-Ru antisite at charge 0, in two views. The defect's own atom has a thick black ring. No atom here has moved over 0.1 Å.

##### Charge −1

VASP printed this energy after each step of the relaxation, in eV, and then these last iterations.

```
   1 F= -.72622895E+03 E0= -.72622882E+03  d E =-.268813E-03  mag=     1.0011
   1 F= -.72871103E+03 E0= -.72871103E+03  d E =-.728711E+03  mag=     1.0000
   2 F= -.72935440E+03 E0= -.72935440E+03  d E =-.729354E+03  mag=     1.0001
   3 F= -.72939303E+03 E0= -.72939303E+03  d E =-.729393E+03  mag=     1.0003
   4 F= -.72952290E+03 E0= -.72952290E+03  d E =-.729523E+03  mag=     1.0002
   5 F= -.72952460E+03 E0= -.72952460E+03  d E =-.729525E+03  mag=     1.0001
   6 F= -.72953842E+03 E0= -.72953842E+03  d E =-.729538E+03  mag=     0.9998
   7 F= -.72953771E+03 E0= -.72953771E+03  d E =-.729538E+03  mag=     0.9998
   8 F= -.72954071E+03 E0= -.72954071E+03  d E =-.729541E+03  mag=     0.9999
   9 F= -.72954010E+03 E0= -.72954010E+03  d E =-.729540E+03  mag=     0.9999
  10 F= -.72954087E+03 E0= -.72954087E+03  d E =-.729541E+03  mag=     1.0000
  11 F= -.72954034E+03 E0= -.72954034E+03  d E =-.729540E+03  mag=     1.0005
  12 F= -.72954111E+03 E0= -.72954111E+03  d E =-.729541E+03  mag=     1.0004
   1 F= -.72954059E+03 E0= -.72954059E+03  d E =-.778274E-46  mag=     1.0000

       N       E                     dE             d eps       ncg     rms          rms(c)
...
DAV:   5    -0.729543027422E+03   -0.34445E-02   -0.51413E-02   960   0.633E-01    0.408E-01
DAV:   6    -0.729540837054E+03    0.21904E-02   -0.33254E-02  1008   0.492E-01    0.271E-01
DAV:   7    -0.729540957680E+03   -0.12063E-03   -0.56225E-03  1064   0.213E-01    0.187E-01
DAV:   8    -0.729540531635E+03    0.42604E-03   -0.17343E-03   976   0.185E-01    0.144E-01
DAV:   9    -0.729540704187E+03   -0.17255E-03   -0.28666E-03  1064   0.165E-01    0.121E-01
DAV:  10    -0.729540587534E+03    0.11665E-03   -0.32113E-04   600   0.617E-02
   1 F= -.72954059E+03 E0= -.72954059E+03  d E =-.778274E-46  mag=     1.0000

  free  energy   TOTEN  =      -729.54058753 eV
  energy  without entropy=     -729.54058753  energy(sigma->0) =     -729.54058753
```

It has 1 electron more than the nominal charges would give. It started from the perfect crystal's positions, with the bonds round one or two ions bent to hold the extra charge, slightly shaken. In 14 steps F fell by 3.31 eV, E0 ended at −729.5406 eV, and the largest force ended at 0.043 eV/Å. The cell's moment is 1.00 μB, against 4.00 without the defect. The relaxation and the second sampling of k took 20 min of wall time on 16 CPU cores.

Its atoms are O 1 to 36, Ti 37 to 42, Ge 43 to 47, Sr 48 to 59 and Ru 60. These are the relaxed atoms nearest to the defect, and any others that moved far, with the moments that VASP found in their spheres.

| Atom | From the defect (Å) | Offset x, y, z (Å) | Moved (Å) | Moment (μB) |
|---|---|---|---|---|
| Ge47 (the defect's) | 0.00 | 0.00 0.00 0.00 | 0.02 | 0.00 |
| O6 | 1.88 | −0.75 −1.33 −1.11 | 0.03 | 0.00 |
| O25 | 1.90 | 0.77 −1.33 1.11 | 0.07 | 0.00 |
| O3 | 1.90 | 0.78 1.34 1.09 | 0.03 | 0.00 |
| O32 | 1.90 | −1.57 −0.02 1.08 | 0.07 | 0.00 |
| O4 | 1.91 | −0.78 1.35 −1.09 | 0.08 | 0.00 |
| O5 | 1.91 | 1.57 0.00 −1.09 | 0.08 | 0.01 |
| Sr56 | 3.34 | 1.58 −2.73 −1.11 | 0.01 | 0.00 |
| Sr58 | 3.34 | −3.15 0.00 −1.11 | 0.02 | 0.00 |
| Sr53 | 3.34 | −1.58 −2.72 1.12 | 0.01 | 0.00 |
| Sr49 | 3.35 | 0.00 0.00 −3.35 | 0.02 | 0.00 |
| Sr57 | 3.35 | −1.58 2.73 1.13 | 0.03 | 0.00 |
| Sr52 | 3.35 | −0.01 0.00 3.35 | 0.01 | 0.00 |
| Sr55 | 3.36 | 3.16 0.00 1.12 | 0.01 | 0.00 |

VASP's levels round the last filled one were these, in eV.

```
 spin component 1
 k-point     1 :       0.1470    0.1870    0.2500
  band No.  band energies     occupation
    208       3.1128      1.00000
    209       3.2271      1.00000
    210       3.2734      1.00000
    211       3.8469      1.00000
    212       4.4149      1.00000
    213       4.4395      1.00000
    214       6.9103      0.00000
    215       6.9165      0.00000
    216       6.9552      0.00000
    217       6.9970      0.00000
    218       7.0100      0.00000
    219       7.0237      0.00000
 spin component 2
 k-point     1 :       0.1470    0.1870    0.2500
  band No.  band energies     occupation
    207       3.0433      1.00000
    208       3.1191      1.00000
    209       3.2301      1.00000
    210       3.2859      1.00000
    211       4.7377      1.00000
    212       4.7603      1.00000
    213       6.0114      0.00000
    214       6.9132      0.00000
    215       6.9242      0.00000
    216       6.9632      0.00000
    217       6.9966      0.00000
    218       7.0141      0.00000
```

The mean potential at the atoms differs from the perfect cell's so that +0.050 eV is added to each, and the perfect cell's highest filled level, 4.541 eV, is taken away. The shares are from VASP's projections on the atoms.

| Spin | Band | Level (eV) | Filling | Atoms spanned | Largest shares |
|---|---|---|---|---|---|
| up | 213 | −0.05 | 1.00 | 2.5 | Ru60 63%, O13 6%, O28 6% |
| up | 214 | 2.42 | 0.00 | 6.5 | Ti41 22%, Ti39 20%, Ti38 17% |
| down | 211 | 0.25 | 1.00 | 2.3 | Ru60 65%, O29 5%, O20 5% |
| down | 212 | 0.27 | 1.00 | 2.3 | Ru60 65%, O13 5%, O28 5% |
| down | 213 | 1.52 | 0.00 | 3 | Ru60 56%, Ti40 7%, Ti37 7% |

VASP's potentials at the atoms were these, in eV.

```
       1 -73.6770       2 -73.6499       3 -73.6444       4 -73.6883       5 -73.6395
       6 -73.5502       7 -73.6113       8 -73.6078       9 -73.8371      10 -73.6229
      11 -73.6449      12 -73.6299      13 -73.9241      14 -73.6520      15 -73.6200
      16 -73.6121      17 -73.6556      18 -73.6440      19 -73.6823      20 -73.9312
      21 -73.6543      22 -73.6883      23 -73.6083      24 -73.6220      25 -73.6361
      26 -73.6403      27 -73.6302      28 -73.9314      29 -73.9338      30 -73.8379
      31 -73.6255      32 -73.5748      33 -73.5403      34 -73.6335      35 -73.5740
      36 -73.6356      37 -57.9925      38 -57.8605      39 -57.9684      40 -57.9927
      41 -57.9735      42 -57.8574      43 -35.9627      44 -35.9757      45 -35.9783
      46 -35.9414      47 -35.9510      48 -39.4007      49 -39.3785      50 -39.3746
      51 -39.4053      52 -39.3802      53 -39.2681      54 -39.4093      55 -39.2778
      56 -39.2779      57 -39.4019      58 -39.2704      59 -39.3801      60 -67.7382
```

The point-charge model gives +0.069 eV for the images. Beyond 4.73 Å the 15 far atoms' potentials differ from the model's by +0.013 V, with a scatter of 0.341 V. So E_corr = 0.069 − (−1)(0.013) = +0.082 eV.

E_defect − E_perfect = −729.5406 − (−742.3800) = 12.839 eV.

With the second sampling of k the same atoms gave this.

```
   1 F= -.72935810E+03 E0= -.72935810E+03  d E =-.932168E-27  mag=     1.0000
```

There the difference is −729.3581 − (−742.1869) = 12.829 eV. The error bar is √(0.011² + 0.341² + 0.001²), which is rounded to 0.34 eV.

Against the pure elements, with E_F = 0, E_f = 12.839 + (0.082) − (−13.785) + (−23.410) + (−1)(4.532) = −1.23 ± 0.34 eV. It becomes −1.23 − (−5.76) + (−4.45) = 0.08 eV when O-rich and −1.23 − (−1.23) + (0.00) = −0.01 eV when O-poor.

##### Charge −2, started with one Ge reduced by two

VASP printed this energy after each step of the relaxation, in eV, and then these last iterations.

```
   1 F= -.71390325E+03 E0= -.71390325E+03  d E =-.329512E-26  mag=     1.9999
   1 F= -.72103341E+03 E0= -.72103341E+03  d E =-.721033E+03  mag=     0.0000
   2 F= -.72167851E+03 E0= -.72167851E+03  d E =-.721679E+03  mag=    -0.0003
   3 F= -.72355099E+03 E0= -.72355099E+03  d E =-.723551E+03  mag=     0.0002
   4 F= -.72351901E+03 E0= -.72351901E+03  d E =-.723519E+03  mag=     0.0001
   5 F= -.72385065E+03 E0= -.72385065E+03  d E =-.723851E+03  mag=     0.0005
   6 F= -.72387199E+03 E0= -.72387199E+03  d E =-.723872E+03  mag=    -0.0004
   7 F= -.72391810E+03 E0= -.72391810E+03  d E =-.723918E+03  mag=    -0.0000
   8 F= -.72393368E+03 E0= -.72393368E+03  d E =-.723934E+03  mag=    -0.0002
   9 F= -.72396088E+03 E0= -.72396088E+03  d E =-.723961E+03  mag=     0.0005
  10 F= -.72396459E+03 E0= -.72396459E+03  d E =-.723965E+03  mag=    -0.0001
  11 F= -.72396885E+03 E0= -.72396885E+03  d E =-.723969E+03  mag=    -0.0000
  12 F= -.72396848E+03 E0= -.72396848E+03  d E =-.723968E+03  mag=    -0.0000
  13 F= -.72397027E+03 E0= -.72397027E+03  d E =-.723970E+03  mag=    -0.0000
  14 F= -.72397007E+03 E0= -.72397007E+03  d E =-.723970E+03  mag=     0.0000
  15 F= -.72397056E+03 E0= -.72397056E+03  d E =-.723971E+03  mag=     0.0002
  16 F= -.72397035E+03 E0= -.72397035E+03  d E =-.723970E+03  mag=     0.0003
  17 F= -.72397073E+03 E0= -.72397073E+03  d E =-.723971E+03  mag=    -0.0000
   1 F= -.72397052E+03 E0= -.72397052E+03  d E =-.213852E-24  mag=     0.0000

       N       E                     dE             d eps       ncg     rms          rms(c)
...
DAV:   2    -0.723995945065E+03    0.11168E-01   -0.10213E-01   936   0.969E-01    0.825E-01
DAV:   3    -0.723978415014E+03    0.17530E-01   -0.19231E-02  1072   0.596E-01    0.484E-01
DAV:   4    -0.723970546001E+03    0.78690E-02   -0.35026E-02  1104   0.643E-01    0.193E-01
DAV:   5    -0.723970745189E+03   -0.19919E-03   -0.81977E-03  1048   0.257E-01    0.163E-01
DAV:   6    -0.723970527224E+03    0.21797E-03   -0.24718E-03  1072   0.132E-01    0.937E-02
DAV:   7    -0.723970524407E+03    0.28166E-05   -0.24739E-04   600   0.497E-02
   1 F= -.72397052E+03 E0= -.72397052E+03  d E =-.213852E-24  mag=     0.0000

  free  energy   TOTEN  =      -723.97052441 eV
  energy  without entropy=     -723.97052441  energy(sigma->0) =     -723.97052441
```

It has 2 electrons more than the nominal charges would give. It started from the atoms of charge 0, with that cation's neighbours pushed out. In 19 steps F fell by 10.07 eV, E0 ended at −723.9705 eV, and the largest force ended at 0.039 eV/Å. The cell's moment is 0.00 μB, against 4.00 without the defect. The relaxation and the second sampling of k took 21 min of wall time on 16 CPU cores.

Its atoms are O 1 to 36, Ti 37 to 42, Ge 43 to 47, Sr 48 to 59 and Ru 60. These are the relaxed atoms nearest to the defect, and any others that moved far, with the moments that VASP found in their spheres.

| Atom | From the defect (Å) | Offset x, y, z (Å) | Moved (Å) | Moment (μB) |
|---|---|---|---|---|
| Ge47 (the defect's) | 0.00 | 0.00 0.00 0.00 | 0.03 | 0.00 |
| O25 | 1.88 | 0.76 −1.32 1.11 | 0.08 | 0.00 |
| O6 | 1.88 | −0.76 −1.32 −1.10 | 0.03 | 0.00 |
| O4 | 1.90 | −0.79 1.35 −1.08 | 0.10 | 0.00 |
| O3 | 1.90 | 0.79 1.36 1.07 | 0.03 | 0.00 |
| O32 | 1.90 | −1.56 −0.01 1.09 | 0.07 | 0.00 |
| O5 | 1.91 | 1.56 −0.01 −1.09 | 0.09 | 0.00 |
| Sr53 | 3.34 | −1.58 −2.72 1.11 | 0.01 | 0.00 |
| Sr56 | 3.34 | 1.58 −2.72 −1.11 | 0.02 | 0.00 |
| Sr58 | 3.34 | −3.16 0.01 −1.11 | 0.02 | 0.00 |
| Sr49 | 3.35 | 0.01 0.02 −3.35 | 0.03 | 0.00 |
| Sr52 | 3.35 | −0.01 0.02 3.35 | 0.02 | 0.00 |
| Sr55 | 3.35 | 3.16 0.01 1.11 | 0.02 | 0.00 |
| Sr57 | 3.36 | −1.58 2.74 1.13 | 0.03 | 0.00 |
| Ru60 | 5.47 | −1.59 2.74 4.46 | 0.01 | 0.00 |

VASP's levels round the last filled one were these, in eV. The second spin's were the same.

```
 spin component 1
 k-point     1 :       0.1470    0.1870    0.2500
  band No.  band energies     occupation
    208       3.1309      1.00000
    209       3.2409      1.00000
    210       3.3033      1.00000
    211       5.0729      1.00000
    212       5.0931      1.00000
    213       5.1018      1.00000
    214       7.0258      0.00000
    215       7.0413      0.00000
    216       7.0638      0.00000
    217       7.1335      0.00000
    218       7.1548      0.00000
    219       7.1662      0.00000
```

The mean potential at the atoms differs from the perfect cell's so that +0.001 eV is added to each, and the perfect cell's highest filled level, 4.541 eV, is taken away. The shares are from VASP's projections on the atoms.

| Band | Level (eV) | Filling | Atoms spanned | Largest shares |
|---|---|---|---|---|
| 211 | 0.53 | 1.00 | 2.1 | Ru60 69%, O29 3%, O20 3% |
| 212 | 0.55 | 1.00 | 2.1 | Ru60 68%, O29 3%, O20 3% |
| 213 | 0.56 | 1.00 | 2.1 | Ru60 68%, O13 3%, O28 3% |
| 214 | 2.49 | 0.00 | 5.5 | Ti42 23%, Ti38 23%, Ti41 20% |

An extra carrier sits on Ru60, 5.5 Å away, so this state is a polaron at a distance from the defect, and a nearer ion might bind it more strongly.

VASP's potentials at the atoms were these, in eV.

```
       1 -73.6271       2 -73.5179       3 -73.6309       4 -73.6365       5 -73.5718
       6 -73.4978       7 -73.6151       8 -73.6210       9 -73.8623      10 -73.6063
      11 -73.5167      12 -73.6073      13 -73.8637      14 -73.6136      15 -73.6166
      16 -73.6152      17 -73.6179      18 -73.6351      19 -73.6314      20 -73.8750
      21 -73.6344      22 -73.6424      23 -73.6172      24 -73.6148      25 -73.5015
      26 -73.5703      27 -73.6109      28 -73.8649      29 -73.8740      30 -73.8585
      31 -73.6116      32 -73.5725      33 -73.5009      34 -73.5027      35 -73.5646
      36 -73.6279      37 -57.7469      38 -57.7237      39 -57.7244      40 -57.7454
      41 -57.7212      42 -57.7263      43 -35.9293      44 -35.9716      45 -35.9709
      46 -35.9123      47 -35.9119      48 -39.4956      49 -39.4785      50 -39.4780
      51 -39.5096      52 -39.4780      53 -39.3335      54 -39.5099      55 -39.3362
      56 -39.3346      57 -39.4971      58 -39.3360      59 -39.4758      60 -66.4865
```

Ru60, 5.5 Å away, lies 2.6 V from the far atoms' median, and its moment has gone from 1.52 to 0.00 μB, so it holds a carrier. So the alignment leaves out O9, O28 and Ru60.

The point-charge model gives +0.277 eV for the images. Beyond 4.73 Å the 12 remaining far atoms' potentials differ from the model's by +0.128 V, with a scatter of 0.112 V. So E_corr = 0.277 − (−2)(0.128) = +0.533 eV.

E_defect − E_perfect = −723.9705 − (−742.3800) = 18.409 eV.

With the second sampling of k the same atoms gave this.

```
   1 F= -.72384745E+03 E0= -.72384745E+03  d E =-.560694E-13  mag=    -0.0000
```

There the difference is −723.8474 − (−742.1869) = 18.339 eV. The error bar is √(0.070² + 0.225² + 0.001²), which is rounded to 0.24 eV.

Against the pure elements, with E_F = 0, E_f = 18.409 + (0.533) − (−13.785) + (−23.410) + (−2)(4.532) = 0.25 ± 0.24 eV. It becomes 0.25 − (−5.76) + (−4.45) = 1.57 eV when O-rich and 0.25 − (−1.23) + (0.00) = 1.48 eV when O-poor.

##### Its transition levels

Its lowest states cross where E_F = (−1.98 − (−2.44))/1 = 0.45 eV, from +1 to 0 and E_F = (−1.23 − (−1.98))/1 = 0.75 eV, from 0 to −1.

#### The Ru vacancy, on site Ru1

##### Charge −1

VASP printed this energy after each step of the relaxation, in eV, and then these last iterations.

```
   1 F= -.70452423E+03 E0= -.70452423E+03  d E =-.133681E-12  mag=     4.9995
   1 F= -.70669130E+03 E0= -.70669122E+03  d E =-.706691E+03  mag=     0.9979
   2 F= -.70724492E+03 E0= -.70724489E+03  d E =-.707245E+03  mag=     1.0001
   3 F= -.70742308E+03 E0= -.70742304E+03  d E =-.707423E+03  mag=     0.9979
   4 F= -.70759864E+03 E0= -.70759850E+03  d E =-.707599E+03  mag=     1.0003
   5 F= -.70763862E+03 E0= -.70763849E+03  d E =-.707639E+03  mag=     1.0001
   6 F= -.70769345E+03 E0= -.70769313E+03  d E =-.707693E+03  mag=     0.9998
   7 F= -.70770409E+03 E0= -.70770392E+03  d E =-.707704E+03  mag=     1.0018
   8 F= -.70771500E+03 E0= -.70771473E+03  d E =-.707715E+03  mag=     1.0009
   9 F= -.70771527E+03 E0= -.70771506E+03  d E =-.707715E+03  mag=     1.0005
  10 F= -.70771794E+03 E0= -.70771777E+03  d E =-.707718E+03  mag=     1.0009
  11 F= -.70771742E+03 E0= -.70771722E+03  d E =-.707717E+03  mag=     1.0015
  12 F= -.70771840E+03 E0= -.70771822E+03  d E =-.707718E+03  mag=     1.0004
   1 F= -.70771795E+03 E0= -.70771780E+03  d E =-.301464E-03  mag=     1.0000

       N       E                     dE             d eps       ncg     rms          rms(c)
...
DAV:   2    -0.707766659193E+03    0.23124E-01   -0.20332E-01   928   0.148E+00    0.120E+00
DAV:   3    -0.707735511721E+03    0.31147E-01   -0.42696E-02  1072   0.847E-01    0.767E-01
DAV:   4    -0.707722089822E+03    0.13422E-01   -0.32997E-02  1048   0.597E-01    0.403E-01
DAV:   5    -0.707718045951E+03    0.40439E-02   -0.14771E-02  1024   0.394E-01    0.195E-01
DAV:   6    -0.707718041768E+03    0.41833E-05   -0.39060E-03  1360   0.172E-01    0.145E-01
DAV:   7    -0.707717946486E+03    0.95282E-04   -0.76074E-04   848   0.858E-02
   1 F= -.70771795E+03 E0= -.70771780E+03  d E =-.301464E-03  mag=     1.0000

  free  energy   TOTEN  =      -707.71794649 eV
  energy  without entropy=     -707.71764502  energy(sigma->0) =     -707.71779575
```

It started from the perfect crystal's positions, with the bonds round one or two ions bent to hold the extra charge, slightly shaken. In 14 steps F fell by 3.19 eV, E0 ended at −707.7178 eV, and the largest force ended at 0.068 eV/Å. The cell's moment is 1.00 μB, against 4.00 without the defect. The relaxation and the second sampling of k took 24 min of wall time on 16 CPU cores.

Its atoms are O 1 to 36, Ti 37 to 42, Ge 43 to 46, Sr 47 to 58 and Ru 59. These are the relaxed atoms nearest to the defect, and any others that moved far, with the moments that VASP found in their spheres.

| Atom | From the defect (Å) | Offset x, y, z (Å) | Moved (Å) | Moment (μB) |
|---|---|---|---|---|
| O6 | 2.04 | −0.84 −1.46 −1.15 | 0.12 | −0.02 |
| O25 | 2.04 | 0.84 −1.45 1.17 | 0.07 | −0.05 |
| O4 | 2.07 | −0.83 1.46 −1.20 | 0.09 | −0.01 |
| O3 | 2.08 | 0.79 1.48 1.24 | 0.19 | −0.04 |
| O5 | 2.09 | 1.72 0.01 −1.18 | 0.10 | −0.04 |
| O32 | 2.12 | −1.70 0.03 1.26 | 0.18 | −0.07 |
| Sr48 | 3.15 | 0.00 −0.03 −3.15 | 0.22 | 0.00 |
| Sr47 | 3.16 | 1.50 2.58 −1.04 | 0.19 | 0.00 |
| Sr56 | 3.18 | −1.51 2.60 1.04 | 0.16 | 0.00 |
| Sr54 | 3.19 | 3.01 −0.01 1.06 | 0.17 | 0.00 |
| Sr51 | 3.19 | 0.01 −0.04 3.19 | 0.16 | 0.00 |
| Sr57 | 3.20 | −3.02 0.00 −1.06 | 0.16 | 0.00 |
| Sr52 | 3.21 | −1.51 −2.62 1.08 | 0.15 | 0.00 |
| Sr55 | 3.22 | 1.52 −2.63 −1.07 | 0.15 | 0.00 |

VASP's levels round the last filled one were these, in eV.

```
 spin component 1
 k-point     1 :       0.1470    0.1870    0.2500
  band No.  band energies     occupation
    206       2.8139      1.00000
    207       2.8331      1.00000
    208       2.8956      1.00000
    209       2.9305      1.00000
    210       2.9730      1.00000
    211       3.0138      0.99645
    212       3.0899      0.00355
    213       3.3262      0.00000
    214       6.7939      0.00000
    215       6.8378      0.00000
    216       6.8671      0.00000
    217       6.8956      0.00000
 spin component 2
 k-point     1 :       0.1470    0.1870    0.2500
  band No.  band energies     occupation
    205       2.7330      1.00000
    206       2.7607      1.00000
    207       2.7882      1.00000
    208       2.8134      1.00000
    209       2.9160      1.00000
    210       2.9896      0.99999
    211       4.2783      0.00000
    212       4.6592      0.00000
    213       4.7498      0.00000
    214       6.8524      0.00000
    215       6.8849      0.00000
    216       6.8923      0.00000
```

The mean potential at the atoms differs from the perfect cell's so that +0.362 eV is added to each, and the perfect cell's highest filled level, 4.541 eV, is taken away. The shares are from VASP's projections on the atoms.

| Spin | Band | Level (eV) | Filling | Atoms spanned | Largest shares |
|---|---|---|---|---|---|
| up | 211 | −1.17 | 1.00 | 28 | O4 6%, O21 6%, O36 5% |
| up | 212 | −1.09 | 0.00 | 27.4 | O8 7%, O35 6%, O7 6% |
| down | 210 | −1.19 | 1.00 | 22.9 | O22 7%, O21 7%, O4 6% |
| down | 211 | 0.10 | 0.00 | 2.4 | Ru59 63%, O30 8%, O29 7% |
| down | 212 | 0.48 | 0.00 | 2.3 | Ru59 65%, O13 7%, O28 6% |
| down | 213 | 0.57 | 0.00 | 2.3 | Ru59 65%, O9 7%, O30 6% |

The orbital that holds the hole, or part of it, spans 27.4 atoms and lies near the valence band's edge, so the hole has gone to the band. From this start the defect doesn't localise that carrier, so this isn't counted as a charge state of its own. The carrier is taken as free, which leaves out any weaker binding.

##### Charge −2

VASP printed this energy after each step of the relaxation, in eV, and then these last iterations.

```
   1 F= -.70095203E+03 E0= -.70095203E+03  d E =-.375172E-15  mag=     4.0000
   1 F= -.70395910E+03 E0= -.70395863E+03  d E =-.703959E+03  mag=     3.9743
   2 F= -.70409707E+03 E0= -.70409544E+03  d E =-.704097E+03  mag=     4.0000
   3 F= -.70445734E+03 E0= -.70445563E+03  d E =-.704457E+03  mag=     4.0000
   4 F= -.70451186E+03 E0= -.70450916E+03  d E =-.704512E+03  mag=     3.8506
   5 F= -.70444408E+03 E0= -.70444290E+03  d E =-.704444E+03  mag=     3.9234
   6 F= -.70455607E+03 E0= -.70455548E+03  d E =-.704556E+03  mag=     3.9961
   7 F= -.70452651E+03 E0= -.70452643E+03  d E =-.704527E+03  mag=     4.0000
   8 F= -.70457977E+03 E0= -.70457945E+03  d E =-.704580E+03  mag=     3.9956
   9 F= -.70456949E+03 E0= -.70456940E+03  d E =-.704569E+03  mag=     4.0000
  10 F= -.70458378E+03 E0= -.70458366E+03  d E =-.704584E+03  mag=     3.9999
  11 F= -.70457488E+03 E0= -.70457459E+03  d E =-.704575E+03  mag=     3.9998
  12 F= -.70458544E+03 E0= -.70458525E+03  d E =-.704585E+03  mag=     3.9998
  13 F= -.70455550E+03 E0= -.70455543E+03  d E =-.704555E+03  mag=     3.9997
  14 F= -.70458611E+03 E0= -.70458597E+03  d E =-.704586E+03  mag=     3.9998
  15 F= -.70458560E+03 E0= -.70458545E+03  d E =-.704586E+03  mag=     3.9996
  16 F= -.70437565E+03 E0= -.70437439E+03  d E =-.704376E+03  mag=     3.9360
  17 F= -.70458406E+03 E0= -.70458384E+03  d E =-.704584E+03  mag=     3.9992
   1 F= -.70458354E+03 E0= -.70458328E+03  d E =-.522812E-03  mag=     3.9995

       N       E                     dE             d eps       ncg     rms          rms(c)
DAV:   1    -0.704583524748E+03   -0.70458E+03   -0.35303E-04   496   0.673E-02    0.385E-02
DAV:   2    -0.704583537057E+03   -0.12309E-04   -0.12187E-04   496   0.365E-02    0.244E-02
DAV:   3    -0.704583541806E+03   -0.47490E-05   -0.54612E-05   472   0.250E-02
   1 F= -.70458354E+03 E0= -.70458328E+03  d E =-.522812E-03  mag=     3.9995

  free  energy   TOTEN  =      -704.58354181 eV
  energy  without entropy=     -704.58301899  energy(sigma->0) =     -704.58328040
```

It started from the perfect crystal's positions, with the bonds round one or two ions bent to hold the extra charge, slightly shaken. In 19 steps F fell by 3.63 eV, E0 ended at −704.5833 eV, and the largest force ended at 0.085 eV/Å. The cell's moment is 4.00 μB, against 4.00 without the defect. The relaxation and the second sampling of k took 39 min of wall time on 16 CPU cores.

Its atoms are O 1 to 36, Ti 37 to 42, Ge 43 to 46, Sr 47 to 58 and Ru 59. These are the relaxed atoms nearest to the defect, and any others that moved far, with the moments that VASP found in their spheres.

| Atom | From the defect (Å) | Offset x, y, z (Å) | Moved (Å) | Moment (μB) |
|---|---|---|---|---|
| O6 | 2.04 | −0.83 −1.46 −1.16 | 0.13 | 0.02 |
| O25 | 2.05 | 0.85 −1.45 1.18 | 0.08 | 0.03 |
| O4 | 2.06 | −0.84 1.46 −1.20 | 0.08 | 0.03 |
| O3 | 2.07 | 0.82 1.47 1.20 | 0.15 | 0.02 |
| O5 | 2.09 | 1.72 0.00 −1.19 | 0.11 | 0.05 |
| O32 | 2.10 | −1.73 −0.01 1.20 | 0.13 | 0.06 |
| Sr48 | 3.16 | 0.00 −0.02 −3.16 | 0.20 | 0.00 |
| Sr47 | 3.18 | 1.50 2.59 −1.05 | 0.18 | 0.00 |
| Sr51 | 3.18 | 0.00 −0.02 3.18 | 0.17 | 0.00 |
| Sr56 | 3.18 | −1.51 2.59 1.06 | 0.17 | 0.00 |
| Sr57 | 3.19 | −3.01 −0.01 −1.05 | 0.17 | 0.00 |
| Sr54 | 3.20 | 3.02 −0.01 1.07 | 0.16 | 0.00 |
| Sr55 | 3.22 | 1.52 −2.62 −1.07 | 0.15 | 0.00 |
| Sr52 | 3.22 | −1.52 −2.63 1.09 | 0.14 | 0.00 |

VASP's levels round the last filled one were these, in eV.

```
 spin component 1
 k-point     1 :       0.1470    0.1870    0.2500
  band No.  band energies     occupation
    208       2.8147      1.00000
    209       2.8981      1.00000
    210       2.9528      1.00000
    211       2.9896      1.00000
    212       2.9935      1.00000
    213       3.0321      0.99976
    214       6.7961      0.00000
    215       6.8677      0.00000
    216       6.8827      0.00000
    217       6.9188      0.00000
    218       6.9922      0.00000
    219       7.0131      0.00000
 spin component 2
 k-point     1 :       0.1470    0.1870    0.2500
  band No.  band energies     occupation
    204       2.8225      1.00000
    205       2.8380      1.00000
    206       2.8672      1.00000
    207       2.9077      1.00000
    208       2.9222      1.00000
    209       3.0461      0.99371
    210       3.1165      0.00653
    211       5.1554      0.00000
    212       5.1654      0.00000
    213       5.1984      0.00000
    214       6.8815      0.00000
    215       6.9004      0.00000
```

The mean potential at the atoms differs from the perfect cell's so that +0.313 eV is added to each, and the perfect cell's highest filled level, 4.541 eV, is taken away. The shares are from VASP's projections on the atoms.

| Spin | Band | Level (eV) | Filling | Atoms spanned | Largest shares |
|---|---|---|---|---|---|
| up | 213 | −1.20 | 1.00 | 12.3 | Ru59 24%, O29 8%, O20 6% |
| up | 214 | 2.57 | 0.00 | 6.3 | Ru59 33%, Ti40 12%, Ti37 12% |
| down | 209 | −1.18 | 0.99 | 25.1 | O22 6%, O21 6%, O3 5% |
| down | 210 | −1.11 | 0.01 | 31.4 | O8 5%, O17 5%, O26 5% |
| down | 211 | 0.93 | 0.00 | 2.2 | Ru59 67%, O20 5%, O13 5% |
| down | 212 | 0.94 | 0.00 | 2.2 | Ru59 67%, O29 5%, O30 4% |
| down | 213 | 0.97 | 0.00 | 2.2 | Ru59 66%, O9 5%, O28 5% |

The orbital that holds the hole, or part of it, spans 31.4 atoms and lies near the valence band's edge, so the hole has gone to the band. From this start the defect doesn't localise that carrier, so this isn't counted as a charge state of its own. The carrier is taken as free, which leaves out any weaker binding.

##### Charge −3

VASP printed this energy after each step of the relaxation, in eV, and then these last iterations.

```
   1 F= -.69746064E+03 E0= -.69746064E+03  d E =-.975636E-33  mag=     3.0082
   1 F= -.70038526E+03 E0= -.70038526E+03  d E =-.700385E+03  mag=     2.9991
   2 F= -.70120487E+03 E0= -.70120487E+03  d E =-.701205E+03  mag=     3.0001
   3 F= -.70138919E+03 E0= -.70138919E+03  d E =-.701389E+03  mag=     3.0002
   4 F= -.70143925E+03 E0= -.70143925E+03  d E =-.701439E+03  mag=     3.0000
   5 F= -.70145438E+03 E0= -.70145438E+03  d E =-.701454E+03  mag=     3.0002
   6 F= -.70146848E+03 E0= -.70146848E+03  d E =-.701468E+03  mag=     3.0003
   7 F= -.70146916E+03 E0= -.70146916E+03  d E =-.701469E+03  mag=     2.9998
   8 F= -.70147283E+03 E0= -.70147283E+03  d E =-.701473E+03  mag=     2.9999
   9 F= -.70147368E+03 E0= -.70147368E+03  d E =-.701474E+03  mag=     2.9999
  10 F= -.70147528E+03 E0= -.70147528E+03  d E =-.701475E+03  mag=     2.9996
  11 F= -.70147725E+03 E0= -.70147725E+03  d E =-.701477E+03  mag=     2.9999
  12 F= -.70148761E+03 E0= -.70148761E+03  d E =-.701488E+03  mag=     3.0004
  13 F= -.70147158E+03 E0= -.70147158E+03  d E =-.701472E+03  mag=     3.0002
  14 F= -.70151956E+03 E0= -.70151956E+03  d E =-.701520E+03  mag=     2.9996
  15 F= -.70153840E+03 E0= -.70153840E+03  d E =-.701538E+03  mag=     2.9996
  16 F= -.70149826E+03 E0= -.70149826E+03  d E =-.701498E+03  mag=     2.9998
  17 F= -.70155208E+03 E0= -.70155208E+03  d E =-.701552E+03  mag=     3.0001
  18 F= -.70154987E+03 E0= -.70154987E+03  d E =-.701550E+03  mag=     3.0000
  19 F= -.70155409E+03 E0= -.70155409E+03  d E =-.701554E+03  mag=     2.9997
   1 F= -.70155311E+03 E0= -.70155311E+03  d E =-.119141E-22  mag=     3.0000

       N       E                     dE             d eps       ncg     rms          rms(c)
...
DAV:   5    -0.701553270694E+03   -0.27694E-02   -0.51007E-02   984   0.657E-01    0.381E-01
DAV:   6    -0.701553077857E+03    0.19284E-03   -0.14177E-02  1240   0.301E-01    0.256E-01
DAV:   7    -0.701553078617E+03   -0.76054E-06   -0.26204E-03  1016   0.151E-01    0.211E-01
DAV:   8    -0.701553228037E+03   -0.14942E-03   -0.16207E-03   896   0.130E-01    0.136E-01
DAV:   9    -0.701553092356E+03    0.13568E-03   -0.61934E-04   768   0.947E-02    0.627E-02
DAV:  10    -0.701553108927E+03   -0.16571E-04   -0.98549E-04   848   0.750E-02
   1 F= -.70155311E+03 E0= -.70155311E+03  d E =-.119141E-22  mag=     3.0000

  free  energy   TOTEN  =      -701.55310893 eV
  energy  without entropy=     -701.55310893  energy(sigma->0) =     -701.55310893
```

It has 1 hole more than the nominal charges would give. It started from the perfect crystal's positions, with the bonds round one or two ions bent to hold the extra charge, slightly shaken. In 21 steps F fell by 4.09 eV, E0 ended at −701.5531 eV, and the largest force ended at 0.063 eV/Å. The cell's moment is 3.00 μB, against 4.00 without the defect. The relaxation and the second sampling of k took 23 min of wall time on 16 CPU cores.

Its atoms are O 1 to 36, Ti 37 to 42, Ge 43 to 46, Sr 47 to 58 and Ru 59. These are the relaxed atoms nearest to the defect, and any others that moved far, with the moments that VASP found in their spheres.

| Atom | From the defect (Å) | Offset x, y, z (Å) | Moved (Å) | Moment (μB) |
|---|---|---|---|---|
| O6 | 2.04 | −0.77 −1.45 −1.21 | 0.13 | 0.00 |
| O25 | 2.05 | 0.77 −1.46 1.22 | 0.10 | 0.00 |
| O4 | 2.07 | −0.76 1.47 −1.24 | 0.13 | 0.01 |
| O3 | 2.07 | 0.77 1.46 1.26 | 0.19 | 0.01 |
| O5 | 2.11 | 1.79 −0.02 −1.10 | 0.18 | 0.01 |
| O32 | 2.11 | −1.79 −0.01 1.12 | 0.16 | 0.01 |
| Sr47 | 3.18 | 1.50 2.59 −1.05 | 0.18 | 0.00 |
| Sr56 | 3.18 | −1.50 2.59 1.06 | 0.17 | 0.00 |
| Sr48 | 3.18 | 0.01 −0.03 −3.18 | 0.18 | 0.00 |
| Sr51 | 3.19 | −0.01 −0.03 3.19 | 0.16 | 0.00 |
| Sr57 | 3.20 | −3.02 −0.01 −1.06 | 0.16 | 0.00 |
| Sr54 | 3.20 | 3.02 −0.01 1.08 | 0.16 | 0.00 |
| Sr55 | 3.22 | 1.51 −2.63 −1.08 | 0.15 | 0.00 |
| Sr52 | 3.22 | −1.51 −2.63 1.09 | 0.14 | 0.00 |
| Ru59 | 5.46 | 1.59 2.72 −4.46 | 0.01 | 2.09 |

VASP's levels round the last filled one were these, in eV.

```
 spin component 1
 k-point     1 :       0.1470    0.1870    0.2500
  band No.  band energies     occupation
    208       2.8765      1.00000
    209       2.9408      1.00000
    210       2.9560      1.00000
    211       2.9803      1.00000
    212       3.0220      1.00000
    213       3.0482      1.00000
    214       6.6811      0.00000
    215       6.8461      0.00000
    216       6.8535      0.00000
    217       6.8954      0.00000
    218       6.9351      0.00000
    219       6.9812      0.00000
 spin component 2
 k-point     1 :       0.1470    0.1870    0.2500
  band No.  band energies     occupation
    205       2.8138      1.00000
    206       2.8239      1.00000
    207       2.8632      1.00000
    208       2.8947      1.00000
    209       2.9973      1.00000
    210       3.0141      1.00000
    211       5.1316      0.00000
    212       5.1388      0.00000
    213       5.1727      0.00000
    214       6.8361      0.00000
    215       6.8725      0.00000
    216       6.8801      0.00000
```

The mean potential at the atoms differs from the perfect cell's so that +0.276 eV is added to each, and the perfect cell's highest filled level, 4.541 eV, is taken away. The shares are from VASP's projections on the atoms.

| Spin | Band | Level (eV) | Filling | Atoms spanned | Largest shares |
|---|---|---|---|---|---|
| up | 213 | −1.22 | 1.00 | 14.5 | Ru59 21%, O20 6%, O29 6% |
| up | 214 | 2.42 | 0.00 | 6.1 | Ru59 29%, Ti37 19%, Ti40 18% |
| down | 210 | −1.25 | 1.00 | 32.8 | O16 5%, O35 4%, O26 4% |
| down | 211 | 0.87 | 0.00 | 2.2 | Ru59 67%, O20 5%, O29 4% |
| down | 212 | 0.87 | 0.00 | 2.2 | Ru59 67%, O29 5%, O20 4% |
| down | 213 | 0.91 | 0.00 | 2.2 | Ru59 66%, O9 5%, O28 5% |

The extra carrier sits on Ru59, 5.5 Å away, so this state is a polaron at a distance from the defect, and a nearer ion might bind it more strongly.

VASP's potentials at the atoms were these, in eV.

```
       1 -73.8926       2 -74.0535       3 -73.3175       4 -73.3135       5 -73.2969
       6 -73.4199       7 -73.8379       8 -73.8277       9 -74.3449      10 -73.9087
      11 -74.0532      12 -73.9130      13 -74.3542      14 -73.6865      15 -73.8466
      16 -73.8449      17 -73.8094      18 -73.6990      19 -73.6961      20 -74.3478
      21 -73.8470      22 -73.8594      23 -73.6893      24 -73.8465      25 -73.4261
      26 -73.8681      27 -73.8975      28 -74.3363      29 -74.3580      30 -74.3469
      31 -73.9130      32 -73.2818      33 -74.0424      34 -74.0408      35 -73.8579
      36 -73.8933      37 -57.8237      38 -57.7901      39 -57.8415      40 -57.8186
      41 -57.7875      42 -57.8393      43 -36.3269      44 -36.1494      45 -36.1574
      46 -36.2947      47 -39.6808      48 -39.6742      49 -39.6481      50 -39.6339
      51 -39.6693      52 -39.6292      53 -39.6255      54 -39.6355      55 -39.6318
      56 -39.6774      57 -39.6296      58 -39.6348      59 -70.5329
```

The point-charge model gives +0.624 eV for the images. Beyond 4.73 Å the 15 far atoms' potentials differ from the model's by +0.355 V, with a scatter of 0.346 V. So E_corr = 0.624 − (−3)(0.355) = +1.690 eV.

E_defect − E_perfect = −701.5531 − (−742.3800) = 40.827 eV.

With the second sampling of k the same atoms gave this.

```
   1 F= -.70135236E+03 E0= -.70135236E+03  d E =-.209765E-38  mag=     3.0000
```

There the difference is −701.3524 − (−742.1869) = 40.835 eV. The error bar is √(0.008² + 1.037² + 0.002²), which is rounded to 1.04 eV.

Against the pure elements, with E_F = 0, E_f = 40.827 + (1.690) + (−23.410) + (−3)(4.532) = 5.51 ± 1.04 eV. It becomes 5.51 + (−4.45) = 1.06 eV when O-rich and 5.51 + (0.00) = 5.51 eV when O-poor.

##### Charge −4

VASP printed this energy after each step of the relaxation, in eV, and then these last iterations.

```
   1 F= -.69323811E+03 E0= -.69323811E+03  d E =-.100939E-11  mag=     2.0000
   1 F= -.69602806E+03 E0= -.69602806E+03  d E =-.696028E+03  mag=     2.0000
   2 F= -.69651434E+03 E0= -.69651434E+03  d E =-.696514E+03  mag=     2.0000
   3 F= -.69665932E+03 E0= -.69665932E+03  d E =-.696659E+03  mag=     2.0000
   4 F= -.69670183E+03 E0= -.69670183E+03  d E =-.696702E+03  mag=     2.0000
   5 F= -.69670470E+03 E0= -.69670470E+03  d E =-.696705E+03  mag=     2.0000
   6 F= -.69671915E+03 E0= -.69671915E+03  d E =-.696719E+03  mag=     2.0000
   7 F= -.69671865E+03 E0= -.69671865E+03  d E =-.696719E+03  mag=     2.0000
   8 F= -.69672353E+03 E0= -.69672353E+03  d E =-.696724E+03  mag=     2.0000
   9 F= -.69676092E+03 E0= -.69676092E+03  d E =-.696761E+03  mag=     2.0000
  10 F= -.69680663E+03 E0= -.69680663E+03  d E =-.696807E+03  mag=     2.0000
  11 F= -.69680129E+03 E0= -.69680129E+03  d E =-.696801E+03  mag=     2.0000
  12 F= -.69682260E+03 E0= -.69682260E+03  d E =-.696823E+03  mag=     2.0000
  13 F= -.69683431E+03 E0= -.69683431E+03  d E =-.696834E+03  mag=     2.0000
  14 F= -.69685261E+03 E0= -.69685261E+03  d E =-.696853E+03  mag=     2.0000
  15 F= -.69685438E+03 E0= -.69685438E+03  d E =-.696854E+03  mag=     2.0000
  16 F= -.69685627E+03 E0= -.69685627E+03  d E =-.696856E+03  mag=     2.0000
  17 F= -.69685529E+03 E0= -.69685529E+03  d E =-.696855E+03  mag=     2.0000
  18 F= -.69685466E+03 E0= -.69685466E+03  d E =-.696855E+03  mag=     2.0000
  19 F= -.69685768E+03 E0= -.69685768E+03  d E =-.696858E+03  mag=     2.0000
  20 F= -.69683444E+03 E0= -.69683444E+03  d E =-.696834E+03  mag=     2.0000
  21 F= -.69686071E+03 E0= -.69686071E+03  d E =-.696861E+03  mag=     2.0000
  22 F= -.69685953E+03 E0= -.69685953E+03  d E =-.696860E+03  mag=     2.0000
  23 F= -.69686084E+03 E0= -.69686084E+03  d E =-.696861E+03  mag=     2.0000
   1 F= -.69686126E+03 E0= -.69686126E+03  d E =-.658866E-25  mag=     2.0000

       N       E                     dE             d eps       ncg     rms          rms(c)
DAV:   1    -0.696861263792E+03   -0.69686E+03   -0.32510E-05   456   0.182E-02    0.173E-02
DAV:   2    -0.696861264180E+03   -0.38806E-06   -0.60984E-06   456   0.797E-03    0.114E-02
DAV:   3    -0.696861264309E+03   -0.12875E-06   -0.20129E-06   456   0.411E-03
   1 F= -.69686126E+03 E0= -.69686126E+03  d E =-.658866E-25  mag=     2.0000

  free  energy   TOTEN  =      -696.86126431 eV
  energy  without entropy=     -696.86126431  energy(sigma->0) =     -696.86126431
```

At this charge every ion could keep its nominal one. It started from the perfect crystal's positions, slightly shaken. In 25 steps F fell by 3.62 eV, E0 ended at −696.8613 eV, and the largest force ended at 0.067 eV/Å. The cell's moment is 2.00 μB, against 4.00 without the defect. The relaxation and the second sampling of k took 39 min of wall time on 16 CPU cores.

Its atoms are O 1 to 36, Ti 37 to 42, Ge 43 to 46, Sr 47 to 58 and Ru 59. These are the relaxed atoms nearest to the defect, and any others that moved far, with the moments that VASP found in their spheres.

| Atom | From the defect (Å) | Offset x, y, z (Å) | Moved (Å) | Moment (μB) |
|---|---|---|---|---|
| O6 | 2.05 | −0.78 −1.44 −1.23 | 0.14 | 0.00 |
| O3 | 2.05 | 0.80 1.44 1.23 | 0.15 | 0.00 |
| O25 | 2.06 | 0.73 −1.48 1.24 | 0.14 | 0.00 |
| O4 | 2.07 | −0.75 1.47 −1.24 | 0.14 | 0.01 |
| O32 | 2.10 | −1.81 −0.02 1.07 | 0.19 | 0.00 |
| O5 | 2.11 | 1.80 −0.05 −1.09 | 0.18 | 0.01 |
| Sr56 | 3.17 | −1.50 2.58 1.06 | 0.18 | 0.00 |
| Sr48 | 3.18 | 0.01 −0.02 −3.18 | 0.18 | 0.00 |
| Sr51 | 3.19 | −0.03 0.00 3.19 | 0.17 | 0.00 |
| Sr47 | 3.19 | 1.51 2.60 −1.06 | 0.17 | 0.00 |
| Sr54 | 3.20 | 3.02 −0.01 1.08 | 0.16 | 0.00 |
| Sr57 | 3.21 | −3.02 −0.01 −1.07 | 0.15 | 0.00 |
| Sr55 | 3.21 | 1.50 −2.63 −1.08 | 0.15 | 0.00 |
| Sr52 | 3.23 | −1.52 −2.63 1.09 | 0.13 | 0.00 |

VASP's levels round the last filled one were these, in eV.

```
 spin component 1
 k-point     1 :       0.1470    0.1870    0.2500
  band No.  band energies     occupation
    208       2.8902      1.00000
    209       2.9547      1.00000
    210       2.9842      1.00000
    211       3.3274      1.00000
    212       3.3467      1.00000
    213       3.7715      1.00000
    214       6.8216      0.00000
    215       6.8642      0.00000
    216       6.8770      0.00000
    217       6.9472      0.00000
    218       7.0057      0.00000
    219       7.0223      0.00000
 spin component 2
 k-point     1 :       0.1470    0.1870    0.2500
  band No.  band energies     occupation
    206       2.8218      1.00000
    207       2.8723      1.00000
    208       2.8989      1.00000
    209       2.9801      1.00000
    210       3.0001      1.00000
    211       4.3068      1.00000
    212       5.6063      0.00000
    213       5.6272      0.00000
    214       6.8577      0.00000
    215       6.8806      0.00000
    216       6.9101      0.00000
    217       7.0014      0.00000
```

The mean potential at the atoms differs from the perfect cell's so that +0.231 eV is added to each, and the perfect cell's highest filled level, 4.541 eV, is taken away. The shares are from VASP's projections on the atoms.

| Spin | Band | Level (eV) | Filling | Atoms spanned | Largest shares |
|---|---|---|---|---|---|
| up | 213 | −0.54 | 1.00 | 3.2 | Ru59 54%, O30 9%, O9 9% |
| up | 214 | 2.51 | 0.00 | 5.7 | Ti37 27%, Ti38 26%, Ti40 13% |
| down | 211 | 0.00 | 1.00 | 2.5 | Ru59 62%, O9 7%, O30 7% |
| down | 212 | 1.30 | 0.00 | 2.2 | Ru59 67%, O28 5%, O13 5% |

VASP's potentials at the atoms were these, in eV.

```
       1 -73.8887       2 -73.9098       3 -73.2759       4 -73.3281       5 -73.3364
       6 -73.2666       7 -73.8491       8 -73.8030       9 -73.9492      10 -73.9086
      11 -73.9215      12 -73.9527      13 -74.3075      14 -73.7160      15 -73.9043
      16 -73.8604      17 -73.8577      18 -73.6802      19 -73.7044      20 -74.1236
      21 -73.8587      22 -73.8614      23 -73.6467      24 -73.8647      25 -73.4390
      26 -73.8687      27 -73.9374      28 -74.2624      29 -74.0750      30 -74.0553
      31 -73.9062      32 -73.2435      33 -73.8933      34 -74.0370      35 -73.8465
      36 -73.8771      37 -57.7757      38 -57.7504      39 -57.8665      40 -57.7785
      41 -57.8051      42 -57.7650      43 -36.3367      44 -36.1932      45 -36.1966
      46 -36.3065      47 -39.7513      48 -39.7371      49 -39.6832      50 -39.6772
      51 -39.7702      52 -39.6462      53 -39.6714      54 -39.6555      55 -39.6588
      56 -39.7443      57 -39.6268      58 -39.6924      59 -69.1477
```

The point-charge model gives +1.110 eV for the images. Beyond 4.73 Å the 15 far atoms' potentials differ from the model's by +0.223 V, with a scatter of 0.183 V. So E_corr = 1.110 − (−4)(0.223) = +2.001 eV.

E_defect − E_perfect = −696.8613 − (−742.3800) = 45.519 eV.

With the second sampling of k the same atoms gave this.

```
   1 F= -.69669272E+03 E0= -.69669272E+03  d E =-.655425E-43  mag=     2.0000
```

There the difference is −696.6927 − (−742.1869) = 45.494 eV. The error bar is √(0.025² + 0.733² + 0.006²), which is rounded to 0.74 eV.

Against the pure elements, with E_F = 0, E_f = 45.519 + (2.001) + (−23.410) + (−4)(4.532) = 5.98 ± 0.74 eV. It becomes 5.98 + (−4.45) = 1.53 eV when O-rich and 5.98 + (0.00) = 5.98 eV when O-poor.

##### Its transition levels

Its lowest states cross where E_F = (5.98 − (5.51))/1 = 0.47 eV, from −3 to −4.

#### The Ru interstitial, from void 3

##### Charge +4

VASP printed this energy after each step of the relaxation, in eV, and then these last iterations.

```
   1 F= -.77966811E+03 E0= -.77966811E+03  d E =-.364409E-20  mag=     4.0012
   1 F= -.77902678E+03 E0= -.77902678E+03  d E =-.779027E+03  mag=     3.9999
   2 F= -.78125539E+03 E0= -.78125539E+03  d E =-.781255E+03  mag=     3.9999
   3 F= -.78109840E+03 E0= -.78109840E+03  d E =-.781098E+03  mag=     3.9998
   4 F= -.78140096E+03 E0= -.78140096E+03  d E =-.781401E+03  mag=     3.9999
   5 F= -.78138818E+03 E0= -.78138818E+03  d E =-.781388E+03  mag=     3.9999
   6 F= -.78144144E+03 E0= -.78144144E+03  d E =-.781441E+03  mag=     4.0000
   7 F= -.78137502E+03 E0= -.78137502E+03  d E =-.781375E+03  mag=     4.0000
   8 F= -.78145367E+03 E0= -.78145367E+03  d E =-.781454E+03  mag=     4.0000
   9 F= -.78145250E+03 E0= -.78145250E+03  d E =-.781452E+03  mag=     4.0000
  10 F= -.78145663E+03 E0= -.78145663E+03  d E =-.781457E+03  mag=     3.9999
  11 F= -.78145630E+03 E0= -.78145630E+03  d E =-.781456E+03  mag=     4.0000
  12 F= -.78145704E+03 E0= -.78145704E+03  d E =-.781457E+03  mag=     3.9999
   1 F= -.78145674E+03 E0= -.78145674E+03  d E =-.288180E-15  mag=     4.0000

       N       E                     dE             d eps       ncg     rms          rms(c)
...
DAV:   3    -0.781475394110E+03    0.23090E-01   -0.20993E-02  1056   0.578E-01    0.762E-01
DAV:   4    -0.781455811495E+03    0.19583E-01   -0.75966E-02  1056   0.999E-01    0.265E-01
DAV:   5    -0.781457443402E+03   -0.16319E-02   -0.21189E-02   984   0.391E-01    0.275E-01
DAV:   6    -0.781457034830E+03    0.40857E-03   -0.29376E-03  1368   0.129E-01    0.190E-01
DAV:   7    -0.781456787462E+03    0.24737E-03   -0.12207E-03   872   0.973E-02    0.120E-01
DAV:   8    -0.781456736820E+03    0.50643E-04   -0.42741E-04   712   0.624E-02
   1 F= -.78145674E+03 E0= -.78145674E+03  d E =-.288180E-15  mag=     4.0000

  free  energy   TOTEN  =      -781.45673682 eV
  energy  without entropy=     -781.45673682  energy(sigma->0) =     -781.45673682
```

At this charge every ion could keep its nominal one. It started from PET-MAD's structure, slightly shaken. In 14 steps F fell by 1.79 eV, E0 ended at −781.4567 eV, and the largest force ended at 0.066 eV/Å. The cell's moment is 4.00 μB, against 4.00 without the defect. The relaxation and the second sampling of k took 16 min of wall time on 16 CPU cores.

Its atoms are O 1 to 36, Ti 37 to 42, Ge 43 to 46, Sr 47 to 58 and Ru 59 to 61. These are the relaxed atoms nearest to the defect, and any others that moved far, with the moments that VASP found in their spheres.

| Atom | From the defect (Å) | Offset x, y, z (Å) | Moved (Å) | Moment (μB) |
|---|---|---|---|---|
| Ru61 (the defect's) | 0.00 | 0.00 0.00 0.00 |  | 1.90 |
| O30 | 1.93 | −0.85 1.21 −1.24 | 0.18 | 0.08 |
| O13 | 1.93 | 0.84 1.22 1.24 | 0.19 | 0.07 |
| O16 | 1.95 | −0.72 −1.50 −1.03 | 0.19 | 0.12 |
| O15 | 1.95 | 0.72 −1.49 1.03 | 0.18 | 0.12 |
| Ru60 | 2.49 | 0.00 2.49 0.00 | 0.03 | −1.10 |
| Sr51 | 2.59 | 2.12 −0.29 −1.46 | 0.64 | 0.00 |
| Sr48 | 2.60 | −2.12 −0.29 1.47 | 0.65 | 0.00 |
| Ti42 | 2.93 | −1.73 −0.26 −2.35 | 0.17 | −0.01 |
| Ti39 | 2.93 | 1.73 −0.26 2.36 | 0.16 | −0.01 |
| Ge44 | 3.00 | 0.00 −3.00 0.00 | 0.01 | 0.00 |
| O29 | 3.16 | 1.65 2.45 −1.13 | 0.03 | −0.04 |
| O20 | 3.16 | −1.64 2.45 1.14 | 0.05 | −0.04 |
| O32 | 3.30 | 0.04 −0.27 −3.29 | 0.11 | 0.12 |

On the way, 1 of the magnetic ions' moments turned over, so this energy also has that change of spin order in it.

These pairs are much closer than any of their kind in the perfect crystal: Ru–Ru at 2.49 Å, Sr–Ru at 2.59 Å, Sr–Ru at 2.60 Å and Ti–Ru at 2.93 Å.

VASP's levels round the last filled one were these, in eV.

```
 spin component 1
 k-point     1 :       0.1470    0.1870    0.2500
  band No.  band energies     occupation
    213       3.4628      1.00000
    214       3.5263      1.00000
    215       3.5462      1.00000
    216       3.5598      1.00000
    217       3.6375      1.00000
    218       4.4730      1.00000
    219       5.6652      0.00000
    220       5.6730      0.00000
    221       6.9592      0.00000
    222       7.0888      0.00000
    223       7.1069      0.00000
    224       7.2640      0.00000
 spin component 2
 k-point     1 :       0.1470    0.1870    0.2500
  band No.  band energies     occupation
    209       3.3975      1.00000
    210       3.4265      1.00000
    211       3.4754      1.00000
    212       3.6109      1.00000
    213       3.6991      1.00000
    214       4.1295      1.00000
    215       5.4342      0.00000
    216       5.4882      0.00000
    217       5.5251      0.00000
    218       5.7359      0.00000
    219       5.7923      0.00000
    220       5.8377      0.00000
```

The mean potential at the atoms differs from the perfect cell's so that −0.184 eV is added to each, and the perfect cell's highest filled level, 4.541 eV, is taken away. The shares are from VASP's projections on the atoms.

| Spin | Band | Level (eV) | Filling | Atoms spanned | Largest shares |
|---|---|---|---|---|---|
| up | 218 | −0.25 | 1.00 | 2.9 | Ru60 57%, O20 9%, O29 8% |
| up | 219 | 0.94 | 0.00 | 2.9 | Ru60 55%, Ru61 16%, O13 6% |
| up | 220 | 0.95 | 0.00 | 2.3 | Ru60 65%, O29 4%, O20 4% |
| down | 214 | −0.60 | 1.00 | 3.7 | Ru60 50%, O20 10%, O29 10% |
| down | 215 | 0.71 | 0.00 | 2.6 | Ru61 60%, Ru59 12%, O16 5% |
| down | 216 | 0.76 | 0.00 | 2.9 | Ru61 56%, Ru59 14%, O30 5% |
| down | 217 | 0.80 | 0.00 | 3.9 | Ru59 47%, Ru61 16%, O4 3% |
| down | 218 | 1.01 | 0.00 | 2.5 | Ru59 63%, O4 3%, O3 3% |
| down | 219 | 1.07 | 0.00 | 3.7 | Ru61 48%, Ru60 16%, Ru59 7% |
| down | 220 | 1.11 | 0.00 | 3.6 | Ru59 49%, Ru61 16%, O32 4% |

VASP's potentials at the atoms were these, in eV.

```
       1 -73.3180       2 -73.1442       3 -73.7352       4 -73.7559       5 -73.6027
       6 -73.7431       7 -73.1375       8 -73.0149       9 -73.9077      10 -73.3820
      11 -73.1453      12 -73.6752      13 -75.1177      14 -73.3727      15 -74.5222
      16 -74.5228      17 -73.0233      18 -73.5375      19 -73.5442      20 -73.3949
      21 -73.1646      22 -73.1662      23 -73.3693      24 -73.1251      25 -73.7399
      26 -73.1635      27 -73.3932      28 -73.9536      29 -73.3968      30 -75.0865
      31 -73.6826      32 -73.5970      33 -73.8144      34 -73.8236      35 -73.1570
      36 -73.3010      37 -57.6215      38 -57.6546      39 -57.7124      40 -57.6239
      41 -57.6720      42 -57.7123      43 -35.4465      44 -35.6648      45 -35.4872
      46 -35.4691      47 -38.5273      48 -38.2090      49 -38.5114      50 -38.5461
      51 -38.2088      52 -38.5136      53 -38.5483      54 -38.6906      55 -38.5137
      56 -38.5279      57 -38.6945      58 -38.5110      59 -69.9072      60 -69.1685
      61 -68.8769
```

The point-charge model gives +1.110 eV for the images. Beyond 4.73 Å the 16 far atoms' potentials differ from the model's by −0.115 V, with a scatter of 0.317 V. So E_corr = 1.110 − (+4)(−0.115) = +1.570 eV.

E_defect − E_perfect = −781.4567 − (−742.3800) = −39.077 eV.

With the second sampling of k the same atoms gave this.

```
   1 F= -.78129489E+03 E0= -.78129489E+03  d E =-.150711E-11  mag=     4.0000
```

There the difference is −781.2949 − (−742.1869) = −39.108 eV. The error bar is √(0.031² + 1.268² + 0.001²), which is rounded to 1.27 eV.

Against the pure elements, with E_F = 0, E_f = −39.077 + (1.570) − (−23.410) + (+4)(4.532) = 4.03 ± 1.27 eV. It becomes 4.03 − (−4.45) = 8.48 eV when O-rich and 4.03 − (0.00) = 4.03 eV when O-poor.

##### Charge +3

VASP printed this energy after each step of the relaxation, in eV, and then these last iterations.

```
   1 F= -.77438244E+03 E0= -.77438244E+03  d E =-.101911E-14  mag=     5.0000
   1 F= -.77419928E+03 E0= -.77419928E+03  d E =-.774199E+03  mag=     2.9991
   2 F= -.77597246E+03 E0= -.77597246E+03  d E =-.775972E+03  mag=     3.0000
   3 F= -.77570713E+03 E0= -.77570713E+03  d E =-.775707E+03  mag=     3.0000
   4 F= -.77628547E+03 E0= -.77628547E+03  d E =-.776285E+03  mag=     2.9999
   5 F= -.77625030E+03 E0= -.77625030E+03  d E =-.776250E+03  mag=     3.0000
   6 F= -.77638579E+03 E0= -.77638579E+03  d E =-.776386E+03  mag=     3.0000
   7 F= -.77636986E+03 E0= -.77636986E+03  d E =-.776370E+03  mag=     3.0001
   8 F= -.77641025E+03 E0= -.77641025E+03  d E =-.776410E+03  mag=     3.0000
   9 F= -.77640293E+03 E0= -.77640293E+03  d E =-.776403E+03  mag=     2.9999
  10 F= -.77641830E+03 E0= -.77641830E+03  d E =-.776418E+03  mag=     3.0000
  11 F= -.77641713E+03 E0= -.77641713E+03  d E =-.776417E+03  mag=     3.0000
  12 F= -.77641921E+03 E0= -.77641921E+03  d E =-.776419E+03  mag=     3.0000
  13 F= -.77641910E+03 E0= -.77641910E+03  d E =-.776419E+03  mag=     3.0000
  14 F= -.77641945E+03 E0= -.77641945E+03  d E =-.776419E+03  mag=     3.0000
   1 F= -.77641936E+03 E0= -.77641936E+03  d E =-.262482E-17  mag=     3.0000

       N       E                     dE             d eps       ncg     rms          rms(c)
...
DAV:   2    -0.776439708083E+03    0.93030E-02   -0.96657E-02   960   0.100E+00    0.785E-01
DAV:   3    -0.776426944447E+03    0.12764E-01   -0.14374E-02  1136   0.517E-01    0.482E-01
DAV:   4    -0.776419509612E+03    0.74348E-02   -0.32627E-02  1152   0.673E-01    0.211E-01
DAV:   5    -0.776419803803E+03   -0.29419E-03   -0.79132E-03  1000   0.251E-01    0.196E-01
DAV:   6    -0.776419326284E+03    0.47752E-03   -0.33969E-03  1000   0.162E-01    0.891E-02
DAV:   7    -0.776419361962E+03   -0.35678E-04   -0.82412E-04   960   0.870E-02
   1 F= -.77641936E+03 E0= -.77641936E+03  d E =-.262482E-17  mag=     3.0000

  free  energy   TOTEN  =      -776.41936196 eV
  energy  without entropy=     -776.41936196  energy(sigma->0) =     -776.41936196
```

It has 1 electron more than the nominal charges would give. It started from PET-MAD's structure, with the bonds round one or two ions bent to hold the extra charge, slightly shaken. In 16 steps F fell by 2.04 eV, E0 ended at −776.4194 eV, and the largest force ended at 0.047 eV/Å. The cell's moment is 3.00 μB, against 4.00 without the defect. The relaxation and the second sampling of k took 26 min of wall time on 16 CPU cores.

Its atoms are O 1 to 36, Ti 37 to 42, Ge 43 to 46, Sr 47 to 58 and Ru 59 to 61. These are the relaxed atoms nearest to the defect, and any others that moved far, with the moments that VASP found in their spheres.

| Atom | From the defect (Å) | Offset x, y, z (Å) | Moved (Å) | Moment (μB) |
|---|---|---|---|---|
| Ru61 (the defect's) | 0.00 | 0.00 0.00 0.00 |  | −1.28 |
| O13 | 1.96 | 0.85 1.24 1.25 | 0.21 | 0.00 |
| O30 | 1.96 | −0.85 1.25 −1.26 | 0.20 | 0.01 |
| O16 | 2.00 | −0.73 −1.53 −1.07 | 0.13 | −0.03 |
| O15 | 2.01 | 0.74 −1.53 1.08 | 0.11 | −0.03 |
| Ru60 | 2.52 | 0.00 2.52 0.00 | 0.04 | 1.75 |
| Sr48 | 2.57 | −2.08 −0.27 1.49 | 0.63 | 0.00 |
| Sr51 | 2.58 | 2.08 −0.27 −1.49 | 0.63 | 0.00 |
| Ti42 | 2.91 | −1.71 −0.24 −2.34 | 0.15 | 0.00 |
| Ti39 | 2.91 | 1.71 −0.25 2.34 | 0.14 | 0.00 |
| Ge44 | 2.98 | 0.00 −2.98 0.00 | 0.01 | −0.01 |
| O29 | 3.14 | 1.59 2.48 −1.09 | 0.07 | 0.14 |
| O20 | 3.14 | −1.60 2.48 1.09 | 0.05 | 0.14 |
| O14 | 3.32 | 3.13 −0.22 1.06 | 0.06 | 0.00 |

On the way, 1 of the magnetic ions' moments turned over, so this energy also has that change of spin order in it.

These pairs are much closer than any of their kind in the perfect crystal: Ru–Ru at 2.52 Å, Sr–Ru at 2.57 Å, Sr–Ru at 2.58 Å and Ti–Ru at 2.91 Å.

VASP's levels round the last filled one were these, in eV.

```
 spin component 1
 k-point     1 :       0.1470    0.1870    0.2500
  band No.  band energies     occupation
    213       3.5791      1.00000
    214       3.8060      1.00000
    215       3.8378      1.00000
    216       4.0156      1.00000
    217       4.1997      1.00000
    218       4.4410      1.00000
    219       6.0027      0.00000
    220       6.1955      0.00000
    221       6.8546      0.00000
    222       7.0893      0.00000
    223       7.1529      0.00000
    224       7.2306      0.00000
 spin component 2
 k-point     1 :       0.1470    0.1870    0.2500
  band No.  band energies     occupation
    210       3.4225      1.00000
    211       3.5700      1.00000
    212       3.6130      1.00000
    213       3.6747      1.00000
    214       4.0698      1.00000
    215       4.6460      1.00000
    216       5.4867      0.00000
    217       5.5558      0.00000
    218       5.6485      0.00000
    219       6.0405      0.00000
    220       6.0981      0.00000
    221       7.1126      0.00000
```

The mean potential at the atoms differs from the perfect cell's so that −0.204 eV is added to each, and the perfect cell's highest filled level, 4.541 eV, is taken away. The shares are from VASP's projections on the atoms.

| Spin | Band | Level (eV) | Filling | Atoms spanned | Largest shares |
|---|---|---|---|---|---|
| up | 218 | −0.30 | 1.00 | 2.7 | Ru61 59%, O15 9%, O16 9% |
| up | 219 | 1.26 | 0.00 | 2.7 | Ru61 59%, Ru60 11%, O13 5% |
| down | 215 | −0.10 | 1.00 | 2.9 | Ru59 58%, O4 6%, O3 6% |
| down | 216 | 0.74 | 0.00 | 2.4 | Ru60 63%, O29 6%, O20 6% |
| down | 217 | 0.81 | 0.00 | 2.8 | Ru60 59%, Ru59 5%, O20 5% |
| down | 218 | 0.90 | 0.00 | 3.4 | Ru60 48%, Ru61 24%, O13 6% |

But the nominal charges don't describe this state. The lowest empty orbital is led by Ru60, where an electron's potential energy has changed by −1.3 eV, so that ion has been oxidised.

VASP's potentials at the atoms were these, in eV.

```
       1 -73.3267       2 -73.3948       3 -73.5234       4 -73.5179       5 -73.5459
       6 -73.6383       7 -73.1177       8 -73.0402       9 -73.9196      10 -73.3664
      11 -73.3996      12 -73.6075      13 -74.8184      14 -73.3085      15 -74.1083
      16 -74.1324      17 -73.0413      18 -73.4176      19 -73.4188      20 -73.6434
      21 -73.2003      22 -73.1968      23 -73.3065      24 -73.1096      25 -73.6496
      26 -73.2012      27 -73.3676      28 -73.9263      29 -73.6450      30 -74.8050
      31 -73.6099      32 -73.5450      33 -73.7770      34 -73.7888      35 -73.2018
      36 -73.3241      37 -57.6426      38 -57.6430      39 -57.7097      40 -57.6415
      41 -57.6410      42 -57.7092      43 -35.5359      44 -35.6278      45 -35.5042
      46 -35.5097      47 -38.6020      48 -38.1820      49 -38.5562      50 -38.5984
      51 -38.1802      52 -38.6113      53 -38.5983      54 -38.7816      55 -38.6088
      56 -38.6004      57 -38.7808      58 -38.5562      59 -68.7452      60 -70.0031
      61 -67.6776
```

The point-charge model gives +0.624 eV for the images. Beyond 4.73 Å the 16 far atoms' potentials differ from the model's by −0.160 V, with a scatter of 0.089 V. So E_corr = 0.624 − (+3)(−0.160) = +1.105 eV.

E_defect − E_perfect = −776.4194 − (−742.3800) = −34.039 eV.

With the second sampling of k the same atoms gave this.

```
   1 F= -.77622588E+03 E0= -.77622588E+03  d E =-.645022E-23  mag=     3.0000
```

There the difference is −776.2259 − (−742.1869) = −34.039 eV. The error bar is √(0.000² + 0.268² + 0.001²), which is rounded to 0.27 eV.

Against the pure elements, with E_F = 0, E_f = −34.039 + (1.105) − (−23.410) + (+3)(4.532) = 4.07 ± 0.27 eV. It becomes 4.07 − (−4.45) = 8.52 eV when O-rich and 4.07 − (0.00) = 4.07 eV when O-poor.

##### Charge +2

VASP printed this energy after each step of the relaxation, in eV, and then these last iterations.

```
   1 F= -.76779276E+03 E0= -.76779276E+03  d E =-.402233E-26  mag=     3.9993
   1 F= -.76973426E+03 E0= -.76973426E+03  d E =-.769734E+03  mag=     4.0003
   1 F= -.77071213E+03 E0= -.77071213E+03  d E =-.582924E-28  mag=     3.9994
   1 F= -.77082823E+03 E0= -.77082823E+03  d E =-.970087E-15  mag=     4.0006
   1 F= -.77103647E+03 E0= -.77103647E+03  d E =-.774385E-38  mag=     4.0005
   1 F= -.77089175E+03 E0= -.77089175E+03  d E =-.170153E-49  mag=     4.0019
   1 F= -.77106418E+03 E0= -.77106418E+03  d E =-.100323E-27  mag=     4.0007
   1 F= -.77107907E+03 E0= -.77107907E+03  d E =-.512567E-34  mag=     4.0000
   1 F= -.77110824E+03 E0= -.77110824E+03  d E =-.205123E-11  mag=     4.0000
   1 F= -.77110954E+03 E0= -.77110954E+03  d E =-.654319E-24  mag=     4.0000
   1 F= -.77111893E+03 E0= -.77111893E+03  d E =-.234737E-33  mag=     4.0000
   1 F= -.77111840E+03 E0= -.77111840E+03  d E =-.258337E-37  mag=     4.0000
   1 F= -.77112026E+03 E0= -.77112026E+03  d E =-.414417E-32  mag=     4.0000

       N       E                     dE             d eps       ncg     rms          rms(c)
...
DAV:   2    -0.771179969300E+03    0.27768E-01   -0.24338E-01   936   0.143E+00    0.153E+00
DAV:   3    -0.771133811359E+03    0.46158E-01   -0.61267E-02  1080   0.925E-01    0.793E-01
DAV:   4    -0.771120242303E+03    0.13569E-01   -0.74779E-02  1128   0.831E-01    0.353E-01
DAV:   5    -0.771120395664E+03   -0.15336E-03   -0.12575E-02  1256   0.337E-01    0.238E-01
DAV:   6    -0.771120196205E+03    0.19946E-03   -0.44257E-03   968   0.175E-01    0.141E-01
DAV:   7    -0.771120257527E+03   -0.61323E-04   -0.69394E-04   912   0.807E-02
   1 F= -.77112026E+03 E0= -.77112026E+03  d E =-.414417E-32  mag=     4.0000

  free  energy   TOTEN  =      -771.12025753 eV
  energy  without entropy=     -771.12025753  energy(sigma->0) =     -771.12025753
```

It has 2 electrons more than the nominal charges would give. It started from PET-MAD's structure, with the bonds round one or two ions bent to hold the extra charge, slightly shaken. In 13 steps F fell by 3.33 eV, E0 ended at −771.1203 eV, and the largest force ended at 0.090 eV/Å. The cell's moment is 4.00 μB, against 4.00 without the defect. The relaxation and the second sampling of k took 31 min of wall time on 16 CPU cores.

Its atoms are O 1 to 36, Ti 37 to 42, Ge 43 to 46, Sr 47 to 58 and Ru 59 to 61. These are the relaxed atoms nearest to the defect, and any others that moved far, with the moments that VASP found in their spheres.

| Atom | From the defect (Å) | Offset x, y, z (Å) | Moved (Å) | Moment (μB) |
|---|---|---|---|---|
| Ru61 (the defect's) | 0.00 | 0.00 0.00 0.00 |  | 0.97 |
| O13 | 1.94 | 0.86 1.19 1.27 | 0.20 | 0.07 |
| O16 | 1.98 | −0.72 −1.53 −1.03 | 0.16 | 0.07 |
| O30 | 1.99 | −0.89 1.23 −1.29 | 0.25 | 0.02 |
| O15 | 2.07 | 0.75 −1.59 1.10 | 0.08 | 0.00 |
| Ru60 | 2.44 | 0.00 2.44 0.00 | 0.01 | −0.07 |
| Sr51 | 2.56 | 2.09 −0.29 −1.44 | 0.61 | 0.00 |
| Sr48 | 2.56 | −2.08 −0.30 1.46 | 0.61 | 0.00 |
| Ti42 | 2.87 | −1.70 −0.25 −2.30 | 0.13 | −0.01 |
| Ti39 | 2.89 | 1.70 −0.29 2.32 | 0.11 | −0.01 |
| Ge44 | 2.99 | 0.01 −2.99 0.02 | 0.02 | 0.00 |
| O29 | 3.18 | 1.69 2.44 −1.15 | 0.06 | 0.02 |
| O20 | 3.18 | −1.68 2.44 1.17 | 0.08 | 0.02 |
| O32 | 3.31 | 0.04 −0.28 −3.30 | 0.10 | 0.12 |
| Ru59 | 4.73 | 1.59 −0.27 −4.45 | 0.01 | 2.03 |

These pairs are much closer than any of their kind in the perfect crystal: Ru–Ru at 2.44 Å, Sr–Ru at 2.56 Å, Sr–Ru at 2.56 Å and Ti–Ru at 2.87 Å.

VASP's levels round the last filled one were these, in eV.

```
 spin component 1
 k-point     1 :       0.1470    0.1870    0.2500
  band No.  band energies     occupation
    214       3.5786      1.00000
    215       3.7481      1.00000
    216       4.0710      1.00000
    217       4.1440      1.00000
    218       4.7818      1.00000
    219       4.9599      1.00000
    220       6.2804      0.00000
    221       7.0865      0.00000
    222       7.1164      0.00000
    223       7.2068      0.00000
    224       7.3033      0.00000
    225       7.3163      0.00000
 spin component 2
 k-point     1 :       0.1470    0.1870    0.2500
  band No.  band energies     occupation
    210       3.4994      1.00000
    211       3.6201      1.00000
    212       4.3252      1.00000
    213       4.3827      1.00000
    214       4.7290      1.00000
    215       5.0664      1.00000
    216       5.5213      0.00000
    217       5.7471      0.00000
    218       5.7814      0.00000
    219       6.3892      0.00000
    220       6.4661      0.00000
    221       7.1286      0.00000
```

The mean potential at the atoms differs from the perfect cell's so that −0.236 eV is added to each, and the perfect cell's highest filled level, 4.541 eV, is taken away. The shares are from VASP's projections on the atoms.

| Spin | Band | Level (eV) | Filling | Atoms spanned | Largest shares |
|---|---|---|---|---|---|
| up | 219 | 0.18 | 1.00 | 3.4 | Ru60 51%, Ru61 13%, O30 6% |
| up | 220 | 1.50 | 0.00 | 3.7 | Ru60 43%, Ru61 27%, O13 7% |
| down | 215 | 0.29 | 1.00 | 3.9 | Ru60 39%, Ru61 31%, O30 4% |
| down | 216 | 0.74 | 0.00 | 2.6 | Ru59 61%, O4 4%, O3 4% |
| down | 217 | 0.97 | 0.00 | 2.3 | Ru59 65%, O3 4%, O6 3% |
| down | 218 | 1.00 | 0.00 | 2.5 | Ru59 62%, O32 5%, O5 4% |

But the nominal charges don't describe this state. The lowest empty orbital is led by Ru59, where an electron's potential energy has changed by −1.1 eV, so that ion has been oxidised.

VASP's potentials at the atoms were these, in eV.

```
       1 -73.3280       2 -73.0688       3 -73.7421       4 -73.7431       5 -73.6187
       6 -73.6988       7 -73.2018       8 -73.0692       9 -73.7424      10 -73.4002
      11 -73.0602      12 -73.5212      13 -74.7202      14 -73.3824      15 -73.9202
      16 -74.2516      17 -73.0590      18 -73.4900      19 -73.5151      20 -73.3330
      21 -73.1912      22 -73.1984      23 -73.3751      24 -73.1655      25 -73.7264
      26 -73.1569      27 -73.3770      28 -73.7602      29 -73.3423      30 -74.4718
      31 -73.6202      32 -73.6457      33 -73.6158      34 -73.7419      35 -73.1699
      36 -73.3054      37 -57.4821      38 -57.5499      39 -57.7132      40 -57.4742
      41 -57.5306      42 -57.6858      43 -35.4741      44 -35.6677      45 -35.5612
      46 -35.5209      47 -38.7310      48 -38.1676      49 -38.6958      50 -38.7346
      51 -38.1715      52 -38.6894      53 -38.7039      54 -38.8190      55 -38.6771
      56 -38.6988      57 -38.8197      58 -38.6920      59 -69.8195      60 -67.7595
      61 -67.1414
```

The point-charge model gives +0.277 eV for the images. Beyond 4.73 Å the 15 far atoms' potentials differ from the model's by −0.245 V, with a scatter of 0.092 V. So E_corr = 0.277 − (+2)(−0.245) = +0.767 eV.

E_defect − E_perfect = −771.1203 − (−742.3800) = −28.740 eV.

With the second sampling of k the same atoms gave this.

```
   1 F= -.77100949E+03 E0= -.77100949E+03  d E =-.135081E-11  mag=     4.0000
```

There the difference is −771.0095 − (−742.1869) = −28.823 eV. The error bar is √(0.082² + 0.184² + 0.011²), which is rounded to 0.20 eV.

Against the pure elements, with E_F = 0, E_f = −28.740 + (0.767) − (−23.410) + (+2)(4.532) = 4.50 ± 0.20 eV. It becomes 4.50 − (−4.45) = 8.95 eV when O-rich and 4.50 − (0.00) = 4.50 eV when O-poor.

##### Its transition levels

Its lowest states cross where E_F = (4.07 − (4.03))/1 = 0.04 eV, from +4 to +3 and E_F = (4.50 − (4.07))/1 = 0.43 eV, from +3 to +2.

#### The Ru-on-Sr antisite, on site Sr2

##### Charge +2

VASP printed this energy after each step of the relaxation, in eV, and then these last iterations.

```
   1 F= -.75245431E+03 E0= -.75245431E+03  d E =-.275737E-41  mag=    10.0000
   1 F= -.75220195E+03 E0= -.75220195E+03  d E =-.752202E+03  mag=    10.0003
   2 F= -.75297030E+03 E0= -.75297030E+03  d E =-.752970E+03  mag=    10.0000
   3 F= -.75316061E+03 E0= -.75316061E+03  d E =-.753161E+03  mag=    10.0001
   4 F= -.75321710E+03 E0= -.75321710E+03  d E =-.753217E+03  mag=     9.9993
   5 F= -.75323316E+03 E0= -.75323316E+03  d E =-.753233E+03  mag=     9.9974
   6 F= -.75327246E+03 E0= -.75327246E+03  d E =-.753272E+03  mag=    10.0000
   7 F= -.75328662E+03 E0= -.75328662E+03  d E =-.753287E+03  mag=     9.9997
   8 F= -.75329977E+03 E0= -.75329977E+03  d E =-.753300E+03  mag=    10.0001
   9 F= -.75330737E+03 E0= -.75330737E+03  d E =-.753307E+03  mag=     9.9998
  10 F= -.75331264E+03 E0= -.75331264E+03  d E =-.753313E+03  mag=    10.0001
  11 F= -.75331675E+03 E0= -.75331675E+03  d E =-.753317E+03  mag=    10.0001
  12 F= -.75332073E+03 E0= -.75332073E+03  d E =-.753321E+03  mag=    10.0001
  13 F= -.75332639E+03 E0= -.75332639E+03  d E =-.753326E+03  mag=     9.9997
  14 F= -.75331374E+03 E0= -.75331374E+03  d E =-.753314E+03  mag=     9.9999
  15 F= -.75333459E+03 E0= -.75333459E+03  d E =-.753335E+03  mag=    10.0000
  16 F= -.75333748E+03 E0= -.75333748E+03  d E =-.753337E+03  mag=     9.9999
  17 F= -.75334016E+03 E0= -.75334016E+03  d E =-.753340E+03  mag=    10.0000
  18 F= -.75334077E+03 E0= -.75334077E+03  d E =-.753341E+03  mag=    10.0000
   1 F= -.75334043E+03 E0= -.75334043E+03  d E =-.136676E-12  mag=    10.0000
   1 F= -.75320864E+03 E0= -.75320864E+03  d E =-.989337E-27  mag=    10.0000
   1 F= -.75333691E+03 E0= -.75333691E+03  d E =-.218955E-46  mag=    10.0000

       N       E                     dE             d eps       ncg     rms          rms(c)
...
DAV:   8    -0.753334282902E+03   -0.42688E-02   -0.45952E-02  1016   0.676E-01    0.209E+00
DAV:   9    -0.753340927033E+03   -0.66441E-02   -0.79297E-02  1200   0.972E-01    0.769E-01
DAV:  10    -0.753337208668E+03    0.37184E-02   -0.16457E-02  1200   0.439E-01    0.479E-01
DAV:  11    -0.753336543322E+03    0.66535E-03   -0.19283E-02  1120   0.359E-01    0.235E-01
DAV:  12    -0.753336970822E+03   -0.42750E-03   -0.29366E-03  1040   0.145E-01    0.148E-01
DAV:  13    -0.753336907114E+03    0.63708E-04   -0.64553E-04   840   0.873E-02
   1 F= -.75333691E+03 E0= -.75333691E+03  d E =-.218955E-46  mag=    10.0000

  free  energy   TOTEN  =      -753.33690711 eV
  energy  without entropy=     -753.33690711  energy(sigma->0) =     -753.33690711
```

At this charge every ion could keep its nominal one. It started from the perfect crystal's positions, slightly shaken. In 22 steps F fell by 0.88 eV, E0 ended at −753.3369 eV, and the largest force ended at 0.057 eV/Å. The cell's moment is 10.00 μB, against 4.00 without the defect. The relaxation and the second sampling of k took 38 min of wall time on 16 CPU cores.

Its atoms are O 1 to 36, Ti 37 to 42, Ge 43 to 46, Sr 47 to 57 and Ru 58 to 60. These are the relaxed atoms nearest to the defect, and any others that moved far, with the moments that VASP found in their spheres.

| Atom | From the defect (Å) | Offset x, y, z (Å) | Moved (Å) | Moment (μB) |
|---|---|---|---|---|
| Ru58 (the defect's) | 0.00 | 0.00 0.00 0.00 | 0.43 | 3.56 |
| O7 | 2.39 | −2.20 −0.90 0.28 | 0.14 | 0.07 |
| O16 | 2.40 | 0.84 −1.06 −1.98 | 0.05 | 0.07 |
| O23 | 2.41 | −1.45 0.41 −1.88 | 0.14 | 0.06 |
| O8 | 2.41 | 0.08 −2.40 0.20 | 0.06 | 0.07 |
| O15 | 2.43 | 2.24 −0.92 0.23 | 0.23 | 0.07 |
| O30 | 2.81 | 0.98 1.70 −2.02 | 0.13 | 0.15 |
| O6 | 2.82 | −0.63 −1.07 2.53 | 0.11 | 0.12 |
| O21 | 2.99 | −2.40 1.76 0.24 | 0.07 | 0.03 |
| Ge44 | 3.04 | 1.67 −2.38 −0.87 | 0.02 | 0.00 |
| O20 | 3.05 | 0.06 3.04 0.20 | 0.09 | 0.13 |
| O4 | 3.08 | −0.75 1.68 2.47 | 0.08 | 0.13 |
| O5 | 3.10 | 1.69 0.41 2.57 | 0.12 | 0.13 |
| O13 | 3.11 | 2.52 1.80 0.28 | 0.11 | 0.13 |
| Ru59 | 3.60 | 0.08 0.37 3.58 | 0.01 | 2.07 |

These pairs are much closer than any of their kind in the perfect crystal: Ge–Ru at 3.04 Å, Ti–Ru at 3.15 Å, Ti–Ru at 3.15 Å and Ge–Ru at 3.22 Å.

VASP's levels round the last filled one were these, in eV.

```
 spin component 1
 k-point     1 :       0.1470    0.1870    0.2500
  band No.  band energies     occupation
    212       3.3416      1.00000
    213       3.4021      1.00000
    214       3.4266      1.00000
    215       3.4773      1.00000
    216       3.5663      1.00000
    217       3.6160      1.00000
    218       6.7137      0.00000
    219       6.9089      0.00000
    220       6.9617      0.00000
    221       6.9742      0.00000
    222       6.9899      0.00000
    223       7.0104      0.00000
 spin component 2
 k-point     1 :       0.1470    0.1870    0.2500
  band No.  band energies     occupation
    202       3.1099      1.00000
    203       3.1692      1.00000
    204       3.2121      1.00000
    205       3.3170      1.00000
    206       3.3801      1.00000
    207       4.4066      1.00000
    208       5.2627      0.00000
    209       5.3012      0.00000
    210       5.4285      0.00000
    211       5.4816      0.00000
    212       5.6166      0.00000
    213       5.6828      0.00000
```

The mean potential at the atoms differs from the perfect cell's so that +0.044 eV is added to each, and the perfect cell's highest filled level, 4.541 eV, is taken away. The shares are from VASP's projections on the atoms.

| Spin | Band | Level (eV) | Filling | Atoms spanned | Largest shares |
|---|---|---|---|---|---|
| up | 217 | −0.88 | 1.00 | 11.3 | Ru58 23%, O15 9%, Ru60 8% |
| up | 218 | 2.22 | 0.00 | 9.9 | Ru60 19%, Ru59 17%, Ti38 12% |
| down | 207 | −0.09 | 1.00 | 1.6 | Ru58 80%, Ru60 3% |
| down | 208 | 0.77 | 0.00 | 5.1 | Ru59 32%, Ru60 29%, Ti40 5% |
| down | 209 | 0.80 | 0.00 | 4.7 | Ru59 34%, Ru60 30%, Ti42 4% |
| down | 210 | 0.93 | 0.00 | 5.1 | Ru60 31%, Ru59 31%, Ti38 5% |
| down | 211 | 0.98 | 0.00 | 5 | Ru59 31%, Ru60 31%, Ti41 3% |
| down | 212 | 1.12 | 0.00 | 5 | Ru60 32%, Ru59 29%, Ti38 6% |

But the nominal charges don't describe this state. The lowest empty orbital is led by Ru59, where an electron's potential energy has changed by −1.2 eV, so that ion has been oxidised.

VASP's potentials at the atoms were these, in eV.

```
       1 -73.4590       2 -73.6007       3 -73.9230       4 -74.0115       5 -73.9926
       6 -74.0884       7 -73.6984       8 -73.6438       9 -74.0031      10 -73.5894
      11 -73.5399      12 -73.5289      13 -73.9976      14 -73.6213      15 -73.6628
      16 -73.6738      17 -73.4724      18 -73.6271      19 -73.5836      20 -73.9527
      21 -73.5732      22 -73.5038      23 -73.7678      24 -73.4509      25 -73.9858
      26 -73.4700      27 -73.4809      28 -73.9828      29 -73.8555      30 -74.0255
      31 -73.5944      32 -73.9319      33 -73.6536      34 -73.6132      35 -73.5461
      36 -73.3854      37 -57.9693      38 -58.0167      39 -58.0090      40 -57.9754
      41 -57.9959      42 -57.9944      43 -35.7996      44 -35.8126      45 -35.8038
      46 -35.7818      47 -38.9598      48 -38.8888      49 -38.9187      50 -38.9414
      51 -38.9358      52 -38.9136      53 -38.9334      54 -38.8915      55 -38.9361
      56 -38.9154      57 -38.9541      58 -67.8956      59 -70.1435      60 -70.1183
```

The point-charge model gives +0.277 eV for the images. Beyond 4.73 Å the 21 far atoms' potentials differ from the model's by −0.007 V, with a scatter of 0.118 V. So E_corr = 0.277 − (+2)(−0.007) = +0.291 eV.

E_defect − E_perfect = −753.3369 − (−742.3800) = −10.957 eV.

With the second sampling of k the same atoms gave this.

```
   1 F= -.75307237E+03 E0= -.75307237E+03  d E =-.170427E-11  mag=     9.9999
```

There the difference is −753.0724 − (−742.1869) = −10.885 eV. The error bar is √(0.071² + 0.236² + 0.006²), which is rounded to 0.25 eV.

Against the pure elements, with E_F = 0, E_f = −10.957 + (0.291) + (−14.833) − (−23.410) + (+2)(4.532) = 6.97 ± 0.25 eV. It becomes 6.97 + (−7.17) − (−4.45) = 4.25 eV when O-rich and 6.97 + (−4.44) − (0.00) = 2.54 eV when O-poor.

##### Charge +1

VASP printed this energy after each step of the relaxation, in eV, and then these last iterations.

```
   1 F= -.74671573E+03 E0= -.74671573E+03  d E =-.135110E-34  mag=     9.0000
   1 F= -.74713035E+03 E0= -.74713035E+03  d E =-.747130E+03  mag=     9.0000
   2 F= -.74790815E+03 E0= -.74790815E+03  d E =-.747908E+03  mag=     9.0000
   3 F= -.74799234E+03 E0= -.74799234E+03  d E =-.747992E+03  mag=     9.0000
   4 F= -.74815110E+03 E0= -.74815110E+03  d E =-.748151E+03  mag=     9.0000
   5 F= -.74816796E+03 E0= -.74816796E+03  d E =-.748168E+03  mag=     9.0000
   6 F= -.74822263E+03 E0= -.74822263E+03  d E =-.748223E+03  mag=     9.0000
   7 F= -.74820575E+03 E0= -.74820575E+03  d E =-.748206E+03  mag=     9.0000
   8 F= -.74828082E+03 E0= -.74828082E+03  d E =-.748281E+03  mag=     9.0000
   9 F= -.74828572E+03 E0= -.74828572E+03  d E =-.748286E+03  mag=     9.0000
  10 F= -.74832104E+03 E0= -.74832104E+03  d E =-.748321E+03  mag=     9.0000
  11 F= -.74831028E+03 E0= -.74831028E+03  d E =-.748310E+03  mag=     9.0000
  12 F= -.74833009E+03 E0= -.74833009E+03  d E =-.748330E+03  mag=     9.0000
  13 F= -.74833044E+03 E0= -.74833044E+03  d E =-.748330E+03  mag=     9.0000
  14 F= -.74832737E+03 E0= -.74832737E+03  d E =-.748327E+03  mag=     9.0000
  15 F= -.74832934E+03 E0= -.74832934E+03  d E =-.748329E+03  mag=     9.0000
  16 F= -.74831886E+03 E0= -.74831886E+03  d E =-.748319E+03  mag=     9.0000
  17 F= -.74833458E+03 E0= -.74833458E+03  d E =-.748335E+03  mag=     9.0000
  18 F= -.74832084E+03 E0= -.74832084E+03  d E =-.748321E+03  mag=     9.0000
  19 F= -.74833975E+03 E0= -.74833975E+03  d E =-.748340E+03  mag=     9.0000
  20 F= -.74820890E+03 E0= -.74820890E+03  d E =-.748209E+03  mag=     9.0000
  21 F= -.74833746E+03 E0= -.74833746E+03  d E =-.748337E+03  mag=     9.0000
  22 F= -.74834081E+03 E0= -.74834081E+03  d E =-.748341E+03  mag=     9.0000
  23 F= -.74834203E+03 E0= -.74834203E+03  d E =-.748342E+03  mag=     9.0000
  24 F= -.74834479E+03 E0= -.74834479E+03  d E =-.748345E+03  mag=     9.0000
  25 F= -.74834854E+03 E0= -.74834854E+03  d E =-.748349E+03  mag=     9.0000
  26 F= -.74835106E+03 E0= -.74835106E+03  d E =-.748351E+03  mag=     9.0000
  27 F= -.74836097E+03 E0= -.74836097E+03  d E =-.748361E+03  mag=     9.0000
  28 F= -.74835683E+03 E0= -.74835683E+03  d E =-.748357E+03  mag=     9.0000
  29 F= -.74836663E+03 E0= -.74836663E+03  d E =-.748367E+03  mag=     9.0000
  30 F= -.74820645E+03 E0= -.74820645E+03  d E =-.748206E+03  mag=     9.0000
  31 F= -.74837433E+03 E0= -.74837433E+03  d E =-.748374E+03  mag=     9.0000
  32 F= -.74833254E+03 E0= -.74833254E+03  d E =-.748333E+03  mag=     9.0000
  33 F= -.74837827E+03 E0= -.74837827E+03  d E =-.748378E+03  mag=     9.0000
  34 F= -.74836398E+03 E0= -.74836398E+03  d E =-.748364E+03  mag=     9.0000
  35 F= -.74838233E+03 E0= -.74838233E+03  d E =-.748382E+03  mag=     9.0000
  36 F= -.74838384E+03 E0= -.74838384E+03  d E =-.748384E+03  mag=     9.0000
   1 F= -.74838436E+03 E0= -.74838436E+03  d E =-.132421E-11  mag=     9.0000

       N       E                     dE             d eps       ncg     rms          rms(c)
DAV:   1    -0.748384348574E+03   -0.74838E+03   -0.29498E-04   528   0.538E-02    0.326E-02
DAV:   2    -0.748384359363E+03   -0.10789E-04   -0.10538E-04   480   0.304E-02    0.236E-02
DAV:   3    -0.748384363865E+03   -0.45023E-05   -0.44017E-05   480   0.202E-02
   1 F= -.74838436E+03 E0= -.74838436E+03  d E =-.132421E-11  mag=     9.0000

  free  energy   TOTEN  =      -748.38436387 eV
  energy  without entropy=     -748.38436387  energy(sigma->0) =     -748.38436387
```

It has 1 electron more than the nominal charges would give. It started from the perfect crystal's positions, with the bonds round one or two ions bent to hold the extra charge, slightly shaken. In 38 steps F fell by 1.67 eV, E0 ended at −748.3844 eV, and the largest force ended at 0.088 eV/Å. The cell's moment is 9.00 μB, against 4.00 without the defect. The relaxation and the second sampling of k took 77 min of wall time on 16 CPU cores.

Its atoms are O 1 to 36, Ti 37 to 42, Ge 43 to 46, Sr 47 to 57 and Ru 58 to 60. These are the relaxed atoms nearest to the defect, and any others that moved far, with the moments that VASP found in their spheres.

| Atom | From the defect (Å) | Offset x, y, z (Å) | Moved (Å) | Moment (μB) |
|---|---|---|---|---|
| Ru58 (the defect's) | 0.00 | 0.00 0.00 0.00 | 0.46 | 3.53 |
| O7 | 2.37 | −2.18 −0.85 0.36 | 0.18 | 0.07 |
| O23 | 2.38 | −1.47 0.42 −1.82 | 0.14 | 0.07 |
| O15 | 2.38 | 2.21 −0.87 0.25 | 0.28 | 0.07 |
| O16 | 2.39 | 0.82 −1.10 −1.96 | 0.10 | 0.07 |
| O8 | 2.42 | 0.07 −2.41 0.25 | 0.07 | 0.07 |
| O30 | 2.70 | 0.98 1.65 −1.90 | 0.16 | 0.15 |
| O6 | 2.89 | −0.61 −1.10 2.60 | 0.16 | 0.12 |
| Ge44 | 3.02 | 1.67 −2.38 −0.82 | 0.03 | 0.00 |
| O21 | 3.05 | −2.44 1.82 0.25 | 0.14 | 0.02 |
| O4 | 3.07 | −0.78 1.69 2.44 | 0.10 | 0.06 |
| O20 | 3.11 | 0.05 3.10 0.24 | 0.07 | 0.13 |
| Ti42 | 3.12 | 0.05 0.34 −3.10 | 0.05 | −0.01 |
| O5 | 3.15 | 1.75 0.43 2.59 | 0.12 | 0.05 |

These pairs are much closer than any of their kind in the perfect crystal: Ge–Ru at 3.02 Å, Ti–Ru at 3.12 Å, Ti–Ru at 3.16 Å and Ge–Ru at 3.22 Å.

VASP's levels round the last filled one were these, in eV.

```
 spin component 1
 k-point     1 :       0.1470    0.1870    0.2500
  band No.  band energies     occupation
    212       3.4271      1.00000
    213       3.5367      1.00000
    214       3.5961      1.00000
    215       3.6923      1.00000
    216       3.7549      1.00000
    217       4.0348      1.00000
    218       6.8218      0.00000
    219       6.9663      0.00000
    220       6.9837      0.00000
    221       7.0207      0.00000
    222       7.0396      0.00000
    223       7.0856      0.00000
 spin component 2
 k-point     1 :       0.1470    0.1870    0.2500
  band No.  band energies     occupation
    203       3.1725      1.00000
    204       3.2021      1.00000
    205       3.2756      1.00000
    206       3.3726      1.00000
    207       4.3815      1.00000
    208       4.6213      1.00000
    209       5.4175      0.00000
    210       5.4893      0.00000
    211       5.5299      0.00000
    212       5.8012      0.00000
    213       5.8510      0.00000
    214       6.5487      0.00000
```

The mean potential at the atoms differs from the perfect cell's so that 0.000 eV is added to each, and the perfect cell's highest filled level, 4.541 eV, is taken away. The shares are from VASP's projections on the atoms.

| Spin | Band | Level (eV) | Filling | Atoms spanned | Largest shares |
|---|---|---|---|---|---|
| up | 217 | −0.51 | 1.00 | 4 | Ru59 47%, O4 9%, O5 9% |
| up | 218 | 2.28 | 0.00 | 8.6 | Ru60 23%, Ti38 17%, Ti39 12% |
| down | 208 | 0.08 | 1.00 | 4.2 | Ru59 41%, Ru58 25%, O5 5% |
| down | 209 | 0.88 | 0.00 | 3.3 | Ru60 53%, Ru59 9%, O30 4% |
| down | 210 | 0.95 | 0.00 | 2.6 | Ru60 61%, O30 5%, O13 4% |
| down | 211 | 0.99 | 0.00 | 2.6 | Ru60 61%, O13 6%, O20 5% |

VASP's potentials at the atoms were these, in eV.

```
       1 -73.4671       2 -73.6263       3 -73.9100       4 -73.8322       5 -73.8058
       6 -74.0521       7 -73.7070       8 -73.6526       9 -73.9805      10 -73.5856
      11 -73.4832      12 -73.4919      13 -73.9486      14 -73.4261      15 -73.6528
      16 -73.6440      17 -73.4533      18 -73.6595      19 -73.3941      20 -73.9641
      21 -73.5537      22 -73.5258      23 -73.6796      24 -73.4600      25 -73.8414
      26 -73.4521      27 -73.4729      28 -73.8731      29 -73.8495      30 -74.0398
      31 -73.5933      32 -73.8426      33 -73.6824      34 -73.5108      35 -73.5677
      36 -73.3535      37 -57.9735      38 -58.0018      39 -57.8656      40 -57.8233
      41 -57.8932      42 -57.9132      43 -35.8169      44 -35.8160      45 -35.8026
      46 -35.7952      47 -39.0107      48 -38.9432      49 -38.9270      50 -39.0093
      51 -39.0127      52 -38.9691      53 -38.9960      54 -38.9455      55 -39.0196
      56 -38.9740      57 -38.9505      58 -67.7614      59 -68.9673      60 -70.0465
```

The point-charge model gives +0.069 eV for the images. Beyond 4.73 Å the 21 far atoms' potentials differ from the model's by −0.048 V, with a scatter of 0.094 V. So E_corr = 0.069 − (+1)(−0.048) = +0.118 eV.

E_defect − E_perfect = −748.3844 − (−742.3800) = −6.004 eV.

With the second sampling of k the same atoms gave this.

```
   1 F= -.74817088E+03 E0= -.74817088E+03  d E =-.161696E-11  mag=     9.0000
```

There the difference is −748.1709 − (−742.1869) = −5.984 eV. The error bar is √(0.020² + 0.094² + 0.006²), which is rounded to 0.10 eV.

Against the pure elements, with E_F = 0, E_f = −6.004 + (0.118) + (−14.833) − (−23.410) + (+1)(4.532) = 7.22 ± 0.10 eV. It becomes 7.22 + (−7.17) − (−4.45) = 4.50 eV when O-rich and 7.22 + (−4.44) − (0.00) = 2.78 eV when O-poor.

##### Charge 0

VASP printed this energy after each step of the relaxation, in eV, and then these last iterations.

```
   1 F= -.74121445E+03 E0= -.74121445E+03  d E =-.147641E-43  mag=     3.9999
   1 F= -.74211783E+03 E0= -.74211783E+03  d E =-.742118E+03  mag=     3.9999
   2 F= -.74272842E+03 E0= -.74272842E+03  d E =-.742728E+03  mag=     3.9981
   1 F= -.74276155E+03 E0= -.74276155E+03  d E =-.209072E-28  mag=     4.0000
   1 F= -.74303538E+03 E0= -.74303538E+03  d E =-.186082E-49  mag=     4.0000
   1 F= -.74302181E+03 E0= -.74302181E+03  d E =-.281319E-26  mag=     4.0000
   1 F= -.74310121E+03 E0= -.74310121E+03  d E =-.120260E-43  mag=     4.0000
   1 F= -.74310243E+03 E0= -.74310243E+03  d E =-.179100E-11  mag=     4.0000
   1 F= -.74311173E+03 E0= -.74311173E+03  d E =-.143307E-46  mag=     4.0000
   1 F= -.74311136E+03 E0= -.74311136E+03  d E =-.145874E-41  mag=     4.0000
   1 F= -.74311240E+03 E0= -.74311240E+03  d E =-.916070E-44  mag=     4.0000

       N       E                     dE             d eps       ncg     rms          rms(c)
...
DAV:   3    -0.743132358740E+03    0.52815E-01   -0.54851E-02  1048   0.968E-01    0.846E-01
DAV:   4    -0.743112091576E+03    0.20267E-01   -0.87513E-02  1056   0.970E-01    0.301E-01
DAV:   5    -0.743112668488E+03   -0.57691E-03   -0.17743E-02  1056   0.400E-01    0.248E-01
DAV:   6    -0.743112429416E+03    0.23907E-03   -0.86007E-03  1080   0.240E-01    0.146E-01
DAV:   7    -0.743112397585E+03    0.31832E-04   -0.16910E-03   992   0.135E-01    0.123E-01
DAV:   8    -0.743112399339E+03   -0.17541E-05   -0.79640E-04   832   0.822E-02
   1 F= -.74311240E+03 E0= -.74311240E+03  d E =-.916070E-44  mag=     4.0000

  free  energy   TOTEN  =      -743.11239934 eV
  energy  without entropy=     -743.11239934  energy(sigma->0) =     -743.11239934
```

It has 2 electrons more than the nominal charges would give. It started from PET-MAD's structure, with the bonds round one or two ions bent to hold the extra charge, slightly shaken. In 11 steps F fell by 1.90 eV, E0 ended at −743.1124 eV, and the largest force ended at 0.044 eV/Å. The cell's moment is 4.00 μB, against 4.00 without the defect. The relaxation and the second sampling of k took 36 min of wall time on 16 CPU cores.

Its atoms are O 1 to 36, Ti 37 to 42, Ge 43 to 46, Sr 47 to 57 and Ru 58 to 60. These are the relaxed atoms nearest to the defect, and any others that moved far, with the moments that VASP found in their spheres.

| Atom | From the defect (Å) | Offset x, y, z (Å) | Moved (Å) | Moment (μB) |
|---|---|---|---|---|
| Ru58 (the defect's) | 0.00 | 0.00 0.00 0.00 | 0.93 | 0.90 |
| O16 | 1.97 | 0.60 −1.06 −1.55 | 0.18 | −0.01 |
| O30 | 2.06 | 0.49 1.56 −1.26 | 0.30 | 0.01 |
| O23 | 2.08 | −1.73 0.27 −1.13 | 0.37 | 0.02 |
| O8 | 2.10 | −0.35 −1.97 0.64 | 0.35 | 0.02 |
| O15 | 2.12 | 1.86 −0.79 0.65 | 0.30 | 0.00 |
| Ti42 | 2.75 | −0.32 0.47 −2.69 | 0.13 | −0.01 |
| Ge44 | 2.75 | 1.35 −2.38 −0.32 | 0.11 | 0.00 |
| O13 | 2.95 | 2.07 1.87 0.97 | 0.22 | 0.07 |
| O7 | 3.13 | −2.86 −0.85 0.96 | 0.26 | 0.01 |
| Sr50 | 3.29 | 2.92 0.44 −1.45 | 0.05 | 0.00 |
| Sr48 | 3.36 | −1.91 −2.35 −1.47 | 0.08 | 0.00 |
| Ru60 | 3.42 | 1.29 3.15 −0.30 | 0.04 | 0.86 |
| O5 | 3.46 | 1.41 0.34 3.14 | 0.20 | 0.03 |

These pairs are much closer than any of their kind in the perfect crystal: Ti–Ru at 2.75 Å, Ge–Ru at 2.75 Å and Ru–Ru at 3.42 Å.

VASP's levels round the last filled one were these, in eV.

```
 spin component 1
 k-point     1 :       0.1470    0.1870    0.2500
  band No.  band energies     occupation
    210       3.6829      1.00000
    211       3.7239      1.00000
    212       3.8358      1.00000
    213       4.2346      1.00000
    214       4.4838      1.00000
    215       4.6473      1.00000
    216       6.4044      0.00000
    217       6.8564      0.00000
    218       7.0587      0.00000
    219       7.0686      0.00000
    220       7.1000      0.00000
    221       7.1344      0.00000
 spin component 2
 k-point     1 :       0.1470    0.1870    0.2500
  band No.  band energies     occupation
    206       3.2890      1.00000
    207       3.8678      1.00000
    208       4.0162      1.00000
    209       4.5674      1.00000
    210       4.8357      1.00000
    211       4.9846      1.00000
    212       5.8061      0.00000
    213       5.9106      0.00000
    214       6.0092      0.00000
    215       6.2663      0.00000
    216       6.8000      0.00000
    217       6.9594      0.00000
```

The mean potential at the atoms differs from the perfect cell's so that −0.034 eV is added to each, and the perfect cell's highest filled level, 4.541 eV, is taken away. The shares are from VASP's projections on the atoms.

| Spin | Band | Level (eV) | Filling | Atoms spanned | Largest shares |
|---|---|---|---|---|---|
| up | 215 | 0.07 | 1.00 | 2.8 | Ru60 58%, O30 6%, Ru58 5% |
| up | 216 | 1.83 | 0.00 | 2.2 | Ru58 67%, O16 13%, Ti39 3% |
| down | 210 | 0.26 | 1.00 | 2.3 | Ru60 65%, O9 3%, O29 3% |
| down | 211 | 0.41 | 1.00 | 2.7 | Ru60 60%, Ru58 6%, O30 4% |
| down | 212 | 1.23 | 0.00 | 3.7 | Ru59 49%, Ru58 14%, Ti39 4% |

E_defect − E_perfect = −743.1124 − (−742.3800) = −0.732 eV.

With the second sampling of k the same atoms gave this.

```
   1 F= -.74303741E+03 E0= -.74303741E+03  d E =-.380274E-11  mag=     4.0000
```

There the difference is −743.0374 − (−742.1869) = −0.850 eV. The error bar is √(0.118² + 0.003²), which is rounded to 0.12 eV.

Against the pure elements, with E_F = 0, E_f = −0.732 + (−14.833) − (−23.410) = 7.84 ± 0.12 eV. It becomes 7.84 + (−7.17) − (−4.45) = 5.12 eV when O-rich and 7.84 + (−4.44) − (0.00) = 3.41 eV when O-poor.

##### Charge −1

VASP printed this energy after each step of the relaxation, in eV, and then these last iterations.

```
   1 F= -.73391726E+03 E0= -.73391726E+03  d E =-.690359E-22  mag=     7.0000
   1 F= -.73666907E+03 E0= -.73666907E+03  d E =-.736669E+03  mag=     7.0000
   2 F= -.73720827E+03 E0= -.73720827E+03  d E =-.737208E+03  mag=     7.0000
   3 F= -.73731392E+03 E0= -.73731392E+03  d E =-.737314E+03  mag=     7.0000
   4 F= -.73761597E+03 E0= -.73761597E+03  d E =-.737616E+03  mag=     7.0000
   5 F= -.73760411E+03 E0= -.73760411E+03  d E =-.737604E+03  mag=     7.0000
   6 F= -.73774699E+03 E0= -.73774699E+03  d E =-.737747E+03  mag=     7.0000
   7 F= -.73774476E+03 E0= -.73774476E+03  d E =-.737745E+03  mag=     7.0000
   8 F= -.73777056E+03 E0= -.73777056E+03  d E =-.737771E+03  mag=     7.0000
   9 F= -.73777615E+03 E0= -.73777615E+03  d E =-.737776E+03  mag=     7.0000
  10 F= -.73778210E+03 E0= -.73778210E+03  d E =-.737782E+03  mag=     7.0000
  11 F= -.73778420E+03 E0= -.73778420E+03  d E =-.737784E+03  mag=     7.0000
  12 F= -.73778745E+03 E0= -.73778745E+03  d E =-.737787E+03  mag=     7.0000
  13 F= -.73778120E+03 E0= -.73778120E+03  d E =-.737781E+03  mag=     7.0000
  14 F= -.73780608E+03 E0= -.73780608E+03  d E =-.737806E+03  mag=     7.0000
  15 F= -.73777187E+03 E0= -.73777187E+03  d E =-.737772E+03  mag=     7.0000
  16 F= -.73783736E+03 E0= -.73783736E+03  d E =-.737837E+03  mag=     7.0000
  17 F= -.73785425E+03 E0= -.73785425E+03  d E =-.737854E+03  mag=     7.0000
  18 F= -.73783258E+03 E0= -.73783258E+03  d E =-.737833E+03  mag=     7.0000
  19 F= -.73789605E+03 E0= -.73789605E+03  d E =-.737896E+03  mag=     7.0000
  20 F= -.73791912E+03 E0= -.73791912E+03  d E =-.737919E+03  mag=     7.0000
  21 F= -.73796037E+03 E0= -.73796037E+03  d E =-.737960E+03  mag=     7.0000
  22 F= -.73795785E+03 E0= -.73795785E+03  d E =-.737958E+03  mag=     7.0000
  23 F= -.73799365E+03 E0= -.73799365E+03  d E =-.737994E+03  mag=     7.0000
  24 F= -.73799658E+03 E0= -.73799658E+03  d E =-.737997E+03  mag=     7.0000
  25 F= -.73800967E+03 E0= -.73800967E+03  d E =-.738010E+03  mag=     7.0000
  26 F= -.73801522E+03 E0= -.73801522E+03  d E =-.738015E+03  mag=     7.0000
  27 F= -.73802387E+03 E0= -.73802387E+03  d E =-.738024E+03  mag=     7.0000
  28 F= -.73802232E+03 E0= -.73802232E+03  d E =-.738022E+03  mag=     7.0000
  29 F= -.73803363E+03 E0= -.73803363E+03  d E =-.738034E+03  mag=     7.0000
  30 F= -.73802796E+03 E0= -.73802796E+03  d E =-.738028E+03  mag=     7.0000
  31 F= -.73803532E+03 E0= -.73803532E+03  d E =-.738035E+03  mag=     7.0000
  32 F= -.73801495E+03 E0= -.73801495E+03  d E =-.738015E+03  mag=     7.0000
  33 F= -.73804018E+03 E0= -.73804018E+03  d E =-.738040E+03  mag=     7.0000
  34 F= -.73804181E+03 E0= -.73804181E+03  d E =-.738042E+03  mag=     7.0000
  35 F= -.73804391E+03 E0= -.73804391E+03  d E =-.738044E+03  mag=     7.0000
  36 F= -.73761834E+03 E0= -.73761834E+03  d E =-.737618E+03  mag=     7.0000
  37 F= -.73804244E+03 E0= -.73804244E+03  d E =-.738042E+03  mag=     7.0000
  38 F= -.73804072E+03 E0= -.73804072E+03  d E =-.738041E+03  mag=     7.0000
  39 F= -.73804593E+03 E0= -.73804593E+03  d E =-.738046E+03  mag=     7.0000
  40 F= -.73804311E+03 E0= -.73804311E+03  d E =-.738043E+03  mag=     7.0000
   1 F= -.73804387E+03 E0= -.73804387E+03  d E =-.197717E-24  mag=     7.0000

       N       E                     dE             d eps       ncg     rms          rms(c)
DAV:   1    -0.738043869440E+03   -0.73804E+03   -0.14100E-04   536   0.369E-02    0.350E-02
DAV:   2    -0.738043871846E+03   -0.24061E-05   -0.36674E-05   480   0.184E-02    0.251E-02
DAV:   3    -0.738043872389E+03   -0.54373E-06   -0.11851E-05   480   0.931E-03
   1 F= -.73804387E+03 E0= -.73804387E+03  d E =-.197717E-24  mag=     7.0000

  free  energy   TOTEN  =      -738.04387239 eV
  energy  without entropy=     -738.04387239  energy(sigma->0) =     -738.04387239
```

It has 3 electrons more than the nominal charges would give. It started from the perfect crystal's positions, with the bonds round one or two ions bent to hold the extra charge, slightly shaken. In 42 steps F fell by 4.13 eV, E0 ended at −738.0439 eV, and the largest force ended at 0.138 eV/Å. The cell's moment is 7.00 μB, against 4.00 without the defect. The relaxation and the second sampling of k took 133 min of wall time on 16 CPU cores.

Its atoms are O 1 to 36, Ti 37 to 42, Ge 43 to 46, Sr 47 to 57 and Ru 58 to 60. These are the relaxed atoms nearest to the defect, and any others that moved far, with the moments that VASP found in their spheres.

| Atom | From the defect (Å) | Offset x, y, z (Å) | Moved (Å) | Moment (μB) |
|---|---|---|---|---|
| Ru58 (the defect's) | 0.00 | 0.00 0.00 0.00 | 0.34 | 3.48 |
| O30 | 2.24 | 0.75 1.31 −1.65 | 0.41 | 0.08 |
| O8 | 2.36 | 0.21 −2.32 0.35 | 0.23 | 0.06 |
| O7 | 2.40 | −2.15 −0.99 0.37 | 0.22 | 0.06 |
| O23 | 2.52 | −1.56 0.09 −1.97 | 0.11 | 0.05 |
| O16 | 2.55 | 0.90 −1.31 −1.99 | 0.11 | 0.05 |
| O21 | 2.86 | −2.32 1.67 0.13 | 0.18 | 0.02 |
| O15 | 2.87 | 2.61 −1.18 0.16 | 0.16 | 0.01 |
| O4 | 2.90 | −0.73 1.49 2.38 | 0.15 | 0.05 |
| O5 | 2.99 | 1.70 0.07 2.45 | 0.13 | 0.04 |
| Ti42 | 3.08 | 0.10 0.19 −3.07 | 0.02 | −0.01 |
| O6 | 3.08 | −0.73 −1.25 2.72 | 0.24 | 0.13 |
| O13 | 3.09 | 2.61 1.61 0.39 | 0.18 | 0.05 |
| O20 | 3.11 | 0.09 3.09 0.34 | 0.17 | 0.05 |

These pairs are much closer than any of their kind in the perfect crystal: Ti–Ru at 3.08 Å, Ge–Ru at 3.17 Å, Ge–Ru at 3.17 Å and Ti–Ru at 3.27 Å.

VASP's levels round the last filled one were these, in eV.

```
 spin component 1
 k-point     1 :       0.1470    0.1870    0.2500
  band No.  band energies     occupation
    212       3.6660      1.00000
    213       3.7346      1.00000
    214       3.8526      1.00000
    215       4.2561      1.00000
    216       4.5939      1.00000
    217       4.6427      1.00000
    218       7.0381      0.00000
    219       7.1003      0.00000
    220       7.1315      0.00000
    221       7.1457      0.00000
    222       7.1779      0.00000
    223       7.2110      0.00000
 spin component 2
 k-point     1 :       0.1470    0.1870    0.2500
  band No.  band energies     occupation
    205       3.3073      1.00000
    206       3.3437      1.00000
    207       4.4390      1.00000
    208       4.6086      1.00000
    209       4.8655      1.00000
    210       4.9332      1.00000
    211       5.8793      0.00000
    212       5.9245      0.00000
    213       6.2853      0.00000
    214       6.5766      0.00000
    215       6.7774      0.00000
    216       6.9420      0.00000
```

The mean potential at the atoms differs from the perfect cell's so that −0.093 eV is added to each, and the perfect cell's highest filled level, 4.541 eV, is taken away. The shares are from VASP's projections on the atoms.

| Spin | Band | Level (eV) | Filling | Atoms spanned | Largest shares |
|---|---|---|---|---|---|
| up | 217 | 0.01 | 1.00 | 2.8 | Ru60 59%, O30 6%, O13 4% |
| up | 218 | 2.40 | 0.00 | 5.7 | Ti42 34%, Ti37 22%, Ti38 6% |
| down | 209 | 0.23 | 1.00 | 2.3 | Ru60 65%, O9 4%, Ru58 4% |
| down | 210 | 0.30 | 1.00 | 2.4 | Ru60 65%, O28 4%, O30 4% |
| down | 211 | 1.25 | 0.00 | 2.5 | Ru59 62%, O6 5%, O3 5% |

VASP's potentials at the atoms were these, in eV.

```
       1 -73.5148       2 -73.4777       3 -73.8971       4 -73.7838       5 -73.7995
       6 -73.8626       7 -73.6402       8 -73.6772       9 -73.7908      10 -73.5388
      11 -73.3217      12 -73.3333      13 -73.7116      14 -73.3790      15 -73.4790
      16 -73.5450      17 -73.4675      18 -73.5820      19 -73.3757      20 -73.6902
      21 -73.4862      22 -73.5470      23 -73.5666      24 -73.4483      25 -73.6844
      26 -73.4139      27 -73.4284      28 -73.6742      29 -73.7345      30 -73.8490
      31 -73.6168      32 -73.8462      33 -73.5685      34 -73.3380      35 -73.5189
      36 -73.3254      37 -57.8290      38 -57.7479      39 -57.6562      40 -57.6436
      41 -57.7303      42 -57.7971      43 -35.8089      44 -35.8229      45 -35.8146
      46 -35.7864      47 -39.2335      48 -39.1048      49 -39.0775      50 -39.1451
      51 -39.0844      52 -39.0771      53 -39.1045      54 -39.0132      55 -39.1580
      56 -39.0874      57 -39.0219      58 -67.5921      59 -68.8372      60 -67.5384
```

The point-charge model gives +0.069 eV for the images. Beyond 4.73 Å the 23 far atoms' potentials differ from the model's by −0.133 V, with a scatter of 0.091 V. So E_corr = 0.069 − (−1)(−0.133) = −0.064 eV.

E_defect − E_perfect = −738.0439 − (−742.3800) = 4.336 eV.

With the second sampling of k the same atoms gave this.

```
   1 F= -.73793355E+03 E0= -.73793355E+03  d E =-.122504E-12  mag=     7.0000
```

There the difference is −737.9335 − (−742.1869) = 4.253 eV. The error bar is √(0.083² + 0.091² + 0.008²), which is rounded to 0.13 eV.

Against the pure elements, with E_F = 0, E_f = 4.336 + (−0.064) + (−14.833) − (−23.410) + (−1)(4.532) = 8.32 ± 0.13 eV. It becomes 8.32 + (−7.17) − (−4.45) = 5.60 eV when O-rich and 8.32 + (−4.44) − (0.00) = 3.88 eV when O-poor.

##### Its transition levels

Its lowest states cross where E_F = (7.22 − (6.97))/1 = 0.25 eV, from +2 to +1 and E_F = (8.32 − (7.22))/2 = 0.55 eV, from +1 to −1.

#### The Ru-on-Ti antisite, on site Ti2

##### Charge +1

VASP printed this energy after each step of the relaxation, in eV, and then these last iterations.

```
   1 F= -.75012211E+03 E0= -.75012211E+03  d E =-.651690E-12  mag=     7.0002
   1 F= -.75019666E+03 E0= -.75019666E+03  d E =-.750197E+03  mag=     7.0004
   2 F= -.75078979E+03 E0= -.75078979E+03  d E =-.750790E+03  mag=     6.9993
   3 F= -.75081266E+03 E0= -.75081266E+03  d E =-.750813E+03  mag=     7.0000
   4 F= -.75089065E+03 E0= -.75089065E+03  d E =-.750891E+03  mag=     7.0002
   5 F= -.75088382E+03 E0= -.75088382E+03  d E =-.750884E+03  mag=     6.9999
   6 F= -.75089989E+03 E0= -.75089989E+03  d E =-.750900E+03  mag=     6.9999
   7 F= -.75089938E+03 E0= -.75089938E+03  d E =-.750899E+03  mag=     7.0000
   8 F= -.75090059E+03 E0= -.75090059E+03  d E =-.750901E+03  mag=     7.0001
   1 F= -.75090050E+03 E0= -.75090050E+03  d E =-.969107E-36  mag=     7.0000

       N       E                     dE             d eps       ncg     rms          rms(c)
...
DAV:   2    -0.750923203359E+03    0.79869E-02   -0.86558E-02   928   0.821E-01    0.760E-01
DAV:   3    -0.750909222422E+03    0.13981E-01   -0.11121E-02   968   0.426E-01    0.491E-01
DAV:   4    -0.750900046441E+03    0.91760E-02   -0.31488E-02   976   0.607E-01    0.167E-01
DAV:   5    -0.750900678597E+03   -0.63216E-03   -0.96594E-03  1000   0.263E-01    0.159E-01
DAV:   6    -0.750900532419E+03    0.14618E-03   -0.12493E-03   928   0.933E-02    0.106E-01
DAV:   7    -0.750900497789E+03    0.34630E-04   -0.34563E-04   572   0.662E-02
   1 F= -.75090050E+03 E0= -.75090050E+03  d E =-.969107E-36  mag=     7.0000

  free  energy   TOTEN  =      -750.90049779 eV
  energy  without entropy=     -750.90049779  energy(sigma->0) =     -750.90049779
```

It has 1 hole more than the nominal charges would give. It started from the perfect crystal's positions, with the bonds round one or two ions bent to hold the extra charge, slightly shaken. In 10 steps F fell by 0.78 eV, E0 ended at −750.9005 eV, and the largest force ended at 0.031 eV/Å. The cell's moment is 7.00 μB, against 4.00 without the defect. The relaxation and the second sampling of k took 20 min of wall time on 16 CPU cores.

Its atoms are O 1 to 36, Ti 37 to 41, Ge 42 to 45, Sr 46 to 57 and Ru 58 to 60. These are the relaxed atoms nearest to the defect, and any others that moved far, with the moments that VASP found in their spheres.

| Atom | From the defect (Å) | Offset x, y, z (Å) | Moved (Å) | Moment (μB) |
|---|---|---|---|---|
| Ru58 (the defect's) | 0.00 | 0.00 0.00 0.00 | 0.01 | 2.01 |
| O9 | 1.89 | −0.80 −1.34 −1.07 | 0.03 | 0.19 |
| O7 | 1.94 | −0.80 1.38 −1.10 | 0.02 | 0.12 |
| O10 | 1.94 | 0.80 −1.36 1.13 | 0.03 | 0.12 |
| O6 | 1.95 | 0.83 1.37 1.10 | 0.02 | 0.17 |
| O8 | 1.95 | 1.59 0.02 −1.12 | 0.02 | 0.10 |
| O35 | 1.95 | −1.57 0.04 1.17 | 0.02 | 0.10 |
| Sr46 | 3.34 | −1.58 −2.72 1.13 | 0.01 | 0.00 |
| Sr48 | 3.35 | 0.01 0.02 −3.35 | 0.01 | 0.00 |
| Sr57 | 3.36 | −3.17 0.01 −1.10 | 0.01 | 0.00 |
| Sr49 | 3.36 | 1.61 −2.73 −1.10 | 0.01 | 0.00 |
| Sr47 | 3.36 | 1.59 2.74 −1.11 | 0.01 | 0.00 |
| Sr51 | 3.36 | 0.00 0.01 3.36 | 0.00 | 0.00 |
| Sr56 | 3.37 | −1.58 2.75 1.13 | 0.00 | 0.00 |

VASP's levels round the last filled one were these, in eV.

```
 spin component 1
 k-point     1 :       0.1470    0.1870    0.2500
  band No.  band energies     occupation
    211       3.5490      1.00000
    212       3.5914      1.00000
    213       3.6525      1.00000
    214       3.8265      1.00000
    215       4.1211      1.00000
    216       4.1813      1.00000
    217       6.2760      0.00000
    218       6.7159      0.00000
    219       7.1377      0.00000
    220       7.1589      0.00000
    221       7.1953      0.00000
    222       7.2274      0.00000
 spin component 2
 k-point     1 :       0.1470    0.1870    0.2500
  band No.  band energies     occupation
    204       3.2533      1.00000
    205       3.2905      1.00000
    206       3.3840      1.00000
    207       3.4704      1.00000
    208       4.5834      1.00000
    209       4.6444      1.00000
    210       5.3371      0.00000
    211       5.3830      0.00000
    212       5.6293      0.00000
    213       5.8318      0.00000
    214       5.9107      0.00000
    215       6.2139      0.00000
```

The mean potential at the atoms differs from the perfect cell's so that −0.052 eV is added to each, and the perfect cell's highest filled level, 4.541 eV, is taken away. The shares are from VASP's projections on the atoms.

| Spin | Band | Level (eV) | Filling | Atoms spanned | Largest shares |
|---|---|---|---|---|---|
| up | 216 | −0.41 | 1.00 | 7 | Ru60 30%, Ru59 18%, O30 6% |
| up | 217 | 1.68 | 0.00 | 6.6 | Ru58 32%, Ru60 16%, Ru59 12% |
| down | 209 | 0.05 | 1.00 | 3.1 | Ru59 55%, Ru60 6%, O4 5% |
| down | 210 | 0.74 | 0.00 | 4.1 | Ru58 46%, Ru59 13%, Ru60 11% |
| down | 211 | 0.79 | 0.00 | 4 | Ru58 45%, Ru59 19%, O9 7% |
| down | 212 | 1.04 | 0.00 | 2.1 | Ru58 68%, O7 6%, O10 6% |

VASP's potentials at the atoms were these, in eV.

```
       1 -73.4523       2 -73.4321       3 -74.0032       4 -73.7287       5 -73.7263
       6 -74.0917       7 -73.9125       8 -73.8052       9 -74.3339      10 -73.9052
      11 -73.3863      12 -73.4741      13 -73.8864      14 -73.4426      15 -73.4436
      16 -73.4047      17 -73.4161      18 -73.6027      19 -73.4307      20 -73.6692
      21 -73.4033      22 -73.5014      23 -73.3981      24 -73.4406      25 -73.8446
      26 -73.4300      27 -73.4471      28 -73.8887      29 -73.7134      30 -73.7819
      31 -73.4549      32 -73.6696      33 -73.4728      34 -73.5515      35 -73.7732
      36 -73.3985      37 -57.8117      38 -57.8275      39 -57.7503      40 -57.8109
      41 -57.7755      42 -35.7863      43 -35.7816      44 -35.7869      45 -35.7807
      46 -39.0739      47 -39.0419      48 -38.9942      49 -39.0166      50 -39.0552
      51 -38.9694      52 -38.9701      53 -38.9917      54 -38.9768      55 -39.0393
      56 -38.9760      57 -38.9858      58 -70.0232      59 -68.8882      60 -68.9851
```

The point-charge model gives +0.069 eV for the images. Beyond 4.73 Å the 15 far atoms' potentials differ from the model's by −0.060 V, with a scatter of 0.064 V. So E_corr = 0.069 − (+1)(−0.060) = +0.129 eV.

E_defect − E_perfect = −750.9005 − (−742.3800) = −8.520 eV.

With the second sampling of k the same atoms gave this.

```
   1 F= -.75077476E+03 E0= -.75077476E+03  d E =-.294807E-24  mag=     7.0001
```

There the difference is −750.7748 − (−742.1869) = −8.588 eV. The error bar is √(0.067² + 0.064² + 0.001²), which is rounded to 0.09 eV.

Against the pure elements, with E_F = 0, E_f = −8.520 + (0.129) + (−12.696) − (−23.410) + (+1)(4.532) = 6.85 ± 0.09 eV. It becomes 6.85 + (−10.64) − (−4.45) = 0.66 eV when O-rich and 6.85 + (−6.11) − (0.00) = 0.74 eV when O-poor.

##### Charge 0

VASP printed this energy after each step of the relaxation, in eV, and then these last iterations.

```
   1 F= -.74561128E+03 E0= -.74561128E+03  d E =-.166898E-19  mag=     5.9999
   1 F= -.74563710E+03 E0= -.74563710E+03  d E =-.745637E+03  mag=     6.0010
   2 F= -.74582728E+03 E0= -.74582728E+03  d E =-.745827E+03  mag=     6.0001
   3 F= -.74583541E+03 E0= -.74583541E+03  d E =-.745835E+03  mag=     5.9995
   4 F= -.74586061E+03 E0= -.74586061E+03  d E =-.745861E+03  mag=     6.0000
   5 F= -.74585765E+03 E0= -.74585765E+03  d E =-.745858E+03  mag=     6.0001
   6 F= -.74586402E+03 E0= -.74586402E+03  d E =-.745864E+03  mag=     6.0002
   7 F= -.74586413E+03 E0= -.74586413E+03  d E =-.745864E+03  mag=     5.9997
   8 F= -.74586539E+03 E0= -.74586539E+03  d E =-.745865E+03  mag=     6.0001
   1 F= -.74586666E+03 E0= -.74586666E+03  d E =-.298178E-19  mag=     6.0000
   1 F= -.74587137E+03 E0= -.74587137E+03  d E =-.780668E-24  mag=     6.0000
   1 F= -.74587426E+03 E0= -.74587426E+03  d E =-.545406E-19  mag=     6.0000
   1 F= -.74588047E+03 E0= -.74588047E+03  d E =-.103418E-15  mag=     6.0000
   1 F= -.74587168E+03 E0= -.74587168E+03  d E =-.132715E-39  mag=     6.0000
   1 F= -.74589486E+03 E0= -.74589486E+03  d E =-.760959E-12  mag=     6.0000
   1 F= -.74590472E+03 E0= -.74590472E+03  d E =-.408717E-11  mag=     6.0000

       N       E                     dE             d eps       ncg     rms          rms(c)
...
DAV:   6    -0.745908874662E+03   -0.63428E-02   -0.84622E-02  1256   0.675E-01    0.879E-01
DAV:   7    -0.745903834933E+03    0.50397E-02   -0.17218E-02   936   0.414E-01    0.701E-01
DAV:   8    -0.745906797934E+03   -0.29630E-02   -0.10596E-02  1160   0.318E-01    0.390E-01
DAV:   9    -0.745904788726E+03    0.20092E-02   -0.53454E-03  1040   0.290E-01    0.183E-01
DAV:  10    -0.745904751488E+03    0.37238E-04   -0.78929E-03  1016   0.221E-01    0.107E-01
DAV:  11    -0.745904718831E+03    0.32657E-04   -0.89338E-04   864   0.873E-02
   1 F= -.74590472E+03 E0= -.74590472E+03  d E =-.408717E-11  mag=     6.0000

  free  energy   TOTEN  =      -745.90471883 eV
  energy  without entropy=     -745.90471883  energy(sigma->0) =     -745.90471883
```

At this charge every ion could keep its nominal one. It started from PET-MAD's structure, slightly shaken. In 16 steps F fell by 0.29 eV, E0 ended at −745.9047 eV, and the largest force ended at 0.111 eV/Å. The cell's moment is 6.00 μB, against 4.00 without the defect. The relaxation and the second sampling of k took 20 min of wall time on 16 CPU cores.

Its atoms are O 1 to 36, Ti 37 to 41, Ge 42 to 45, Sr 46 to 57 and Ru 58 to 60. These are the relaxed atoms nearest to the defect, and any others that moved far, with the moments that VASP found in their spheres.

| Atom | From the defect (Å) | Offset x, y, z (Å) | Moved (Å) | Moment (μB) |
|---|---|---|---|---|
| Ru58 (the defect's) | 0.00 | 0.00 0.00 0.00 | 0.01 | 1.59 |
| O9 | 1.94 | −0.93 −1.37 −1.00 | 0.19 | 0.14 |
| O35 | 1.95 | −1.51 0.11 1.24 | 0.14 | 0.10 |
| O8 | 1.96 | 1.54 −0.07 −1.20 | 0.14 | 0.11 |
| O6 | 1.98 | 0.96 1.40 1.02 | 0.17 | 0.17 |
| O10 | 2.00 | 0.83 −1.41 1.15 | 0.04 | 0.04 |
| O7 | 2.00 | −0.83 1.42 −1.13 | 0.04 | 0.04 |
| Sr46 | 3.34 | −1.57 −2.72 1.13 | 0.01 | 0.00 |
| Sr57 | 3.34 | −3.15 0.01 −1.11 | 0.01 | 0.00 |
| Sr49 | 3.34 | 1.59 −2.73 −1.10 | 0.02 | 0.00 |
| Sr48 | 3.35 | 0.00 0.02 −3.35 | 0.02 | 0.00 |
| Sr56 | 3.35 | −1.58 2.75 1.10 | 0.02 | 0.00 |
| Sr47 | 3.35 | 1.58 2.73 −1.14 | 0.01 | 0.00 |
| Sr51 | 3.36 | 0.01 −0.01 3.36 | 0.02 | 0.00 |

VASP's levels round the last filled one were these, in eV.

```
 spin component 1
 k-point     1 :       0.1470    0.1870    0.2500
  band No.  band energies     occupation
    211       3.6588      1.00000
    212       3.7138      1.00000
    213       3.7586      1.00000
    214       4.1572      1.00000
    215       4.2901      1.00000
    216       4.3374      1.00000
    217       6.6426      0.00000
    218       6.9794      0.00000
    219       7.1505      0.00000
    220       7.1529      0.00000
    221       7.2165      0.00000
    222       7.2353      0.00000
 spin component 2
 k-point     1 :       0.1470    0.1870    0.2500
  band No.  band energies     occupation
    205       3.2575      1.00000
    206       3.3844      1.00000
    207       3.4386      1.00000
    208       4.6230      1.00000
    209       4.6590      1.00000
    210       4.7349      1.00000
    211       5.7062      0.00000
    212       5.8195      0.00000
    213       5.9226      0.00000
    214       6.0809      0.00000
    215       6.1801      0.00000
    216       6.3781      0.00000
```

The mean potential at the atoms differs from the perfect cell's so that −0.077 eV is added to each, and the perfect cell's highest filled level, 4.541 eV, is taken away. The shares are from VASP's projections on the atoms.

| Spin | Band | Level (eV) | Filling | Atoms spanned | Largest shares |
|---|---|---|---|---|---|
| up | 216 | −0.28 | 1.00 | 4.9 | Ru58 41%, O9 10%, O6 9% |
| up | 217 | 2.02 | 0.00 | 7 | Ru58 30%, Ru60 16%, Ru59 12% |
| down | 210 | 0.12 | 1.00 | 3.4 | Ru58 52%, O7 8%, O10 8% |
| down | 211 | 1.09 | 0.00 | 4 | Ru59 36%, Ru58 34%, O8 4% |

E_defect − E_perfect = −745.9047 − (−742.3800) = −3.525 eV.

With the second sampling of k the same atoms gave this.

```
   1 F= -.74581398E+03 E0= -.74581398E+03  d E =-.327250E-27  mag=     6.0000
```

There the difference is −745.8140 − (−742.1869) = −3.627 eV. The error bar is √(0.102² + 0.024²), which is rounded to 0.11 eV.

Against the pure elements, with E_F = 0, E_f = −3.525 + (−12.696) − (−23.410) = 7.19 ± 0.11 eV. It becomes 7.19 + (−10.64) − (−4.45) = 1.00 eV when O-rich and 7.19 + (−6.11) − (0.00) = 1.08 eV when O-poor.

##### Charge −1

VASP printed this energy after each step of the relaxation, in eV, and then these last iterations.

```
   1 F= -.73933879E+03 E0= -.73933879E+03  d E =-.231511E-15  mag=     2.9991
   1 F= -.73977426E+03 E0= -.73977426E+03  d E =-.739774E+03  mag=     3.0001
   2 F= -.74021028E+03 E0= -.74021028E+03  d E =-.740210E+03  mag=     3.0001
   3 F= -.74024678E+03 E0= -.74024678E+03  d E =-.740247E+03  mag=     2.9999
   4 F= -.74034277E+03 E0= -.74034277E+03  d E =-.740343E+03  mag=     2.9997
   5 F= -.74034160E+03 E0= -.74034160E+03  d E =-.740342E+03  mag=     3.0001
   6 F= -.74035242E+03 E0= -.74035242E+03  d E =-.740352E+03  mag=     3.0000
   7 F= -.74035136E+03 E0= -.74035136E+03  d E =-.740351E+03  mag=     3.0000
   8 F= -.74035358E+03 E0= -.74035358E+03  d E =-.740354E+03  mag=     3.0000
   1 F= -.74035330E+03 E0= -.74035330E+03  d E =-.472205E-49  mag=     3.0000

       N       E                     dE             d eps       ncg     rms          rms(c)
...
DAV:   3    -0.740369149898E+03    0.20230E-01   -0.16393E-02  1008   0.515E-01    0.687E-01
DAV:   4    -0.740352160676E+03    0.16989E-01   -0.57396E-02  1008   0.875E-01    0.205E-01
DAV:   5    -0.740353713807E+03   -0.15531E-02   -0.19941E-02  1000   0.364E-01    0.232E-01
DAV:   6    -0.740353542255E+03    0.17155E-03   -0.19611E-03  1352   0.110E-01    0.172E-01
DAV:   7    -0.740353365949E+03    0.17631E-03   -0.60865E-04   776   0.751E-02    0.121E-01
DAV:   8    -0.740353300723E+03    0.65226E-04   -0.73640E-04   848   0.731E-02
   1 F= -.74035330E+03 E0= -.74035330E+03  d E =-.472205E-49  mag=     3.0000

  free  energy   TOTEN  =      -740.35330072 eV
  energy  without entropy=     -740.35330072  energy(sigma->0) =     -740.35330072
```

It has 1 electron more than the nominal charges would give. It started from the perfect crystal's positions, with the bonds round one or two ions bent to hold the extra charge, slightly shaken. In 10 steps F fell by 1.01 eV, E0 ended at −740.3533 eV, and the largest force ended at 0.039 eV/Å. The cell's moment is 3.00 μB, against 4.00 without the defect. The relaxation and the second sampling of k took 13 min of wall time on 16 CPU cores.

Its atoms are O 1 to 36, Ti 37 to 41, Ge 42 to 45, Sr 46 to 57 and Ru 58 to 60. These are the relaxed atoms nearest to the defect, and any others that moved far, with the moments that VASP found in their spheres.

| Atom | From the defect (Å) | Offset x, y, z (Å) | Moved (Å) | Moment (μB) |
|---|---|---|---|---|
| Ru58 (the defect's) | 0.00 | 0.00 0.00 0.00 | 0.01 | −0.63 |
| O6 | 2.00 | 0.83 1.42 1.14 | 0.05 | 0.21 |
| O9 | 2.00 | −0.83 −1.42 −1.14 | 0.12 | 0.21 |
| O10 | 2.01 | 0.81 −1.43 1.15 | 0.07 | −0.04 |
| O7 | 2.01 | −0.81 1.43 −1.15 | 0.04 | −0.04 |
| O8 | 2.01 | 1.62 −0.01 −1.19 | 0.07 | −0.04 |
| O35 | 2.01 | −1.62 0.00 1.19 | 0.05 | −0.04 |
| Sr51 | 3.32 | 0.00 −0.01 3.32 | 0.04 | 0.00 |
| Sr48 | 3.32 | 0.00 0.01 −3.32 | 0.03 | 0.00 |
| Sr47 | 3.32 | 1.57 2.71 −1.11 | 0.03 | 0.00 |
| Sr56 | 3.33 | −1.58 2.72 1.10 | 0.04 | 0.00 |
| Sr46 | 3.33 | −1.57 −2.71 1.11 | 0.02 | 0.00 |
| Sr49 | 3.33 | 1.58 −2.72 −1.09 | 0.02 | 0.00 |
| Sr54 | 3.33 | 3.14 −0.01 1.10 | 0.03 | 0.00 |

On the way, 1 of the magnetic ions' moments turned over, so this energy also has that change of spin order in it.

VASP's levels round the last filled one were these, in eV.

```
 spin component 1
 k-point     1 :       0.1470    0.1870    0.2500
  band No.  band energies     occupation
    210       3.8351      1.00000
    211       3.8837      1.00000
    212       4.0085      1.00000
    213       4.4080      1.00000
    214       5.0641      1.00000
    215       5.0753      1.00000
    216       6.5340      0.00000
    217       7.1530      0.00000
    218       7.1878      0.00000
    219       7.2189      0.00000
    220       7.2968      0.00000
    221       7.3104      0.00000
 spin component 2
 k-point     1 :       0.1470    0.1870    0.2500
  band No.  band energies     occupation
    207       3.4626      1.00000
    208       4.2088      1.00000
    209       4.5423      1.00000
    210       4.7325      1.00000
    211       4.7633      1.00000
    212       4.9230      1.00000
    213       5.8251      0.00000
    214       5.9465      0.00000
    215       6.3273      0.00000
    216       6.5049      0.00000
    217       7.1932      0.00000
    218       7.2359      0.00000
```

The mean potential at the atoms differs from the perfect cell's so that −0.109 eV is added to each, and the perfect cell's highest filled level, 4.541 eV, is taken away. The shares are from VASP's projections on the atoms.

| Spin | Band | Level (eV) | Filling | Atoms spanned | Largest shares |
|---|---|---|---|---|---|
| up | 214 | 0.41 | 1.00 | 2.6 | Ru58 61%, O6 7%, O9 7% |
| up | 215 | 0.42 | 1.00 | 2.6 | Ru58 61%, O6 7%, O9 7% |
| up | 216 | 1.88 | 0.00 | 1.7 | Ru58 77%, O8 4%, O35 4% |
| down | 211 | 0.11 | 1.00 | 2.9 | Ru58 57%, O7 8%, O10 8% |
| down | 212 | 0.27 | 1.00 | 4.9 | Ru59 31%, Ru60 31%, O20 5% |
| down | 213 | 1.17 | 0.00 | 4.5 | Ru59 32%, Ru60 32%, Ti41 6% |

VASP's potentials at the atoms were these, in eV.

```
       1 -73.4347       2 -73.4284       3 -73.8196       4 -73.6147       5 -73.6121
       6 -74.0535       7 -73.3769       8 -73.3644       9 -74.0491      10 -73.3792
      11 -73.3717      12 -73.4237      13 -73.6243      14 -73.3714      15 -73.3992
      16 -73.4457      17 -73.3832      18 -73.5801      19 -73.3627      20 -73.6066
      21 -73.4171      22 -73.4637      23 -73.4339      24 -73.4133      25 -73.6652
      26 -73.3802      27 -73.4108      28 -73.6674      29 -73.6906      30 -73.8210
      31 -73.4641      32 -73.6996      33 -73.5870      34 -73.3580      35 -73.3564
      36 -73.3922      37 -57.7493      38 -57.6341      39 -57.6289      40 -57.6461
      41 -57.7553      42 -35.7327      43 -35.7294      44 -35.7329      45 -35.7271
      46 -39.2265      47 -39.2267      48 -39.1730      49 -39.1441      50 -39.2014
      51 -39.1709      52 -39.1065      53 -39.1104      54 -39.1372      55 -39.1961
      56 -39.1409      57 -39.1380      58 -67.5632      59 -68.5764      60 -68.5779
```

The point-charge model gives +0.069 eV for the images. Beyond 4.73 Å the 15 far atoms' potentials differ from the model's by −0.130 V, with a scatter of 0.070 V. So E_corr = 0.069 − (−1)(−0.130) = −0.061 eV.

E_defect − E_perfect = −740.3533 − (−742.3800) = 2.027 eV.

With the second sampling of k the same atoms gave this.

```
   1 F= -.74011766E+03 E0= -.74011766E+03  d E =-.318610E-31  mag=     3.0000
```

There the difference is −740.1177 − (−742.1869) = 2.069 eV. The error bar is √(0.043² + 0.070² + 0.001²), which is rounded to 0.08 eV.

Against the pure elements, with E_F = 0, E_f = 2.027 + (−0.061) + (−12.696) − (−23.410) + (−1)(4.532) = 8.15 ± 0.08 eV. It becomes 8.15 + (−10.64) − (−4.45) = 1.96 eV when O-rich and 8.15 + (−6.11) − (0.00) = 2.03 eV when O-poor.

##### Its transition levels

Its lowest states cross where E_F = (7.19 − (6.85))/1 = 0.33 eV, from +1 to 0 and E_F = (8.15 − (7.19))/1 = 0.96 eV, from 0 to −1.

#### The Ru-on-Ge antisite, on site Ge1

##### Charge +1

VASP printed this energy after each step of the relaxation, in eV, and then these last iterations.

```
   1 F= -.75310882E+03 E0= -.75310882E+03  d E =-.159611E-24  mag=     6.9998
   1 F= -.75366393E+03 E0= -.75366393E+03  d E =-.753664E+03  mag=     7.0023
   2 F= -.75460402E+03 E0= -.75460402E+03  d E =-.754604E+03  mag=     7.0020
   3 F= -.75479348E+03 E0= -.75479348E+03  d E =-.754793E+03  mag=     6.9997
   4 F= -.75495481E+03 E0= -.75495481E+03  d E =-.754955E+03  mag=     6.9999
   5 F= -.75495042E+03 E0= -.75495042E+03  d E =-.754950E+03  mag=     7.0007
   6 F= -.75500290E+03 E0= -.75500290E+03  d E =-.755003E+03  mag=     6.9998
   7 F= -.75500062E+03 E0= -.75500062E+03  d E =-.755001E+03  mag=     7.0002
   8 F= -.75500453E+03 E0= -.75500453E+03  d E =-.755005E+03  mag=     7.0000
   9 F= -.75500403E+03 E0= -.75500403E+03  d E =-.755004E+03  mag=     7.0004
  10 F= -.75500450E+03 E0= -.75500450E+03  d E =-.755004E+03  mag=     7.0002
  11 F= -.75500431E+03 E0= -.75500431E+03  d E =-.755004E+03  mag=     7.0003
  12 F= -.75500468E+03 E0= -.75500468E+03  d E =-.755005E+03  mag=     7.0000
   1 F= -.75500445E+03 E0= -.75500445E+03  d E =-.420057E-50  mag=     7.0000

       N       E                     dE             d eps       ncg     rms          rms(c)
...
DAV:   2    -0.755028997031E+03    0.13497E-01   -0.11086E-01   984   0.107E+00    0.921E-01
DAV:   3    -0.755014894233E+03    0.14103E-01   -0.14486E-02  1104   0.477E-01    0.603E-01
DAV:   4    -0.755004376716E+03    0.10518E-01   -0.31323E-02  1056   0.653E-01    0.218E-01
DAV:   5    -0.755004592274E+03   -0.21556E-03   -0.95105E-03  1048   0.267E-01    0.180E-01
DAV:   6    -0.755004461224E+03    0.13105E-03   -0.17612E-03  1160   0.102E-01    0.101E-01
DAV:   7    -0.755004446587E+03    0.14637E-04   -0.18413E-04   576   0.470E-02
   1 F= -.75500445E+03 E0= -.75500445E+03  d E =-.420057E-50  mag=     7.0000

  free  energy   TOTEN  =      -755.00444659 eV
  energy  without entropy=     -755.00444659  energy(sigma->0) =     -755.00444659
```

It has 1 hole more than the nominal charges would give. It started from the perfect crystal's positions, with the bonds round one or two ions bent to hold the extra charge, slightly shaken. In 14 steps F fell by 1.90 eV, E0 ended at −755.0045 eV, and the largest force ended at 0.049 eV/Å. The cell's moment is 7.00 μB, against 4.00 without the defect. The relaxation and the second sampling of k took 15 min of wall time on 16 CPU cores.

Its atoms are O 1 to 36, Ti 37 to 42, Ge 43 to 45, Sr 46 to 57 and Ru 58 to 60. These are the relaxed atoms nearest to the defect, and any others that moved far, with the moments that VASP found in their spheres.

| Atom | From the defect (Å) | Offset x, y, z (Å) | Moved (Å) | Moment (μB) |
|---|---|---|---|---|
| Ru58 (the defect's) | 0.00 | 0.00 0.00 0.00 | 0.01 | 2.06 |
| O11 | 1.92 | 1.57 0.02 −1.09 | 0.03 | 0.11 |
| O31 | 1.92 | 0.74 −1.38 1.11 | 0.03 | 0.12 |
| O27 | 1.93 | 0.77 1.34 1.14 | 0.03 | 0.11 |
| O2 | 1.93 | −1.60 −0.01 1.08 | 0.03 | 0.10 |
| O12 | 1.93 | −0.76 −1.35 −1.15 | 0.03 | 0.11 |
| O10 | 1.93 | −0.77 1.39 −1.11 | 0.03 | 0.10 |
| Sr49 | 3.36 | 0.02 0.00 −3.36 | 0.01 | 0.00 |
| Sr54 | 3.36 | 1.59 2.74 −1.12 | 0.02 | 0.00 |
| Sr55 | 3.36 | 3.17 0.01 1.11 | 0.02 | 0.00 |
| Sr51 | 3.36 | −1.59 2.74 1.12 | 0.01 | 0.00 |
| Sr56 | 3.36 | 1.58 −2.75 −1.12 | 0.02 | 0.00 |
| Sr53 | 3.36 | −1.57 −2.75 1.12 | 0.02 | 0.00 |
| Sr52 | 3.36 | −0.01 −0.01 3.36 | 0.01 | 0.00 |

VASP's levels round the last filled one were these, in eV.

```
 spin component 1
 k-point     1 :       0.1470    0.1870    0.2500
  band No.  band energies     occupation
    214       3.6267      1.00000
    215       3.6814      1.00000
    216       3.6967      1.00000
    217       3.7922      1.00000
    218       4.1328      1.00000
    219       4.1479      1.00000
    220       6.9439      0.00000
    221       6.9699      0.00000
    222       7.1796      0.00000
    223       7.1937      0.00000
    224       7.2052      0.00000
    225       7.2493      0.00000
 spin component 2
 k-point     1 :       0.1470    0.1870    0.2500
  band No.  band energies     occupation
    207       3.2112      1.00000
    208       3.3242      1.00000
    209       3.3818      1.00000
    210       3.4770      1.00000
    211       4.6236      1.00000
    212       4.6660      1.00000
    213       5.4667      0.00000
    214       5.5216      0.00000
    215       5.5768      0.00000
    216       5.9264      0.00000
    217       5.9414      0.00000
    218       6.0343      0.00000
```

The mean potential at the atoms differs from the perfect cell's so that −0.072 eV is added to each, and the perfect cell's highest filled level, 4.541 eV, is taken away. The shares are from VASP's projections on the atoms.

| Spin | Band | Level (eV) | Filling | Atoms spanned | Largest shares |
|---|---|---|---|---|---|
| up | 219 | −0.46 | 1.00 | 6.6 | Ru59 29%, Ru60 24%, O32 5% |
| up | 220 | 2.33 | 0.00 | 8 | Ru58 27%, Ru60 15%, Ti40 10% |
| down | 212 | 0.05 | 1.00 | 4.1 | Ru59 46%, Ru60 15%, O25 4% |
| down | 213 | 0.85 | 0.00 | 3.6 | Ru58 50%, Ru59 11%, O31 4% |
| down | 214 | 0.91 | 0.00 | 2.9 | Ru58 57%, Ru59 7%, O11 4% |
| down | 215 | 0.96 | 0.00 | 2.7 | Ru58 60%, O31 5%, O11 5% |

VASP's potentials at the atoms were these, in eV.

```
       1 -73.3987       2 -73.8708       3 -73.8398       4 -73.7395       5 -73.6887
       6 -73.8240       7 -73.5576       8 -73.3306       9 -73.8160      10 -73.8335
      11 -73.9034      12 -73.8929      13 -73.8597      14 -73.3893      15 -73.5732
      16 -73.5054      17 -73.3178      18 -73.5184      19 -73.4009      20 -73.7809
      21 -73.3816      22 -73.4368      23 -73.3291      24 -73.5783      25 -73.7869
      26 -73.3617      27 -73.8835      28 -73.8572      29 -73.8231      30 -73.6972
      31 -73.8941      32 -73.6754      33 -73.3771      34 -73.5026      35 -73.3372
      36 -73.3398      37 -57.7453      38 -57.7639      39 -57.7731      40 -57.6699
      41 -57.7726      42 -57.6837      43 -35.6716      44 -35.6756      45 -35.6447
      46 -39.1034      47 -39.0387      48 -38.9596      49 -39.0289      50 -39.0560
      51 -39.0032      52 -39.0101      53 -39.0270      54 -39.0090      55 -39.0920
      56 -39.0084      57 -38.9573      58 -70.0281      59 -68.8399      60 -68.8373
```

The point-charge model gives +0.069 eV for the images. Beyond 4.73 Å the 15 far atoms' potentials differ from the model's by −0.056 V, with a scatter of 0.093 V. So E_corr = 0.069 − (+1)(−0.056) = +0.126 eV.

E_defect − E_perfect = −755.0045 − (−742.3800) = −12.624 eV.

With the second sampling of k the same atoms gave this.

```
   1 F= -.75491140E+03 E0= -.75491140E+03  d E =-.157324E-30  mag=     7.0000
```

There the difference is −754.9114 − (−742.1869) = −12.724 eV. The error bar is √(0.100² + 0.093² + 0.001²), which is rounded to 0.14 eV.

Against the pure elements, with E_F = 0, E_f = −12.624 + (0.126) + (−13.785) − (−23.410) + (+1)(4.532) = 1.66 ± 0.14 eV. It becomes 1.66 + (−5.76) − (−4.45) = 0.35 eV when O-rich and 1.66 + (−1.23) − (0.00) = 0.43 eV when O-poor.

##### Charge 0

VASP printed this energy after each step of the relaxation, in eV, and then these last iterations.

```
   1 F= -.74961934E+03 E0= -.74961934E+03  d E =-.192973E-31  mag=     5.9998
   1 F= -.74957329E+03 E0= -.74957329E+03  d E =-.749573E+03  mag=     6.0000
   2 F= -.74983581E+03 E0= -.74983581E+03  d E =-.749836E+03  mag=     6.0000
   3 F= -.74983367E+03 E0= -.74983367E+03  d E =-.749834E+03  mag=     6.0000
   4 F= -.74986041E+03 E0= -.74986041E+03  d E =-.749860E+03  mag=     6.0000
   5 F= -.74985806E+03 E0= -.74985806E+03  d E =-.749858E+03  mag=     6.0000
   6 F= -.74986323E+03 E0= -.74986323E+03  d E =-.749863E+03  mag=     6.0000
   7 F= -.74986292E+03 E0= -.74986292E+03  d E =-.749863E+03  mag=     6.0000
   8 F= -.74986365E+03 E0= -.74986365E+03  d E =-.749864E+03  mag=     6.0000
   1 F= -.74986388E+03 E0= -.74986388E+03  d E =-.855106E-22  mag=     6.0000
   1 F= -.74986477E+03 E0= -.74986477E+03  d E =-.556899E-22  mag=     6.0000

       N       E                     dE             d eps       ncg     rms          rms(c)
...
DAV:   2    -0.749873742836E+03    0.39087E-02   -0.38493E-02   944   0.593E-01    0.562E-01
DAV:   3    -0.749866641496E+03    0.71013E-02   -0.92016E-03  1064   0.389E-01    0.296E-01
DAV:   4    -0.749864623850E+03    0.20176E-02   -0.13018E-02  1120   0.362E-01    0.135E-01
DAV:   5    -0.749864729062E+03   -0.10521E-03   -0.22314E-03  1136   0.144E-01    0.112E-01
DAV:   6    -0.749864740839E+03   -0.11777E-04   -0.12225E-03   912   0.884E-02    0.786E-02
DAV:   7    -0.749864771718E+03   -0.30879E-04   -0.19002E-04   544   0.473E-02
   1 F= -.74986477E+03 E0= -.74986477E+03  d E =-.556899E-22  mag=     6.0000

  free  energy   TOTEN  =      -749.86477172 eV
  energy  without entropy=     -749.86477172  energy(sigma->0) =     -749.86477172
```

At this charge every ion could keep its nominal one. It started from PET-MAD's structure, slightly shaken. In 11 steps F fell by 0.25 eV, E0 ended at −749.8648 eV, and the largest force ended at 0.035 eV/Å. The cell's moment is 6.00 μB, against 4.00 without the defect. The relaxation and the second sampling of k took 17 min of wall time on 16 CPU cores.

Its atoms are O 1 to 36, Ti 37 to 42, Ge 43 to 45, Sr 46 to 57 and Ru 58 to 60. These are the relaxed atoms nearest to the defect, and any others that moved far, with the moments that VASP found in their spheres.

| Atom | From the defect (Å) | Offset x, y, z (Å) | Moved (Å) | Moment (μB) |
|---|---|---|---|---|
| Ru58 (the defect's) | 0.00 | 0.00 0.00 0.00 | 0.00 | 1.53 |
| O31 | 1.93 | 0.77 −1.39 1.11 | 0.04 | 0.10 |
| O10 | 1.94 | −0.79 1.39 −1.10 | 0.04 | 0.09 |
| O11 | 1.96 | 1.61 0.01 −1.11 | 0.07 | 0.05 |
| O2 | 1.96 | −1.62 0.00 1.11 | 0.07 | 0.05 |
| O12 | 1.98 | −0.77 −1.39 −1.17 | 0.08 | 0.04 |
| O27 | 1.98 | 0.80 1.38 1.17 | 0.07 | 0.04 |
| Sr49 | 3.34 | 0.02 −0.01 −3.34 | 0.01 | 0.00 |
| Sr54 | 3.35 | 1.60 2.72 −1.12 | 0.01 | 0.00 |
| Sr53 | 3.35 | −1.57 −2.74 1.12 | 0.01 | 0.00 |
| Sr52 | 3.35 | −0.01 0.00 3.35 | 0.01 | 0.00 |
| Sr56 | 3.35 | 1.58 −2.74 −1.12 | 0.01 | 0.00 |
| Sr51 | 3.36 | −1.58 2.74 1.13 | 0.01 | 0.00 |
| Sr55 | 3.36 | 3.17 0.01 1.11 | 0.02 | 0.00 |

VASP's levels round the last filled one were these, in eV.

```
 spin component 1
 k-point     1 :       0.1470    0.1870    0.2500
  band No.  band energies     occupation
    214       3.7377      1.00000
    215       3.7696      1.00000
    216       3.8935      1.00000
    217       4.1928      1.00000
    218       4.2036      1.00000
    219       4.2455      1.00000
    220       7.1750      0.00000
    221       7.2116      0.00000
    222       7.2413      0.00000
    223       7.2495      0.00000
    224       7.3047      0.00000
    225       7.3398      0.00000
 spin component 2
 k-point     1 :       0.1470    0.1870    0.2500
  band No.  band energies     occupation
    208       3.3431      1.00000
    209       3.3912      1.00000
    210       3.4929      1.00000
    211       4.6274      1.00000
    212       4.6879      1.00000
    213       4.8122      1.00000
    214       5.7202      0.00000
    215       5.9149      0.00000
    216       5.9633      0.00000
    217       6.0238      0.00000
    218       6.0720      0.00000
    219       6.2252      0.00000
```

The mean potential at the atoms differs from the perfect cell's so that −0.100 eV is added to each, and the perfect cell's highest filled level, 4.541 eV, is taken away. The shares are from VASP's projections on the atoms.

| Spin | Band | Level (eV) | Filling | Atoms spanned | Largest shares |
|---|---|---|---|---|---|
| up | 219 | −0.39 | 1.00 | 6.1 | Ru58 36%, Ru59 15%, O12 5% |
| up | 220 | 2.53 | 0.00 | 11.9 | Ru58 16%, Ru60 11%, Ti38 10% |
| down | 213 | 0.17 | 1.00 | 4 | Ru58 46%, Ru60 16%, O11 4% |
| down | 214 | 1.08 | 0.00 | 5.6 | Ru58 32%, Ru59 26%, Ru60 6% |

E_defect − E_perfect = −749.8648 − (−742.3800) = −7.485 eV.

With the second sampling of k the same atoms gave this.

```
   1 F= -.74982541E+03 E0= -.74982541E+03  d E =-.149671E-11  mag=     6.0000
```

There the difference is −749.8254 − (−742.1869) = −7.638 eV. The error bar is √(0.154² + 0.001²), which is rounded to 0.16 eV.

Against the pure elements, with E_F = 0, E_f = −7.485 + (−13.785) − (−23.410) = 2.14 ± 0.16 eV. It becomes 2.14 + (−5.76) − (−4.45) = 0.83 eV when O-rich and 2.14 + (−1.23) − (0.00) = 0.91 eV when O-poor.

##### Charge −1

VASP printed this energy after each step of the relaxation, in eV, and then these last iterations.

```
   1 F= -.74391444E+03 E0= -.74391444E+03  d E =-.910699E-50  mag=     5.0021
   1 F= -.74404953E+03 E0= -.74404953E+03  d E =-.744050E+03  mag=     5.0000
   2 F= -.74436846E+03 E0= -.74436846E+03  d E =-.744368E+03  mag=     5.0000
   3 F= -.74436691E+03 E0= -.74436691E+03  d E =-.744367E+03  mag=     5.0000
   4 F= -.74442276E+03 E0= -.74442276E+03  d E =-.744423E+03  mag=     5.0000
   5 F= -.74441788E+03 E0= -.74441788E+03  d E =-.744418E+03  mag=     5.0000
   6 F= -.74442678E+03 E0= -.74442678E+03  d E =-.744427E+03  mag=     5.0000
   7 F= -.74442592E+03 E0= -.74442592E+03  d E =-.744426E+03  mag=     5.0000
   8 F= -.74442741E+03 E0= -.74442741E+03  d E =-.744427E+03  mag=     5.0000
   1 F= -.74442751E+03 E0= -.74442751E+03  d E =-.554740E-12  mag=     5.0000

       N       E                     dE             d eps       ncg     rms          rms(c)
...
DAV:   2    -0.744455550440E+03    0.11373E-01   -0.11259E-01   960   0.983E-01    0.885E-01
DAV:   3    -0.744440358540E+03    0.15192E-01   -0.12377E-02  1064   0.459E-01    0.600E-01
DAV:   4    -0.744426857927E+03    0.13501E-01   -0.47053E-02  1072   0.789E-01    0.210E-01
DAV:   5    -0.744427895809E+03   -0.10379E-02   -0.15140E-02  1016   0.325E-01    0.224E-01
DAV:   6    -0.744427590711E+03    0.30510E-03   -0.21858E-03  1304   0.119E-01    0.137E-01
DAV:   7    -0.744427505216E+03    0.85495E-04   -0.55267E-04   848   0.713E-02
   1 F= -.74442751E+03 E0= -.74442751E+03  d E =-.554740E-12  mag=     5.0000

  free  energy   TOTEN  =      -744.42750522 eV
  energy  without entropy=     -744.42750522  energy(sigma->0) =     -744.42750522
```

It has 1 electron more than the nominal charges would give. It started from the perfect crystal's positions, with the bonds round one or two ions bent to hold the extra charge, slightly shaken. In 10 steps F fell by 0.51 eV, E0 ended at −744.4275 eV, and the largest force ended at 0.041 eV/Å. The cell's moment is 5.00 μB, against 4.00 without the defect. The relaxation and the second sampling of k took 20 min of wall time on 16 CPU cores.

Its atoms are O 1 to 36, Ti 37 to 42, Ge 43 to 45, Sr 46 to 57 and Ru 58 to 60. These are the relaxed atoms nearest to the defect, and any others that moved far, with the moments that VASP found in their spheres.

| Atom | From the defect (Å) | Offset x, y, z (Å) | Moved (Å) | Moment (μB) |
|---|---|---|---|---|
| Ru58 (the defect's) | 0.00 | 0.00 0.00 0.00 | 0.00 | 0.91 |
| O11 | 1.97 | 1.62 0.02 −1.13 | 0.08 | 0.04 |
| O2 | 1.98 | −1.62 0.00 1.12 | 0.08 | 0.04 |
| O10 | 1.98 | −0.79 1.42 −1.13 | 0.08 | 0.06 |
| O31 | 1.98 | 0.76 −1.43 1.14 | 0.08 | 0.05 |
| O27 | 2.01 | 0.81 1.41 1.18 | 0.11 | 0.02 |
| O12 | 2.01 | −0.78 −1.43 −1.19 | 0.11 | 0.02 |
| Sr49 | 3.34 | 0.02 −0.01 −3.34 | 0.01 | 0.00 |
| Sr55 | 3.34 | 3.15 0.01 1.11 | 0.01 | 0.00 |
| Sr46 | 3.34 | −3.15 0.01 −1.12 | 0.01 | 0.00 |
| Sr52 | 3.35 | 0.00 −0.01 3.35 | 0.01 | 0.00 |
| Sr56 | 3.35 | 1.58 −2.73 −1.12 | 0.01 | 0.00 |
| Sr51 | 3.35 | −1.58 2.73 1.13 | 0.01 | 0.00 |
| Sr54 | 3.35 | 1.60 2.72 −1.12 | 0.01 | 0.00 |

VASP's levels round the last filled one were these, in eV.

```
 spin component 1
 k-point     1 :       0.1470    0.1870    0.2500
  band No.  band energies     occupation
    214       3.8144      1.00000
    215       4.0586      1.00000
    216       4.2565      1.00000
    217       4.3430      1.00000
    218       4.6763      1.00000
    219       4.7008      1.00000
    220       7.3093      0.00000
    221       7.3479      0.00000
    222       7.3797      0.00000
    223       7.3941      0.00000
    224       7.4114      0.00000
    225       7.4335      0.00000
 spin component 2
 k-point     1 :       0.1470    0.1870    0.2500
  band No.  band energies     occupation
    209       3.4177      1.00000
    210       3.5045      1.00000
    211       4.6867      1.00000
    212       4.7421      1.00000
    213       5.0747      1.00000
    214       5.0917      1.00000
    215       6.0029      0.00000
    216       6.0169      0.00000
    217       6.0378      0.00000
    218       6.0745      0.00000
    219       6.4044      0.00000
    220       7.3636      0.00000
```

The mean potential at the atoms differs from the perfect cell's so that −0.128 eV is added to each, and the perfect cell's highest filled level, 4.541 eV, is taken away. The shares are from VASP's projections on the atoms.

| Spin | Band | Level (eV) | Filling | Atoms spanned | Largest shares |
|---|---|---|---|---|---|
| up | 219 | 0.03 | 1.00 | 2.5 | Ru58 62%, O2 6%, O11 6% |
| up | 220 | 2.64 | 0.00 | 3.6 | Ti37 50%, Ti40 14%, Ti42 7% |
| down | 213 | 0.41 | 1.00 | 2.7 | Ru58 60%, Ru59 4%, O31 4% |
| down | 214 | 0.42 | 1.00 | 2.7 | Ru58 60%, Ru60 5%, O11 4% |
| down | 215 | 1.33 | 0.00 | 4.9 | Ru60 36%, Ru59 26%, Ti37 3% |

VASP's potentials at the atoms were these, in eV.

```
       1 -73.4085       2 -73.6545       3 -73.8247       4 -73.6911       5 -73.6698
       6 -73.8411       7 -73.3715       8 -73.3367       9 -73.7328      10 -73.6831
      11 -73.6032      12 -73.6068      13 -73.8171      14 -73.3337      15 -73.2915
      16 -73.3196      17 -73.2622      18 -73.4490      19 -73.3844      20 -73.5889
      21 -73.3451      22 -73.4296      23 -73.3302      24 -73.2874      25 -73.7804
      26 -73.3224      27 -73.5938      28 -73.8078      29 -73.6299      30 -73.6396
      31 -73.6274      32 -73.6258      33 -73.3566      34 -73.4531      35 -73.3411
      36 -73.3192      37 -57.5819      38 -57.5817      39 -57.4844      40 -57.5202
      41 -57.4840      42 -57.5182      43 -35.6260      44 -35.6358      45 -35.6564
      46 -39.3060      47 -39.1530      48 -39.0693      49 -39.2116      50 -39.1595
      51 -39.1785      52 -39.1900      53 -39.1942      54 -39.1726      55 -39.2878
      56 -39.1872      57 -39.0606      58 -67.5256      59 -68.6392      60 -68.7076
```

The point-charge model gives +0.069 eV for the images. Beyond 4.73 Å the 15 far atoms' potentials differ from the model's by −0.196 V, with a scatter of 0.060 V. So E_corr = 0.069 − (−1)(−0.196) = −0.127 eV.

E_defect − E_perfect = −744.4275 − (−742.3800) = −2.048 eV.

With the second sampling of k the same atoms gave this.

```
   1 F= -.74452356E+03 E0= -.74452356E+03  d E =-.496906E-13  mag=     5.0000
```

There the difference is −744.5236 − (−742.1869) = −2.337 eV. The error bar is √(0.289² + 0.060² + 0.001²), which is rounded to 0.30 eV.

Against the pure elements, with E_F = 0, E_f = −2.048 + (−0.127) + (−13.785) − (−23.410) + (−1)(4.532) = 2.92 ± 0.30 eV. It becomes 2.92 + (−5.76) − (−4.45) = 1.61 eV when O-rich and 2.92 + (−1.23) − (0.00) = 1.69 eV when O-poor.

##### Its transition levels

Its lowest states cross where E_F = (2.14 − (1.66))/1 = 0.48 eV, from +1 to 0 and E_F = (2.92 − (2.14))/1 = 0.78 eV, from 0 to −1.

#### The O vacancy, on site O7

##### Charge +2

VASP printed this energy after each step of the relaxation, in eV, and then these last iterations.

```
   1 F= -.74084492E+03 E0= -.74084492E+03  d E =-.380325E-20  mag=     4.0000
   1 F= -.74172738E+03 E0= -.74172738E+03  d E =-.741727E+03  mag=     4.0000
   2 F= -.74253345E+03 E0= -.74253345E+03  d E =-.742533E+03  mag=     4.0000
   3 F= -.74222957E+03 E0= -.74222957E+03  d E =-.742230E+03  mag=     4.0000
   4 F= -.74294335E+03 E0= -.74294335E+03  d E =-.742943E+03  mag=     4.0000
   5 F= -.74294947E+03 E0= -.74294947E+03  d E =-.742949E+03  mag=     4.0000
   6 F= -.74298079E+03 E0= -.74298079E+03  d E =-.742981E+03  mag=     4.0000
   7 F= -.74297765E+03 E0= -.74297765E+03  d E =-.742978E+03  mag=     4.0000
   8 F= -.74298801E+03 E0= -.74298801E+03  d E =-.742988E+03  mag=     4.0000
   9 F= -.74298549E+03 E0= -.74298549E+03  d E =-.742985E+03  mag=     4.0000
  10 F= -.74298885E+03 E0= -.74298885E+03  d E =-.742989E+03  mag=     4.0000
  11 F= -.74298556E+03 E0= -.74298556E+03  d E =-.742986E+03  mag=     4.0000
  12 F= -.74298879E+03 E0= -.74298879E+03  d E =-.742989E+03  mag=     4.0000
  13 F= -.74293804E+03 E0= -.74293804E+03  d E =-.742938E+03  mag=     4.0000
  14 F= -.74298889E+03 E0= -.74298889E+03  d E =-.742989E+03  mag=     4.0000
  15 F= -.74298889E+03 E0= -.74298889E+03  d E =-.742989E+03  mag=     4.0000
   1 F= -.74298998E+03 E0= -.74298998E+03  d E =-.101729E-13  mag=     4.0000

       N       E                     dE             d eps       ncg     rms          rms(c)
DAV:   1    -0.742989974765E+03   -0.74299E+03   -0.44964E-05   448   0.243E-02    0.224E-02
DAV:   2    -0.742989975962E+03   -0.11973E-05   -0.12626E-05   448   0.104E-02    0.157E-02
DAV:   3    -0.742989976371E+03   -0.40855E-06   -0.42838E-06   448   0.605E-03
   1 F= -.74298998E+03 E0= -.74298998E+03  d E =-.101729E-13  mag=     4.0000

  free  energy   TOTEN  =      -742.98997637 eV
  energy  without entropy=     -742.98997637  energy(sigma->0) =     -742.98997637
```

At this charge every ion could keep its nominal one. It started from the perfect crystal's positions, slightly shaken. In 17 steps F fell by 2.15 eV, E0 ended at −742.9900 eV, and the largest force ended at 0.050 eV/Å. The cell's moment is 4.00 μB, against 4.00 without the defect. The relaxation and the second sampling of k took 34 min of wall time on 16 CPU cores.

Its atoms are O 1 to 35, Ti 36 to 41, Ge 42 to 45, Sr 46 to 57 and Ru 58 to 59. These are the relaxed atoms nearest to the defect, and any others that moved far, with the moments that VASP found in their spheres.

| Atom | From the defect (Å) | Offset x, y, z (Å) | Moved (Å) | Moment (μB) |
|---|---|---|---|---|
| Ge44 | 2.07 | −0.85 1.44 −1.22 | 0.16 | 0.00 |
| Ti37 | 2.15 | 0.88 −1.54 1.22 | 0.20 | 0.01 |
| O22 | 2.49 | 0.79 1.18 −2.04 | 0.22 | 0.00 |
| O13 | 2.52 | −2.21 1.21 0.03 | 0.19 | 0.00 |
| O20 | 2.55 | −0.01 2.55 0.03 | 0.16 | 0.01 |
| O8 | 2.58 | −0.02 −2.58 −0.05 | 0.18 | 0.01 |
| O23 | 2.58 | −1.48 −0.08 −2.11 | 0.14 | 0.01 |
| O6 | 2.62 | 1.54 0.04 2.13 | 0.13 | 0.08 |
| O34 | 2.64 | −0.81 −1.29 2.15 | 0.14 | 0.01 |
| O7 | 2.68 | 2.34 −1.31 −0.04 | 0.10 | 0.01 |
| Sr56 | 2.81 | −0.80 1.38 2.31 | 0.10 | 0.00 |
| Sr47 | 2.82 | 2.46 1.38 −0.01 | 0.10 | 0.00 |
| Sr57 | 2.83 | −2.44 −1.44 −0.01 | 0.09 | 0.00 |
| Sr48 | 2.84 | 0.83 −1.43 −2.31 | 0.08 | 0.00 |

VASP's levels round the last filled one were these, in eV.

```
 spin component 1
 k-point     1 :       0.1470    0.1870    0.2500
  band No.  band energies     occupation
    207       3.3535      1.00000
    208       3.4171      1.00000
    209       3.4478      1.00000
    210       3.4797      1.00000
    211       3.9174      1.00000
    212       3.9548      1.00000
    213       6.6889      0.00000
    214       6.7809      0.00000
    215       6.9243      0.00000
    216       6.9562      0.00000
    217       6.9761      0.00000
    218       6.9945      0.00000
 spin component 2
 k-point     1 :       0.1470    0.1870    0.2500
  band No.  band energies     occupation
    203       3.0504      1.00000
    204       3.1097      1.00000
    205       3.1362      1.00000
    206       3.2899      1.00000
    207       4.3923      1.00000
    208       4.4302      1.00000
    209       5.5674      0.00000
    210       5.6906      0.00000
    211       5.7243      0.00000
    212       5.7611      0.00000
    213       6.7890      0.00000
    214       6.9538      0.00000
```

The mean potential at the atoms differs from the perfect cell's so that +0.098 eV is added to each, and the perfect cell's highest filled level, 4.541 eV, is taken away. The shares are from VASP's projections on the atoms.

| Spin | Band | Level (eV) | Filling | Atoms spanned | Largest shares |
|---|---|---|---|---|---|
| up | 212 | −0.49 | 1.00 | 4.8 | Ru59 43%, Ru58 9%, O28 8% |
| up | 213 | 2.25 | 0.00 | 11.7 | Ti37 19%, Ru58 13%, Ti41 10% |
| down | 208 | −0.01 | 1.00 | 3.7 | Ru59 50%, Ru58 13%, O19 5% |
| down | 209 | 1.12 | 0.00 | 4 | Ru58 45%, Ru59 17%, Ti40 9% |

VASP's potentials at the atoms were these, in eV.

```
       1 -73.7905       2 -73.5956       3 -74.0750       4 -73.9786       5 -73.9347
       6 -74.1660       7 -73.7066       8 -74.0362       9 -74.6134      10 -73.5406
      11 -73.6258      12 -74.0310      13 -73.7546      14 -73.5842      15 -73.5943
      16 -73.4691      17 -73.6797      18 -73.6380      19 -73.8030      20 -73.6722
      21 -74.0393      22 -73.7005      23 -73.6939      24 -74.0136      25 -73.4918
      26 -73.6600      27 -74.0773      28 -73.8457      29 -73.8750      30 -73.6842
      31 -73.8861      32 -73.5642      33 -73.7462      34 -73.7059      35 -73.5964
      36 -57.9925      37 -57.8493      38 -58.0323      39 -57.9646      40 -58.0264
      41 -57.9434      42 -35.9408      43 -35.8657      44 -36.0229      45 -35.8853
      46 -39.2555      47 -39.0480      48 -38.9358      49 -39.3018      50 -39.2426
      51 -39.1572      52 -39.1535      53 -39.1827      54 -39.1768      55 -39.1157
      56 -38.9967      57 -38.9435      58 -69.0688      59 -69.0159
```

The point-charge model gives +0.277 eV for the images. Beyond 4.73 Å the 23 far atoms' potentials differ from the model's by +0.107 V, with a scatter of 0.074 V. So E_corr = 0.277 − (+2)(0.107) = +0.063 eV.

E_defect − E_perfect = −742.9900 − (−742.3800) = −0.610 eV.

With the second sampling of k the same atoms gave this.

```
   1 F= -.74287849E+03 E0= -.74287849E+03  d E =-.236016E-29  mag=     4.0000
```

There the difference is −742.8785 − (−742.1869) = −0.692 eV. The error bar is √(0.082² + 0.149² + 0.002²), which is rounded to 0.17 eV.

Against the pure elements, with E_F = 0, E_f = −0.610 + (0.063) + (−5.676) + (+2)(4.532) = 2.84 ± 0.17 eV. It becomes 2.84 + (0.00) = 2.84 eV when O-rich and 2.84 + (−2.42) = 0.42 eV when O-poor.

##### Charge +1

VASP printed this energy after each step of the relaxation, in eV, and then these last iterations.

```
   1 F= -.73491191E+03 E0= -.73491191E+03  d E =-.125601E-20  mag=     3.0000
   1 F= -.73629742E+03 E0= -.73629742E+03  d E =-.736297E+03  mag=     3.0000
   2 F= -.73744631E+03 E0= -.73744631E+03  d E =-.737446E+03  mag=     3.0000
   3 F= -.73742445E+03 E0= -.73742445E+03  d E =-.737424E+03  mag=     3.0000
   4 F= -.73774823E+03 E0= -.73774823E+03  d E =-.737748E+03  mag=     3.0000
   5 F= -.73767748E+03 E0= -.73767748E+03  d E =-.737677E+03  mag=     3.0000
   6 F= -.73782056E+03 E0= -.73782056E+03  d E =-.737821E+03  mag=     3.0000
   7 F= -.73780542E+03 E0= -.73780542E+03  d E =-.737805E+03  mag=     3.0000
   8 F= -.73783350E+03 E0= -.73783350E+03  d E =-.737834E+03  mag=     3.0000
   9 F= -.73783142E+03 E0= -.73783142E+03  d E =-.737831E+03  mag=     3.0000
  10 F= -.73783725E+03 E0= -.73783725E+03  d E =-.737837E+03  mag=     3.0000
  11 F= -.73782626E+03 E0= -.73782626E+03  d E =-.737826E+03  mag=     3.0000
  12 F= -.73784139E+03 E0= -.73784139E+03  d E =-.737841E+03  mag=     3.0000
  13 F= -.73783431E+03 E0= -.73783431E+03  d E =-.737834E+03  mag=     3.0000
  14 F= -.73784152E+03 E0= -.73784152E+03  d E =-.737842E+03  mag=     3.0000
  15 F= -.73781748E+03 E0= -.73781748E+03  d E =-.737817E+03  mag=     3.0000
  16 F= -.73784313E+03 E0= -.73784313E+03  d E =-.737843E+03  mag=     3.0000
  17 F= -.73784264E+03 E0= -.73784264E+03  d E =-.737843E+03  mag=     3.0000
   1 F= -.73784475E+03 E0= -.73784475E+03  d E =-.689266E-33  mag=     3.0000

       N       E                     dE             d eps       ncg     rms          rms(c)
DAV:   1    -0.737844740535E+03   -0.73784E+03   -0.46981E-04   472   0.680E-02    0.557E-02
DAV:   2    -0.737844749283E+03   -0.87481E-05   -0.90853E-05   448   0.308E-02    0.434E-02
DAV:   3    -0.737844751508E+03   -0.22259E-05   -0.24812E-05   448   0.161E-02
   1 F= -.73784475E+03 E0= -.73784475E+03  d E =-.689266E-33  mag=     3.0000

  free  energy   TOTEN  =      -737.84475151 eV
  energy  without entropy=     -737.84475151  energy(sigma->0) =     -737.84475151
```

It has 1 electron more than the nominal charges would give. It started from the perfect crystal's positions, with the bonds round one or two ions bent to hold the extra charge, slightly shaken. In 19 steps F fell by 2.93 eV, E0 ended at −737.8447 eV, and the largest force ended at 0.083 eV/Å. The cell's moment is 3.00 μB, against 4.00 without the defect. The relaxation and the second sampling of k took 63 min of wall time on 16 CPU cores.

Its atoms are O 1 to 35, Ti 36 to 41, Ge 42 to 45, Sr 46 to 57 and Ru 58 to 59. These are the relaxed atoms nearest to the defect, and any others that moved far, with the moments that VASP found in their spheres.

| Atom | From the defect (Å) | Offset x, y, z (Å) | Moved (Å) | Moment (μB) |
|---|---|---|---|---|
| Ge44 | 2.06 | −0.84 1.43 −1.21 | 0.15 | 0.00 |
| Ti37 | 2.14 | 0.88 −1.53 1.22 | 0.19 | 0.00 |
| O22 | 2.48 | 0.80 1.18 −2.04 | 0.23 | 0.00 |
| O13 | 2.51 | −2.20 1.20 0.03 | 0.20 | 0.00 |
| O20 | 2.55 | −0.01 2.55 0.03 | 0.16 | 0.00 |
| O23 | 2.55 | −1.46 −0.09 −2.09 | 0.17 | 0.01 |
| O6 | 2.56 | 1.51 0.02 2.07 | 0.19 | 0.03 |
| O8 | 2.58 | −0.03 −2.58 −0.06 | 0.18 | 0.01 |
| O34 | 2.64 | −0.82 −1.29 2.15 | 0.14 | 0.00 |
| O7 | 2.68 | 2.33 −1.32 −0.06 | 0.11 | 0.01 |
| Sr56 | 2.80 | −0.79 1.38 2.31 | 0.09 | 0.00 |
| Sr47 | 2.82 | 2.46 1.38 −0.01 | 0.09 | 0.00 |
| Sr57 | 2.84 | −2.45 −1.44 −0.01 | 0.10 | 0.00 |
| Sr48 | 2.85 | 0.83 −1.44 −2.31 | 0.09 | 0.00 |

VASP's levels round the last filled one were these, in eV.

```
 spin component 1
 k-point     1 :       0.1470    0.1870    0.2500
  band No.  band energies     occupation
    207       3.4894      1.00000
    208       3.5115      1.00000
    209       3.7185      1.00000
    210       4.1089      1.00000
    211       4.3773      1.00000
    212       4.4205      1.00000
    213       6.8036      0.00000
    214       6.9332      0.00000
    215       7.0220      0.00000
    216       7.0452      0.00000
    217       7.0715      0.00000
    218       7.0842      0.00000
 spin component 2
 k-point     1 :       0.1470    0.1870    0.2500
  band No.  band energies     occupation
    204       3.1233      1.00000
    205       3.1482      1.00000
    206       3.2946      1.00000
    207       4.4705      1.00000
    208       4.7147      1.00000
    209       4.7559      1.00000
    210       5.7422      0.00000
    211       5.7815      0.00000
    212       6.1010      0.00000
    213       6.8584      0.00000
    214       7.0368      0.00000
    215       7.0528      0.00000
```

The mean potential at the atoms differs from the perfect cell's so that +0.050 eV is added to each, and the perfect cell's highest filled level, 4.541 eV, is taken away. The shares are from VASP's projections on the atoms.

| Spin | Band | Level (eV) | Filling | Atoms spanned | Largest shares |
|---|---|---|---|---|---|
| up | 212 | −0.07 | 1.00 | 2.6 | Ru58 61%, O5 6%, O31 6% |
| up | 213 | 2.31 | 0.00 | 12.8 | Ti37 17%, Ti38 14%, Ti39 9% |
| down | 208 | 0.22 | 1.00 | 2.3 | Ru58 65%, O3 5%, O4 4% |
| down | 209 | 0.26 | 1.00 | 2.4 | Ru58 63%, O31 5%, O5 4% |
| down | 210 | 1.25 | 0.00 | 2.4 | Ru59 63%, O27 5%, Ti38 4% |

VASP's potentials at the atoms were these, in eV.

```
       1 -73.7294       2 -73.5918       3 -73.8016       4 -73.8556       5 -73.9483
       6 -73.9844       7 -73.6667       8 -73.9551       9 -74.5475      10 -73.5489
      11 -73.6460      12 -74.0288      13 -73.7492      14 -73.5860      15 -73.6126
      16 -73.4741      17 -73.4471      18 -73.5275      19 -73.8028      20 -73.6265
      21 -73.9871      22 -73.6868      23 -73.6734      24 -73.9202      25 -73.4903
      26 -73.6214      27 -73.9998      28 -73.8048      29 -73.8813      30 -73.6887
      31 -73.8748      32 -73.5715      33 -73.7543      34 -73.6669      35 -73.5593
      36 -57.8338      37 -57.7100      38 -57.9814      39 -57.7691      40 -57.8173
      41 -57.8763      42 -35.9530      43 -35.8287      44 -36.0237      45 -35.8806
      46 -39.3496      47 -39.1347      48 -38.9714      49 -39.3607      50 -39.3525
      51 -39.2499      52 -39.2086      53 -39.2797      54 -39.2826      55 -39.2058
      56 -39.0757      57 -38.9871      58 -67.7406      59 -68.9426
```

The point-charge model gives +0.069 eV for the images. Beyond 4.73 Å the 22 far atoms' potentials differ from the model's by +0.069 V, with a scatter of 0.098 V. So E_corr = 0.069 − (+1)(0.069) = 0.000 eV.

E_defect − E_perfect = −737.8447 − (−742.3800) = 4.535 eV.

With the second sampling of k the same atoms gave this.

```
   1 F= -.73776667E+03 E0= -.73776667E+03  d E =-.120970E-29  mag=     3.0000
```

There the difference is −737.7667 − (−742.1869) = 4.420 eV. The error bar is √(0.115² + 0.098² + 0.003²), which is rounded to 0.15 eV.

Against the pure elements, with E_F = 0, E_f = 4.535 + (0.000) + (−5.676) + (+1)(4.532) = 3.39 ± 0.15 eV. It becomes 3.39 + (0.00) = 3.39 eV when O-rich and 3.39 + (−2.42) = 0.98 eV when O-poor.

##### Charge 0

VASP printed this energy after each step of the relaxation, in eV, and then these last iterations.

```
   1 F= -.72887262E+03 E0= -.72887262E+03  d E =-.273015E-41  mag=     2.0001
   1 F= -.73020576E+03 E0= -.73020576E+03  d E =-.730206E+03  mag=     2.0000
   2 F= -.73218655E+03 E0= -.73218655E+03  d E =-.732187E+03  mag=     2.0011
   3 F= -.73194333E+03 E0= -.73194333E+03  d E =-.731943E+03  mag=     2.0003
   4 F= -.73251430E+03 E0= -.73251430E+03  d E =-.732514E+03  mag=     2.0000
   5 F= -.73247894E+03 E0= -.73247894E+03  d E =-.732479E+03  mag=     1.9998
   6 F= -.73255138E+03 E0= -.73255138E+03  d E =-.732551E+03  mag=     2.0003
   7 F= -.73254670E+03 E0= -.73254670E+03  d E =-.732547E+03  mag=     2.0001
   8 F= -.73255837E+03 E0= -.73255837E+03  d E =-.732558E+03  mag=     2.0001
   9 F= -.73255637E+03 E0= -.73255637E+03  d E =-.732556E+03  mag=     2.0000
  10 F= -.73255947E+03 E0= -.73255947E+03  d E =-.732559E+03  mag=     1.9999
   1 F= -.73255922E+03 E0= -.73255922E+03  d E =-.191853E-23  mag=     2.0000
   1 F= -.73255962E+03 E0= -.73255962E+03  d E =-.191604E-22  mag=     2.0000

       N       E                     dE             d eps       ncg     rms          rms(c)
...
DAV:   2    -0.732571863296E+03    0.50940E-02   -0.55748E-02   928   0.731E-01    0.654E-01
DAV:   3    -0.732563185963E+03    0.86773E-02   -0.11461E-02  1120   0.449E-01    0.382E-01
DAV:   4    -0.732559842688E+03    0.33433E-02   -0.18594E-02  1168   0.446E-01    0.172E-01
DAV:   5    -0.732559644537E+03    0.19815E-03   -0.33842E-03  1136   0.175E-01    0.113E-01
DAV:   6    -0.732559630225E+03    0.14312E-04   -0.21759E-03  1040   0.116E-01    0.717E-02
DAV:   7    -0.732559615866E+03    0.14360E-04   -0.22414E-04   568   0.534E-02
   1 F= -.73255962E+03 E0= -.73255962E+03  d E =-.191604E-22  mag=     2.0000

  free  energy   TOTEN  =      -732.55961587 eV
  energy  without entropy=     -732.55961587  energy(sigma->0) =     -732.55961587
```

It has 2 electrons more than the nominal charges would give. It started from PET-MAD's structure, with the bonds round one or two ions bent to hold the extra charge, slightly shaken. In 13 steps F fell by 3.69 eV, E0 ended at −732.5596 eV, and the largest force ended at 0.026 eV/Å. The cell's moment is 2.00 μB, against 4.00 without the defect. The relaxation and the second sampling of k took 21 min of wall time on 16 CPU cores.

Its atoms are O 1 to 35, Ti 36 to 41, Ge 42 to 45, Sr 46 to 57 and Ru 58 to 59. These are the relaxed atoms nearest to the defect, and any others that moved far, with the moments that VASP found in their spheres.

| Atom | From the defect (Å) | Offset x, y, z (Å) | Moved (Å) | Moment (μB) |
|---|---|---|---|---|
| Ge44 | 2.07 | −0.86 1.45 −1.20 | 0.15 | 0.00 |
| Ti37 | 2.12 | 0.85 −1.52 1.22 | 0.18 | 0.00 |
| O22 | 2.45 | 0.78 1.16 −2.01 | 0.25 | 0.00 |
| O13 | 2.48 | −2.19 1.18 0.06 | 0.25 | 0.00 |
| O8 | 2.51 | −0.04 −2.51 −0.06 | 0.24 | −0.01 |
| O20 | 2.55 | −0.01 2.55 0.04 | 0.17 | 0.00 |
| O6 | 2.55 | 1.48 0.04 2.07 | 0.20 | 0.03 |
| O23 | 2.60 | −1.50 −0.04 −2.12 | 0.11 | 0.00 |
| O34 | 2.66 | −0.83 −1.29 2.17 | 0.13 | 0.00 |
| O7 | 2.68 | 2.34 −1.32 −0.04 | 0.09 | 0.01 |
| Sr56 | 2.82 | −0.82 1.38 2.32 | 0.10 | 0.00 |
| Sr47 | 2.82 | 2.46 1.39 −0.01 | 0.12 | 0.00 |
| Sr48 | 2.83 | 0.81 −1.44 −2.31 | 0.08 | 0.00 |
| Sr57 | 2.84 | −2.45 −1.44 −0.02 | 0.09 | 0.00 |

VASP's levels round the last filled one were these, in eV.

```
 spin component 1
 k-point     1 :       0.1470    0.1870    0.2500
  band No.  band energies     occupation
    207       3.8646      1.00000
    208       3.9053      1.00000
    209       4.4175      1.00000
    210       4.5096      1.00000
    211       4.5452      1.00000
    212       4.5615      1.00000
    213       6.8903      0.00000
    214       7.0816      0.00000
    215       7.0986      0.00000
    216       7.1333      0.00000
    217       7.1571      0.00000
    218       7.1734      0.00000
 spin component 2
 k-point     1 :       0.1470    0.1870    0.2500
  band No.  band energies     occupation
    205       3.1552      1.00000
    206       3.2951      1.00000
    207       4.7312      1.00000
    208       4.8035      1.00000
    209       4.8327      1.00000
    210       4.8848      1.00000
    211       6.1511      0.00000
    212       6.1813      0.00000
    213       6.9078      0.00000
    214       7.0977      0.00000
    215       7.1321      0.00000
    216       7.1499      0.00000
```

The mean potential at the atoms differs from the perfect cell's so that +0.001 eV is added to each, and the perfect cell's highest filled level, 4.541 eV, is taken away. The shares are from VASP's projections on the atoms.

| Spin | Band | Level (eV) | Filling | Atoms spanned | Largest shares |
|---|---|---|---|---|---|
| up | 212 | 0.02 | 1.00 | 4.2 | Ru59 43%, Ru58 21%, O27 3% |
| up | 213 | 2.35 | 0.00 | 14.2 | Ti37 14%, Ti39 10%, Ge44 10% |
| down | 207 | 0.19 | 1.00 | 4.2 | Ru58 42%, Ru59 23%, Ti40 4% |
| down | 208 | 0.26 | 1.00 | 3 | Ru58 57%, Ru59 9%, O31 4% |
| down | 209 | 0.29 | 1.00 | 3.2 | Ru59 54%, Ru58 13%, O19 4% |
| down | 210 | 0.35 | 1.00 | 3.7 | Ru59 46%, Ru58 22%, O27 5% |
| down | 211 | 1.61 | 0.00 | 3.7 | Ru58 49%, Ru59 11%, Ti38 8% |

E_defect − E_perfect = −732.5596 − (−742.3800) = 9.820 eV.

With the second sampling of k the same atoms gave this.

```
   1 F= -.73252000E+03 E0= -.73252000E+03  d E =-.321659E-18  mag=     2.0000
```

There the difference is −732.5200 − (−742.1869) = 9.667 eV. The error bar is √(0.153² + 0.000²), which is rounded to 0.16 eV.

Against the pure elements, with E_F = 0, E_f = 9.820 + (−5.676) = 4.14 ± 0.16 eV. It becomes 4.14 + (0.00) = 4.14 eV when O-rich and 4.14 + (−2.42) = 1.73 eV when O-poor.

##### Charge −1

VASP printed this energy after each step of the relaxation, in eV, and then these last iterations.

```
   1 F= -.72217081E+03 E0= -.72217081E+03  d E =-.408570E-18  mag=     3.0025
   1 F= -.72570715E+03 E0= -.72570715E+03  d E =-.725707E+03  mag=     0.9999
   2 F= -.72566634E+03 E0= -.72566634E+03  d E =-.725666E+03  mag=     1.0001
   3 F= -.72633933E+03 E0= -.72633933E+03  d E =-.726339E+03  mag=     0.9999
   4 F= -.72633546E+03 E0= -.72633546E+03  d E =-.726335E+03  mag=     1.0000
   5 F= -.72642012E+03 E0= -.72642012E+03  d E =-.726420E+03  mag=     1.0000
   6 F= -.72641746E+03 E0= -.72641746E+03  d E =-.726417E+03  mag=     1.0001
   7 F= -.72643343E+03 E0= -.72643343E+03  d E =-.726433E+03  mag=     1.0000
   8 F= -.72643127E+03 E0= -.72643127E+03  d E =-.726431E+03  mag=     1.0000
   9 F= -.72643553E+03 E0= -.72643553E+03  d E =-.726436E+03  mag=     1.0000
   1 F= -.72643524E+03 E0= -.72643524E+03  d E =-.625806E-13  mag=     1.0000
   1 F= -.72643582E+03 E0= -.72643582E+03  d E =-.680943E-16  mag=     1.0000

       N       E                     dE             d eps       ncg     rms          rms(c)
...
DAV:   2    -0.726466020153E+03    0.12732E-01   -0.14282E-01   960   0.119E+00    0.103E+00
DAV:   3    -0.726446435025E+03    0.19585E-01   -0.21898E-02  1128   0.647E-01    0.635E-01
DAV:   4    -0.726436326452E+03    0.10109E-01   -0.43086E-02  1168   0.720E-01    0.263E-01
DAV:   5    -0.726435853461E+03    0.47299E-03   -0.95611E-03  1104   0.291E-01    0.168E-01
DAV:   6    -0.726435849301E+03    0.41602E-05   -0.45105E-03  1192   0.160E-01    0.111E-01
DAV:   7    -0.726435818075E+03    0.31226E-04   -0.32907E-04   648   0.641E-02
   1 F= -.72643582E+03 E0= -.72643582E+03  d E =-.680943E-16  mag=     1.0000

  free  energy   TOTEN  =      -726.43581808 eV
  energy  without entropy=     -726.43581808  energy(sigma->0) =     -726.43581808
```

It has 3 electrons more than the nominal charges would give. It started from the perfect crystal's positions, with the bonds round one or two ions bent to hold the extra charge, slightly shaken. In 12 steps F fell by 4.26 eV, E0 ended at −726.4358 eV, and the largest force ended at 0.029 eV/Å. The cell's moment is 1.00 μB, against 4.00 without the defect. The relaxation and the second sampling of k took 19 min of wall time on 16 CPU cores.

Its atoms are O 1 to 35, Ti 36 to 41, Ge 42 to 45, Sr 46 to 57 and Ru 58 to 59. These are the relaxed atoms nearest to the defect, and any others that moved far, with the moments that VASP found in their spheres.

| Atom | From the defect (Å) | Offset x, y, z (Å) | Moved (Å) | Moment (μB) |
|---|---|---|---|---|
| Ge44 | 1.90 | −0.77 1.33 −1.12 | 0.01 | −0.17 |
| Ti37 | 2.08 | 0.85 −1.49 1.18 | 0.12 | −0.04 |
| O8 | 2.56 | −0.03 −2.56 −0.04 | 0.21 | −0.02 |
| O6 | 2.58 | 1.53 0.02 2.08 | 0.18 | 0.02 |
| O22 | 2.62 | 0.81 1.26 −2.15 | 0.08 | −0.06 |
| O13 | 2.64 | −2.31 1.28 0.00 | 0.06 | −0.06 |
| O20 | 2.66 | −0.02 2.66 0.02 | 0.05 | −0.06 |
| O34 | 2.67 | −0.81 −1.30 2.19 | 0.12 | −0.01 |
| O23 | 2.68 | −1.54 −0.04 −2.19 | 0.02 | −0.06 |
| O7 | 2.69 | 2.34 −1.32 −0.07 | 0.11 | 0.00 |
| Sr56 | 2.78 | −0.80 1.37 2.29 | 0.07 | −0.01 |
| Sr57 | 2.81 | −2.42 −1.42 −0.01 | 0.06 | −0.01 |
| Sr47 | 2.81 | 2.45 1.38 −0.01 | 0.09 | −0.01 |
| Sr48 | 2.83 | 0.82 −1.43 −2.30 | 0.08 | 0.00 |

VASP's levels round the last filled one were these, in eV.

```
 spin component 1
 k-point     1 :       0.1470    0.1870    0.2500
  band No.  band energies     occupation
    207       3.9225      1.00000
    208       3.9524      1.00000
    209       4.4834      1.00000
    210       4.5622      1.00000
    211       4.5867      1.00000
    212       4.6279      1.00000
    213       6.5663      0.00000
    214       7.0931      0.00000
    215       7.1627      0.00000
    216       7.1960      0.00000
    217       7.2266      0.00000
    218       7.2386      0.00000
 spin component 2
 k-point     1 :       0.1470    0.1870    0.2500
  band No.  band energies     occupation
    206       3.2697      1.00000
    207       4.7778      1.00000
    208       4.8568      1.00000
    209       4.8712      1.00000
    210       4.9203      1.00000
    211       5.3964      1.00000
    212       6.2085      0.00000
    213       6.2226      0.00000
    214       7.1177      0.00000
    215       7.1567      0.00000
    216       7.1898      0.00000
    217       7.2281      0.00000
```

The mean potential at the atoms differs from the perfect cell's so that −0.017 eV is added to each, and the perfect cell's highest filled level, 4.541 eV, is taken away. The shares are from VASP's projections on the atoms.

| Spin | Band | Level (eV) | Filling | Atoms spanned | Largest shares |
|---|---|---|---|---|---|
| up | 212 | 0.07 | 1.00 | 4.7 | Ru58 36%, Ru59 28%, O12 4% |
| up | 213 | 2.01 | 0.00 | 12.3 | Ge44 20%, Ti37 8%, Ti39 8% |
| down | 207 | 0.22 | 1.00 | 4.2 | Ru58 43%, Ru59 21%, Ti40 4% |
| down | 208 | 0.30 | 1.00 | 2.8 | Ru59 59%, Ru58 8%, O19 5% |
| down | 209 | 0.31 | 1.00 | 3.6 | Ru58 49%, Ru59 17%, O24 3% |
| down | 210 | 0.36 | 1.00 | 4.5 | Ru59 33%, Ru58 33%, O27 3% |
| down | 211 | 0.84 | 1.00 | 11.5 | Ge44 22%, O22 8%, O23 8% |
| down | 212 | 1.65 | 0.00 | 3.6 | Ru59 51%, Ru58 8%, Ti36 8% |

VASP's potentials at the atoms were these, in eV.

```
       1 -73.5928       2 -73.6036       3 -73.8411       4 -73.8185       5 -73.8433
       6 -73.9054       7 -73.6839       8 -73.8630       9 -74.2800      10 -73.5285
      11 -73.5829      12 -73.7993      13 -73.6943      14 -73.5399      15 -73.5582
      16 -73.4842      17 -73.5169      18 -73.5219      19 -73.7751      20 -73.6182
      21 -73.6444      22 -73.6360      23 -73.5823      24 -73.6639      25 -73.4769
      26 -73.5170      27 -73.7047      28 -73.8461      29 -73.7525      30 -73.5811
      31 -73.7953      32 -73.4549      33 -73.5181      34 -73.6681      35 -73.5292
      36 -57.7887      37 -57.5783      38 -57.6986      39 -57.6191      40 -57.5982
      41 -57.6017      42 -35.9296      43 -35.8558      44 -35.6922      45 -35.8458
      46 -39.5220      47 -39.4181      48 -39.2518      49 -39.4411      50 -39.4453
      51 -39.3551      52 -39.3363      53 -39.3315      54 -39.3667      55 -39.3960
      56 -39.3025      57 -39.2468      58 -67.5781      59 -67.5459
```

The point-charge model gives +0.069 eV for the images. Beyond 4.73 Å the 21 far atoms' potentials differ from the model's by −0.008 V, with a scatter of 0.134 V. So E_corr = 0.069 − (−1)(−0.008) = +0.062 eV.

E_defect − E_perfect = −726.4358 − (−742.3800) = 15.944 eV.

With the second sampling of k the same atoms gave this.

```
   1 F= -.72637256E+03 E0= -.72637256E+03  d E =-.107575E-43  mag=     1.0000
```

There the difference is −726.3726 − (−742.1869) = 15.814 eV. The error bar is √(0.130² + 0.134² + 0.001²), which is rounded to 0.19 eV.

Against the pure elements, with E_F = 0, E_f = 15.944 + (0.062) + (−5.676) + (−1)(4.532) = 5.80 ± 0.19 eV. It becomes 5.80 + (0.00) = 5.80 eV when O-rich and 5.80 + (−2.42) = 3.38 eV when O-poor.

##### Its transition levels

Its lowest states cross where E_F = (3.39 − (2.84))/1 = 0.55 eV, from +2 to +1 and E_F = (4.14 − (3.39))/1 = 0.75 eV, from +1 to 0.

#### The O interstitial, from void 4

##### Charge +1

VASP printed this energy after each step of the relaxation, in eV, and then these last iterations.

```
   1 F= -.74882745E+03 E0= -.74882745E+03  d E =-.343289E-32  mag=     5.0000
   1 F= -.74978062E+03 E0= -.74978062E+03  d E =-.749781E+03  mag=     5.0003
   2 F= -.75101750E+03 E0= -.75101750E+03  d E =-.751017E+03  mag=     5.0256
   3 F= -.75090598E+03 E0= -.75090598E+03  d E =-.750906E+03  mag=     4.9996
   4 F= -.75125994E+03 E0= -.75125994E+03  d E =-.751260E+03  mag=     5.0000
   5 F= -.75124774E+03 E0= -.75124774E+03  d E =-.751248E+03  mag=     5.0005
   6 F= -.75127219E+03 E0= -.75127219E+03  d E =-.751272E+03  mag=     5.0000
   7 F= -.75127339E+03 E0= -.75127339E+03  d E =-.751273E+03  mag=     4.9999
   8 F= -.75127606E+03 E0= -.75127606E+03  d E =-.751276E+03  mag=     5.0000
   9 F= -.75127698E+03 E0= -.75127698E+03  d E =-.751277E+03  mag=     5.0002
  10 F= -.75127784E+03 E0= -.75127784E+03  d E =-.751278E+03  mag=     5.0004
   1 F= -.75127805E+03 E0= -.75127805E+03  d E =-.290993E-41  mag=     5.0000

       N       E                     dE             d eps       ncg     rms          rms(c)
...
DAV:   2    -0.751309415253E+03    0.11582E-01   -0.13177E-01   960   0.107E+00    0.943E-01
DAV:   3    -0.751291202722E+03    0.18213E-01   -0.16977E-02  1240   0.553E-01    0.633E-01
DAV:   4    -0.751278026845E+03    0.13176E-01   -0.51299E-02  1096   0.809E-01    0.240E-01
DAV:   5    -0.751278523851E+03   -0.49701E-03   -0.14401E-02  1000   0.328E-01    0.232E-01
DAV:   6    -0.751277994944E+03    0.52891E-03   -0.53050E-03  1024   0.185E-01    0.115E-01
DAV:   7    -0.751278050850E+03   -0.55907E-04   -0.11163E-03   936   0.103E-01
   1 F= -.75127805E+03 E0= -.75127805E+03  d E =-.290993E-41  mag=     5.0000

  free  energy   TOTEN  =      -751.27805085 eV
  energy  without entropy=     -751.27805085  energy(sigma->0) =     -751.27805085
```

It has 3 holes more than the nominal charges would give. It started from PET-MAD's structure, with the bonds round one or two ions bent to hold the extra charge, slightly shaken. In 12 steps F fell by 2.45 eV, E0 ended at −751.2781 eV, and the largest force ended at 0.037 eV/Å. The cell's moment is 5.00 μB, against 4.00 without the defect. The relaxation and the second sampling of k took 54 min of wall time on 16 CPU cores.

Its atoms are O 1 to 37, Ti 38 to 43, Ge 44 to 47, Sr 48 to 59 and Ru 60 to 61. These are the relaxed atoms nearest to the defect, and any others that moved far, with the moments that VASP found in their spheres.

| Atom | From the defect (Å) | Offset x, y, z (Å) | Moved (Å) | Moment (μB) |
|---|---|---|---|---|
| O37 (the defect's) | 0.00 | 0.00 0.00 0.00 |  | 0.01 |
| O17 | 1.45 | 0.02 −0.93 1.11 | 0.37 | 0.01 |
| Ti42 | 1.91 | 1.74 −0.67 −0.41 | 0.14 | 0.01 |
| O25 | 2.27 | 1.22 0.75 −1.76 | 0.51 | 0.14 |
| Sr52 | 2.37 | 0.07 2.22 0.85 | 0.19 | 0.00 |
| Sr53 | 2.38 | −1.64 −0.74 −1.56 | 0.17 | 0.00 |
| O16 | 2.61 | −2.38 0.64 0.87 | 0.08 | 0.01 |
| O24 | 2.66 | 2.44 0.68 0.81 | 0.02 | 0.01 |
| Ge45 | 2.67 | −1.64 −0.68 1.99 | 0.13 | 0.00 |
| O27 | 2.67 | 0.86 −2.06 −1.46 | 0.05 | 0.01 |
| O32 | 2.80 | −1.44 1.94 −1.40 | 0.17 | 0.12 |
| O18 | 3.18 | −2.32 −2.01 0.82 | 0.04 | 0.00 |
| O15 | 3.19 | −0.79 0.68 3.02 | 0.04 | 0.01 |
| O28 | 3.28 | 2.42 −2.06 0.78 | 0.01 | 0.12 |

These pairs are much closer than any of their kind in the perfect crystal: O–O at 1.45 Å.

VASP's levels round the last filled one were these, in eV.

```
 spin component 1
 k-point     1 :       0.1470    0.1870    0.2500
  band No.  band energies     occupation
    214       3.3645      1.00000
    215       3.4080      1.00000
    216       3.4511      1.00000
    217       3.6917      1.00000
    218       3.7635      1.00000
    219       4.0254      1.00000
    220       6.9099      0.00000
    221       7.0242      0.00000
    222       7.0687      0.00000
    223       7.0909      0.00000
    224       7.1246      0.00000
    225       7.1490      0.00000
 spin component 2
 k-point     1 :       0.1470    0.1870    0.2500
  band No.  band energies     occupation
    209       3.1593      1.00000
    210       3.2444      1.00000
    211       3.2745      1.00000
    212       3.3373      1.00000
    213       3.3979      1.00000
    214       4.5571      1.00000
    215       5.5123      0.00000
    216       5.5211      0.00000
    217       5.6079      0.00000
    218       5.8741      0.00000
    219       5.9925      0.00000
    220       7.0778      0.00000
```

The mean potential at the atoms differs from the perfect cell's so that −0.018 eV is added to each, and the perfect cell's highest filled level, 4.541 eV, is taken away. The shares are from VASP's projections on the atoms.

| Spin | Band | Level (eV) | Filling | Atoms spanned | Largest shares |
|---|---|---|---|---|---|
| up | 219 | −0.53 | 1.00 | 3.5 | Ru61 51%, O29 8%, O30 8% |
| up | 220 | 2.35 | 0.00 | 5.4 | Ti40 34%, Ru60 23%, Ti43 7% |
| down | 214 | 0.00 | 1.00 | 2.6 | Ru61 60%, O20 6%, O9 6% |
| down | 215 | 0.95 | 0.00 | 3 | Ru60 57%, Ru61 7%, O25 4% |
| down | 216 | 0.96 | 0.00 | 2.9 | Ru60 58%, Ru61 6%, O32 4% |
| down | 217 | 1.05 | 0.00 | 2.5 | Ru60 63%, O3 5%, O25 4% |

VASP's potentials at the atoms were these, in eV.

```
       1 -73.4615       2 -73.4879       3 -73.9032       4 -73.8026       5 -73.8399
       6 -73.8838       7 -73.4814       8 -73.7347       9 -73.8692      10 -73.4249
      11 -73.4234      12 -73.4687      13 -73.8693      14 -73.5757      15 -73.4598
      16 -73.5009      17 -75.6485      18 -73.5779      19 -73.5613      20 -73.7251
      21 -73.4406      22 -73.4711      23 -73.4993      24 -73.4782      25 -73.8615
      26 -73.7540      27 -73.4728      28 -73.9402      29 -73.7557      30 -73.7898
      31 -73.4002      32 -73.8829      33 -73.4721      34 -73.6758      35 -73.5502
      36 -73.4036      37 -75.3306      38 -57.8254      39 -57.8258      40 -57.8993
      41 -57.8072      42 -57.7908      43 -57.8666      44 -35.7404      45 -35.8573
      46 -35.7734      47 -35.7823      48 -38.9896      49 -38.9978      50 -38.9698
      51 -39.0053      52 -38.7792      53 -38.6926      54 -38.9783      55 -38.8205
      56 -38.8140      57 -38.9954      58 -38.9761      59 -38.9940      60 -70.0230
      61 -68.8939
```

The point-charge model gives +0.069 eV for the images. Beyond 4.73 Å the 23 far atoms' potentials differ from the model's by −0.059 V, with a scatter of 0.088 V. So E_corr = 0.069 − (+1)(−0.059) = +0.128 eV.

E_defect − E_perfect = −751.2781 − (−742.3800) = −8.898 eV.

With the second sampling of k the same atoms gave this.

```
   1 F= -.75108187E+03 E0= -.75108187E+03  d E =-.804369E-16  mag=     4.9999
```

There the difference is −751.0819 − (−742.1869) = −8.895 eV. The error bar is √(0.003² + 0.088² + 0.001²), which is rounded to 0.09 eV.

Against the pure elements, with E_F = 0, E_f = −8.898 + (0.128) − (−5.676) + (+1)(4.532) = 1.44 ± 0.09 eV. It becomes 1.44 − (0.00) = 1.44 eV when O-rich and 1.44 − (−2.42) = 3.85 eV when O-poor.

##### Charge 0

VASP printed this energy after each step of the relaxation, in eV, and then these last iterations.

```
   1 F= -.74587948E+03 E0= -.74587948E+03  d E =-.188160E-21  mag=     4.0003
   1 F= -.74585839E+03 E0= -.74585839E+03  d E =-.745858E+03  mag=     4.0000
   2 F= -.74605647E+03 E0= -.74605647E+03  d E =-.746056E+03  mag=     4.0000
   3 F= -.74613071E+03 E0= -.74613071E+03  d E =-.746131E+03  mag=     4.0000
   4 F= -.74615926E+03 E0= -.74615926E+03  d E =-.746159E+03  mag=     4.0000
   5 F= -.74616884E+03 E0= -.74616884E+03  d E =-.746169E+03  mag=     4.0000
   6 F= -.74617658E+03 E0= -.74617658E+03  d E =-.746177E+03  mag=     4.0000
   7 F= -.74618252E+03 E0= -.74618252E+03  d E =-.746183E+03  mag=     4.0000
   8 F= -.74618573E+03 E0= -.74618573E+03  d E =-.746186E+03  mag=     4.0000
   9 F= -.74618702E+03 E0= -.74618702E+03  d E =-.746187E+03  mag=     4.0000
  10 F= -.74618724E+03 E0= -.74618724E+03  d E =-.746187E+03  mag=     4.0000
  11 F= -.74618704E+03 E0= -.74618704E+03  d E =-.746187E+03  mag=     4.0000
  12 F= -.74618692E+03 E0= -.74618692E+03  d E =-.746187E+03  mag=     4.0000
   1 F= -.74618738E+03 E0= -.74618738E+03  d E =-.235296E-38  mag=     4.0000

       N       E                     dE             d eps       ncg     rms          rms(c)
...
DAV:   2    -0.746247646950E+03    0.17510E-01   -0.23385E-01   960   0.133E+00    0.134E+00
DAV:   3    -0.746208117171E+03    0.39530E-01   -0.36347E-02  1032   0.715E-01    0.834E-01
DAV:   4    -0.746187360737E+03    0.20756E-01   -0.88743E-02  1056   0.927E-01    0.321E-01
DAV:   5    -0.746187324430E+03    0.36307E-04   -0.23129E-02  1056   0.439E-01    0.219E-01
DAV:   6    -0.746187379347E+03   -0.54917E-04   -0.60649E-03  1056   0.179E-01    0.142E-01
DAV:   7    -0.746187381206E+03   -0.18586E-05   -0.82465E-04   960   0.897E-02
   1 F= -.74618738E+03 E0= -.74618738E+03  d E =-.235296E-38  mag=     4.0000

  free  energy   TOTEN  =      -746.18738121 eV
  energy  without entropy=     -746.18738121  energy(sigma->0) =     -746.18738121
```

It has 2 holes more than the nominal charges would give. It started from PET-MAD's structure, slightly shaken. In 14 steps F fell by 0.31 eV, E0 ended at −746.1874 eV, and the largest force ended at 0.045 eV/Å. The cell's moment is 4.00 μB, against 4.00 without the defect. The relaxation and the second sampling of k took 18 min of wall time on 16 CPU cores.

Its atoms are O 1 to 37, Ti 38 to 43, Ge 44 to 47, Sr 48 to 59 and Ru 60 to 61. These are the relaxed atoms nearest to the defect, and any others that moved far, with the moments that VASP found in their spheres.

| Atom | From the defect (Å) | Offset x, y, z (Å) | Moved (Å) | Moment (μB) |
|---|---|---|---|---|
| O37 (the defect's) | 0.00 | 0.00 0.00 0.00 |  | 0.00 |
| O17 | 1.45 | 0.03 −0.95 1.09 | 0.34 | 0.01 |
| Ti42 | 1.91 | 1.74 −0.66 −0.44 | 0.16 | 0.00 |
| O25 | 2.31 | 1.34 0.68 −1.75 | 0.59 | 0.02 |
| Sr52 | 2.37 | 0.09 2.20 0.86 | 0.20 | 0.00 |
| Sr53 | 2.37 | −1.62 −0.77 −1.55 | 0.17 | 0.00 |
| O16 | 2.63 | −2.40 0.59 0.91 | 0.13 | 0.00 |
| O24 | 2.67 | 2.46 0.64 0.83 | 0.03 | 0.01 |
| Ge45 | 2.68 | −1.62 −0.71 2.01 | 0.13 | 0.00 |
| O27 | 2.68 | 0.86 −2.09 −1.44 | 0.03 | 0.01 |
| O32 | 2.77 | −1.48 1.91 −1.36 | 0.15 | 0.03 |
| O15 | 3.18 | −0.76 0.65 3.02 | 0.03 | 0.01 |
| O18 | 3.19 | −2.31 −2.04 0.83 | 0.04 | 0.00 |
| Ru60 | 3.26 | 0.13 2.02 −2.56 | 0.07 | 1.54 |

These pairs are much closer than any of their kind in the perfect crystal: O–O at 1.45 Å.

VASP's levels round the last filled one were these, in eV.

```
 spin component 1
 k-point     1 :       0.1470    0.1870    0.2500
  band No.  band energies     occupation
    214       3.6109      1.00000
    215       3.6993      1.00000
    216       3.7214      1.00000
    217       3.7606      1.00000
    218       4.0954      1.00000
    219       4.1818      1.00000
    220       7.0636      0.00000
    221       7.1171      0.00000
    222       7.1413      0.00000
    223       7.1676      0.00000
    224       7.1991      0.00000
    225       7.2127      0.00000
 spin component 2
 k-point     1 :       0.1470    0.1870    0.2500
  band No.  band energies     occupation
    210       3.2236      1.00000
    211       3.2673      1.00000
    212       3.3420      1.00000
    213       3.3817      1.00000
    214       4.5774      1.00000
    215       4.6671      1.00000
    216       5.8895      0.00000
    217       5.9544      0.00000
    218       5.9762      0.00000
    219       5.9884      0.00000
    220       7.1235      0.00000
    221       7.1978      0.00000
```

The mean potential at the atoms differs from the perfect cell's so that −0.066 eV is added to each, and the perfect cell's highest filled level, 4.541 eV, is taken away. The shares are from VASP's projections on the atoms.

| Spin | Band | Level (eV) | Filling | Atoms spanned | Largest shares |
|---|---|---|---|---|---|
| up | 219 | −0.42 | 1.00 | 4.3 | Ru60 45%, O25 9%, Ru61 7% |
| up | 220 | 2.46 | 0.00 | 6.1 | Ti40 33%, Ti39 17%, Ru60 12% |
| down | 215 | 0.06 | 1.00 | 2.7 | Ru60 60%, O25 8%, O32 6% |
| down | 216 | 1.28 | 0.00 | 5 | Ru61 31%, Ru60 31%, Ti39 6% |

E_defect − E_perfect = −746.1874 − (−742.3800) = −3.807 eV.

With the second sampling of k the same atoms gave this.

```
   1 F= -.74597982E+03 E0= -.74597982E+03  d E =-.134513E-17  mag=     4.0000
```

There the difference is −745.9798 − (−742.1869) = −3.793 eV. The error bar is √(0.014² + 0.001²), which is rounded to 0.02 eV.

Against the pure elements, with E_F = 0, E_f = −3.807 − (−5.676) = 1.87 ± 0.02 eV. It becomes 1.87 − (0.00) = 1.87 eV when O-rich and 1.87 − (−2.42) = 4.28 eV when O-poor.

##### Charge −1

VASP printed this energy after each step of the relaxation, in eV, and then these last iterations.

```
   1 F= -.73993942E+03 E0= -.73993942E+03  d E =-.359680E-40  mag=     2.9999
   1 F= -.73993691E+03 E0= -.73993691E+03  d E =-.739937E+03  mag=     3.0000
   2 F= -.74053562E+03 E0= -.74053562E+03  d E =-.740536E+03  mag=     3.0000
   3 F= -.74059870E+03 E0= -.74059870E+03  d E =-.740599E+03  mag=     3.0000
   4 F= -.74067071E+03 E0= -.74067071E+03  d E =-.740671E+03  mag=     3.0000
   5 F= -.74067555E+03 E0= -.74067555E+03  d E =-.740676E+03  mag=     3.0000
   6 F= -.74069459E+03 E0= -.74069459E+03  d E =-.740695E+03  mag=     3.0000
   7 F= -.74070338E+03 E0= -.74070338E+03  d E =-.740703E+03  mag=     3.0000
   8 F= -.74071211E+03 E0= -.74071211E+03  d E =-.740712E+03  mag=     3.0000
   9 F= -.74071525E+03 E0= -.74071525E+03  d E =-.740715E+03  mag=     3.0000
  10 F= -.74071636E+03 E0= -.74071636E+03  d E =-.740716E+03  mag=     3.0000
  11 F= -.74071669E+03 E0= -.74071669E+03  d E =-.740717E+03  mag=     3.0000
  12 F= -.74071695E+03 E0= -.74071695E+03  d E =-.740717E+03  mag=     3.0000
  13 F= -.74071702E+03 E0= -.74071702E+03  d E =-.740717E+03  mag=     3.0000
   1 F= -.74071713E+03 E0= -.74071713E+03  d E =-.797474E-12  mag=     3.0000

       N       E                     dE             d eps       ncg     rms          rms(c)
DAV:   1    -0.740728078642E+03   -0.74073E+03   -0.44932E-01   960   0.206E+00    0.593E-01
DAV:   2    -0.740724970662E+03    0.31080E-02   -0.30280E-02   944   0.513E-01    0.486E-01
DAV:   3    -0.740719134158E+03    0.58365E-02   -0.67593E-03  1072   0.342E-01    0.265E-01
DAV:   4    -0.740717109051E+03    0.20251E-02   -0.11769E-02  1104   0.355E-01    0.114E-01
DAV:   5    -0.740717176845E+03   -0.67794E-04   -0.23323E-03  1168   0.146E-01    0.870E-02
DAV:   6    -0.740717130516E+03    0.46329E-04   -0.10740E-03   896   0.857E-02
   1 F= -.74071713E+03 E0= -.74071713E+03  d E =-.797474E-12  mag=     3.0000

  free  energy   TOTEN  =      -740.71713052 eV
  energy  without entropy=     -740.71713052  energy(sigma->0) =     -740.71713052
```

It has 1 hole more than the nominal charges would give. It started from PET-MAD's structure, with the bonds round one or two ions bent to hold the extra charge, slightly shaken. In 15 steps F fell by 0.78 eV, E0 ended at −740.7171 eV, and the largest force ended at 0.021 eV/Å. The cell's moment is 3.00 μB, against 4.00 without the defect. The relaxation and the second sampling of k took 20 min of wall time on 16 CPU cores.

Its atoms are O 1 to 37, Ti 38 to 43, Ge 44 to 47, Sr 48 to 59 and Ru 60 to 61. These are the relaxed atoms nearest to the defect, and any others that moved far, with the moments that VASP found in their spheres.

| Atom | From the defect (Å) | Offset x, y, z (Å) | Moved (Å) | Moment (μB) |
|---|---|---|---|---|
| O37 (the defect's) | 0.00 | 0.00 0.00 0.00 |  | 0.00 |
| O17 | 1.45 | 0.06 −0.95 1.09 | 0.32 | 0.01 |
| Ti42 | 1.92 | 1.74 −0.67 −0.43 | 0.16 | 0.01 |
| O25 | 2.31 | 1.36 0.65 −1.76 | 0.61 | 0.03 |
| Sr52 | 2.37 | 0.10 2.21 0.85 | 0.22 | 0.00 |
| Sr53 | 2.37 | −1.61 −0.77 −1.55 | 0.18 | 0.00 |
| O16 | 2.64 | −2.41 0.58 0.93 | 0.15 | 0.00 |
| Ge45 | 2.67 | −1.61 −0.74 2.00 | 0.12 | 0.00 |
| O24 | 2.68 | 2.47 0.63 0.82 | 0.03 | 0.01 |
| O27 | 2.69 | 0.87 −2.10 −1.43 | 0.04 | 0.01 |
| O32 | 2.75 | −1.50 1.88 −1.33 | 0.15 | 0.00 |
| O15 | 3.16 | −0.75 0.62 3.01 | 0.03 | 0.00 |
| O18 | 3.17 | −2.28 −2.05 0.82 | 0.02 | 0.00 |
| Ru60 | 3.24 | 0.13 1.99 −2.56 | 0.07 | 0.87 |

These pairs are much closer than any of their kind in the perfect crystal: O–O at 1.45 Å.

VASP's levels round the last filled one were these, in eV.

```
 spin component 1
 k-point     1 :       0.1470    0.1870    0.2500
  band No.  band energies     occupation
    214       3.7587      1.00000
    215       3.7825      1.00000
    216       4.0505      1.00000
    217       4.1684      1.00000
    218       4.6791      1.00000
    219       4.7053      1.00000
    220       7.1698      0.00000
    221       7.2053      0.00000
    222       7.2315      0.00000
    223       7.2770      0.00000
    224       7.2948      0.00000
    225       7.3225      0.00000
 spin component 2
 k-point     1 :       0.1470    0.1870    0.2500
  band No.  band energies     occupation
    211       3.2693      1.00000
    212       3.3390      1.00000
    213       3.3831      1.00000
    214       4.6043      1.00000
    215       5.0310      1.00000
    216       5.0664      1.00000
    217       5.9877      0.00000
    218       6.0192      0.00000
    219       6.3093      0.00000
    220       7.1904      0.00000
    221       7.2507      0.00000
    222       7.2895      0.00000
```

The mean potential at the atoms differs from the perfect cell's so that −0.113 eV is added to each, and the perfect cell's highest filled level, 4.541 eV, is taken away. The shares are from VASP's projections on the atoms.

| Spin | Band | Level (eV) | Filling | Atoms spanned | Largest shares |
|---|---|---|---|---|---|
| up | 219 | 0.05 | 1.00 | 2.8 | Ru60 59%, O3 6%, O6 5% |
| up | 220 | 2.52 | 0.00 | 4.2 | Ti39 44%, Ti38 16%, Ti40 14% |
| down | 215 | 0.38 | 1.00 | 2.4 | Ru60 64%, O25 7%, O32 4% |
| down | 216 | 0.41 | 1.00 | 2.9 | Ru60 57%, Ru61 8%, O3 6% |
| down | 217 | 1.33 | 0.00 | 2.5 | Ru61 62%, O28 6%, O13 4% |

But the nominal charges don't describe this state. The highest filled orbital is led by Ru60, where an electron's potential energy has changed by +1.4 eV, so that ion has been reduced.

VASP's potentials at the atoms were these, in eV.

```
       1 -73.4647       2 -73.4833       3 -73.6333       4 -73.6676       5 -73.6745
       6 -73.7132       7 -73.4825       8 -73.6845       9 -73.7306      10 -73.4318
      11 -73.4402      12 -73.4275      13 -73.8277      14 -73.3615      15 -73.4285
      16 -73.4289      17 -75.6837      18 -73.4113      19 -73.4176      20 -73.7347
      21 -73.4437      22 -73.4526      23 -73.2160      24 -73.4896      25 -73.3858
      26 -73.6657      27 -73.4898      28 -73.7768      29 -73.6430      30 -73.6691
      31 -73.3443      32 -73.5759      33 -73.4430      34 -73.5730      35 -73.5228
      36 -73.4324      37 -75.3595      38 -57.6726      39 -57.6437      40 -57.6507
      41 -57.6462      42 -57.6459      43 -57.5663      44 -35.7756      45 -35.8552
      46 -35.7407      47 -35.7942      48 -39.1700      49 -39.1723      50 -39.0404
      51 -39.1166      52 -38.9246      53 -38.8237      54 -39.0990      55 -38.8945
      56 -38.9006      57 -39.1489      58 -39.1396      59 -39.1263      60 -67.4588
      61 -68.7118
```

The point-charge model gives +0.069 eV for the images. Beyond 4.73 Å the 23 far atoms' potentials differ from the model's by −0.129 V, with a scatter of 0.079 V. So E_corr = 0.069 − (−1)(−0.129) = −0.059 eV.

E_defect − E_perfect = −740.7171 − (−742.3800) = 1.663 eV.

With the second sampling of k the same atoms gave this.

```
   1 F= -.74051522E+03 E0= -.74051522E+03  d E =-.386388E-14  mag=     3.0000
```

There the difference is −740.5152 − (−742.1869) = 1.672 eV. The error bar is √(0.009² + 0.079² + 0.000²), which is rounded to 0.08 eV.

Against the pure elements, with E_F = 0, E_f = 1.663 + (−0.059) − (−5.676) + (−1)(4.532) = 2.75 ± 0.08 eV. It becomes 2.75 − (0.00) = 2.75 eV when O-rich and 2.75 − (−2.42) = 5.16 eV when O-poor.

##### Charge −2, started in void 1, away from the host's anions

VASP printed this energy after each step of the relaxation, in eV, and then these last iterations.

```
   1 F= -.72902011E+03 E0= -.72902011E+03  d E =-.402082E-19  mag=     1.9990
   1 F= -.73208029E+03 E0= -.73208029E+03  d E =-.732080E+03  mag=     0.0073
   1 F= -.73270591E+03 E0= -.73270591E+03  d E =-.282190E-23  mag=     0.0000
   1 F= -.73304512E+03 E0= -.73304512E+03  d E =-.441821E-43  mag=     0.0000
   1 F= -.73311130E+03 E0= -.73311130E+03  d E =-.273630E-37  mag=    -0.0007
   1 F= -.73316858E+03 E0= -.73316858E+03  d E =-.765493E-42  mag=    -0.0000
   1 F= -.73318942E+03 E0= -.73318942E+03  d E =-.161733E-11  mag=     0.0000
   1 F= -.73323607E+03 E0= -.73323607E+03  d E =-.119404E-43  mag=     0.0000
   1 F= -.73361459E+03 E0= -.73361459E+03  d E =-.935542E-23  mag=     1.9999
   1 F= -.73411852E+03 E0= -.73411852E+03  d E =-.526594E-11  mag=     2.0000
   1 F= -.73428012E+03 E0= -.73428012E+03  d E =-.395617E-30  mag=     2.0000
   1 F= -.73501023E+03 E0= -.73501023E+03  d E =-.418901E-34  mag=     2.0000
   1 F= -.73532178E+03 E0= -.73532178E+03  d E =-.542121E-36  mag=     2.0000
   1 F= -.73548678E+03 E0= -.73548678E+03  d E =-.313639E-24  mag=     2.0000
   1 F= -.73562195E+03 E0= -.73562195E+03  d E =-.240035E-13  mag=     2.0000
   1 F= -.73453323E+03 E0= -.73453323E+03  d E =-.307723E-36  mag=     1.9998
   1 F= -.73588871E+03 E0= -.73588871E+03  d E =-.157000E-25  mag=     2.0000
   1 F= -.73589151E+03 E0= -.73589151E+03  d E =-.916035E-18  mag=     2.0000
   1 F= -.73604505E+03 E0= -.73604505E+03  d E =-.223091E-11  mag=     2.0000
   1 F= -.73605073E+03 E0= -.73605073E+03  d E =-.430859E-22  mag=     2.0000
   1 F= -.73608870E+03 E0= -.73608870E+03  d E =-.155219E-21  mag=     2.0000
   1 F= -.73608679E+03 E0= -.73608679E+03  d E =-.525432E-21  mag=     2.0000
   1 F= -.73609858E+03 E0= -.73609858E+03  d E =-.179167E-24  mag=     2.0000
   1 F= -.73609720E+03 E0= -.73609720E+03  d E =-.177654E-28  mag=     2.0000

       N       E                     dE             d eps       ncg     rms          rms(c)
...
DAV:   4    -0.736097426732E+03    0.58749E-01   -0.32772E-01  1080   0.182E+00    0.603E-01
DAV:   5    -0.736099011999E+03   -0.15853E-02   -0.63295E-02  1160   0.713E-01    0.502E-01
DAV:   6    -0.736097249429E+03    0.17626E-02   -0.24076E-02  1168   0.398E-01    0.303E-01
DAV:   7    -0.736097439116E+03   -0.18969E-03   -0.45757E-03  1160   0.192E-01    0.238E-01
DAV:   8    -0.736097217423E+03    0.22169E-03   -0.27480E-03  1120   0.193E-01    0.188E-01
DAV:   9    -0.736097204318E+03    0.13105E-04   -0.12002E-03   960   0.965E-02
   1 F= -.73609720E+03 E0= -.73609720E+03  d E =-.177654E-28  mag=     2.0000

  free  energy   TOTEN  =      -736.09720432 eV
  energy  without entropy=     -736.09720432  energy(sigma->0) =     -736.09720432
```

At this charge every ion could keep its nominal one. It started from the perfect crystal's positions, slightly shaken. In 24 steps F fell by 7.08 eV, E0 ended at −736.0972 eV, and the largest force ended at 0.248 eV/Å. The cell's moment is 2.00 μB, against 4.00 without the defect. The relaxation and the second sampling of k took 73 min of wall time on 16 CPU cores.

Its atoms are O 1 to 37, Ti 38 to 43, Ge 44 to 47, Sr 48 to 59 and Ru 60 to 61. These are the relaxed atoms nearest to the defect, and any others that moved far, with the moments that VASP found in their spheres.

| Atom | From the defect (Å) | Offset x, y, z (Å) | Moved (Å) | Moment (μB) |
|---|---|---|---|---|
| O37 (the defect's) | 0.00 | 0.00 0.00 0.00 |  | 0.00 |
| Ti41 | 1.95 | −1.56 1.14 −0.31 | 0.35 | 0.01 |
| Ru60 | 2.02 | −0.16 −1.23 1.59 | 0.19 | 0.02 |
| O4 | 2.13 | −1.72 −0.01 1.25 | 1.08 | 0.00 |
| Sr48 | 2.33 | 1.67 1.47 0.68 | 0.19 | 0.00 |
| Sr49 | 2.34 | −0.08 −1.51 −1.78 | 0.20 | 0.00 |
| O20 | 2.35 | −0.15 1.51 −1.79 | 0.19 | 0.17 |
| O5 | 2.37 | 1.64 −1.55 0.73 | 0.27 | 0.01 |
| O13 | 2.77 | 2.26 −0.08 −1.60 | 0.12 | 0.03 |
| O36 | 2.85 | −0.81 2.65 0.68 | 0.14 | 0.00 |
| O6 | 2.87 | −0.96 −2.67 0.44 | 0.20 | 0.00 |
| O21 | 2.87 | −2.40 −0.12 −1.57 | 0.17 | 0.01 |
| O3 | 2.96 | 0.73 0.10 2.87 | 0.11 | 0.01 |
| Ru61 | 3.38 | 1.49 1.37 −2.71 | 0.06 | 1.50 |

VASP's levels round the last filled one were these, in eV.

```
 spin component 1
 k-point     1 :       0.1470    0.1870    0.2500
  band No.  band energies     occupation
    214       3.6359      1.00000
    215       3.7190      1.00000
    216       3.8773      1.00000
    217       4.0713      1.00000
    218       4.5266      1.00000
    219       4.5894      1.00000
    220       6.6786      0.00000
    221       6.7541      0.00000
    222       7.0834      0.00000
    223       7.1147      0.00000
    224       7.1750      0.00000
    225       7.1972      0.00000
 spin component 2
 k-point     1 :       0.1470    0.1870    0.2500
  band No.  band energies     occupation
    212       3.3526      1.00000
    213       3.4895      1.00000
    214       3.7147      1.00000
    215       4.5261      1.00000
    216       4.5596      1.00000
    217       4.6311      1.00000
    218       5.8831      0.00000
    219       5.9977      0.00000
    220       6.7059      0.00000
    221       6.8187      0.00000
    222       7.1049      0.00000
    223       7.1572      0.00000
```

The mean potential at the atoms differs from the perfect cell's so that −0.123 eV is added to each, and the perfect cell's highest filled level, 4.541 eV, is taken away. The shares are from VASP's projections on the atoms.

| Spin | Band | Level (eV) | Filling | Atoms spanned | Largest shares |
|---|---|---|---|---|---|
| up | 219 | −0.07 | 1.00 | 2.6 | Ru60 61%, O3 5%, O32 4% |
| up | 220 | 2.02 | 0.00 | 5.3 | Ru60 38%, Ti40 12%, O4 10% |
| down | 217 | −0.03 | 1.00 | 4.9 | Ru61 38%, Ru60 23%, O9 4% |
| down | 218 | 1.22 | 0.00 | 2.7 | Ru61 60%, O20 7%, Ti40 6% |

VASP's potentials at the atoms were these, in eV.

```
       1 -73.5201       2 -73.5721       3 -73.7173       4 -73.6086       5 -73.6649
       6 -73.6898       7 -73.4510       8 -73.5278       9 -73.6526      10 -73.4359
      11 -73.2306      12 -73.4815      13 -73.8935      14 -73.4240      15 -73.5422
      16 -73.3211      17 -73.5919      18 -73.4625      19 -72.7825      20 -73.8149
      21 -73.5289      22 -73.6012      23 -73.3960      24 -73.5300      25 -73.5119
      26 -73.5479      27 -73.5150      28 -73.5738      29 -73.8018      30 -73.7629
      31 -73.5889      32 -73.6814      33 -73.5336      34 -73.4521      35 -73.4719
      36 -73.5499      37 -73.5593      38 -57.7305      39 -57.5984      40 -57.7619
      41 -57.5091      42 -57.7774      43 -57.7562      44 -35.8859      45 -35.7350
      46 -35.8741      47 -35.8938      48 -38.7992      49 -38.7908      50 -39.1846
      51 -39.1240      52 -39.2926      53 -39.1005      54 -39.1811      55 -39.1946
      56 -39.0291      57 -38.9012      58 -38.7836      59 -39.1015      60 -68.1505
      61 -68.7903
```

The point-charge model gives +0.277 eV for the images. Beyond 4.73 Å the 22 far atoms' potentials differ from the model's by −0.100 V, with a scatter of 0.114 V. So E_corr = 0.277 − (−2)(−0.100) = +0.077 eV.

E_defect − E_perfect = −736.0972 − (−742.3800) = 6.283 eV.

With the second sampling of k the same atoms gave this.

```
   1 F= -.73595425E+03 E0= -.73595425E+03  d E =-.135484E-30  mag=     2.0000
```

There the difference is −735.9543 − (−742.1869) = 6.233 eV. The error bar is √(0.050² + 0.229² + 0.009²), which is rounded to 0.24 eV.

Against the pure elements, with E_F = 0, E_f = 6.283 + (0.077) − (−5.676) + (−2)(4.532) = 2.97 ± 0.24 eV. It becomes 2.97 − (0.00) = 2.97 eV when O-rich and 2.97 − (−2.42) = 5.39 eV when O-poor.

##### Charge −2, another start

VASP printed this energy after each step of the relaxation, in eV, and then these last iterations.

```
   1 F= -.73426264E+03 E0= -.73426264E+03  d E =-.264596E-24  mag=    -0.0007
   1 F= -.73394084E+03 E0= -.73394084E+03  d E =-.733941E+03  mag=    -0.0000
   2 F= -.73495886E+03 E0= -.73495886E+03  d E =-.734959E+03  mag=    -0.0001
   3 F= -.73501491E+03 E0= -.73501491E+03  d E =-.735015E+03  mag=    -0.0001
   4 F= -.73512037E+03 E0= -.73512037E+03  d E =-.735120E+03  mag=    -0.0000
   5 F= -.73512258E+03 E0= -.73512258E+03  d E =-.735123E+03  mag=    -0.0000
   6 F= -.73514332E+03 E0= -.73514332E+03  d E =-.735143E+03  mag=     0.0000
   7 F= -.73515534E+03 E0= -.73515534E+03  d E =-.735155E+03  mag=     0.0000
   8 F= -.73516731E+03 E0= -.73516731E+03  d E =-.735167E+03  mag=    -0.0000
   9 F= -.73517288E+03 E0= -.73517288E+03  d E =-.735173E+03  mag=    -0.0000
  10 F= -.73517389E+03 E0= -.73517389E+03  d E =-.735174E+03  mag=    -0.0000
  11 F= -.73517496E+03 E0= -.73517496E+03  d E =-.735175E+03  mag=    -0.0000
   1 F= -.73517515E+03 E0= -.73517515E+03  d E =-.117344E-12  mag=    -0.0000

       N       E                     dE             d eps       ncg     rms          rms(c)
...
DAV:   2    -0.735199247007E+03    0.97138E-02   -0.10118E-01   968   0.968E-01    0.872E-01
DAV:   3    -0.735182307223E+03    0.16940E-01   -0.19559E-02  1112   0.591E-01    0.504E-01
DAV:   4    -0.735175009396E+03    0.72978E-02   -0.37865E-02  1120   0.662E-01    0.195E-01
DAV:   5    -0.735175278265E+03   -0.26887E-03   -0.78729E-03  1096   0.266E-01    0.161E-01
DAV:   6    -0.735175145616E+03    0.13265E-03   -0.38425E-03  1000   0.163E-01    0.102E-01
DAV:   7    -0.735175154610E+03   -0.89939E-05   -0.66493E-04   864   0.796E-02
   1 F= -.73517515E+03 E0= -.73517515E+03  d E =-.117344E-12  mag=    -0.0000

  free  energy   TOTEN  =      -735.17515461 eV
  energy  without entropy=     -735.17515461  energy(sigma->0) =     -735.17515461
```

At this charge every ion could keep its nominal one. It started from PET-MAD's structure, slightly shaken. In 13 steps F fell by 0.91 eV, E0 ended at −735.1752 eV, and the largest force ended at 0.031 eV/Å. The cell's moment is 0.00 μB, against 4.00 without the defect. The relaxation and the second sampling of k took 26 min of wall time on 16 CPU cores.

Its atoms are O 1 to 37, Ti 38 to 43, Ge 44 to 47, Sr 48 to 59 and Ru 60 to 61. These are the relaxed atoms nearest to the defect, and any others that moved far, with the moments that VASP found in their spheres.

| Atom | From the defect (Å) | Offset x, y, z (Å) | Moved (Å) | Moment (μB) |
|---|---|---|---|---|
| O37 (the defect's) | 0.00 | 0.00 0.00 0.00 |  | 0.00 |
| O17 | 1.45 | 0.03 −0.95 1.09 | 0.33 | 0.00 |
| Ti42 | 1.92 | 1.74 −0.70 −0.42 | 0.15 | −0.01 |
| O25 | 2.31 | 1.35 0.65 −1.76 | 0.61 | −0.04 |
| Sr52 | 2.37 | 0.08 2.21 0.84 | 0.22 | 0.00 |
| Sr53 | 2.37 | −1.62 −0.76 −1.56 | 0.18 | 0.00 |
| O16 | 2.67 | −2.44 0.56 0.94 | 0.17 | 0.00 |
| O24 | 2.67 | 2.46 0.66 0.81 | 0.04 | 0.00 |
| O27 | 2.68 | 0.83 −2.09 −1.46 | 0.04 | 0.00 |
| Ge45 | 2.69 | −1.62 −0.75 2.00 | 0.13 | 0.00 |
| O32 | 2.75 | −1.52 1.86 −1.33 | 0.17 | 0.00 |
| O15 | 3.17 | −0.77 0.61 3.01 | 0.04 | 0.00 |
| O18 | 3.19 | −2.30 −2.06 0.82 | 0.02 | 0.00 |
| Ru60 | 3.24 | 0.12 1.99 −2.56 | 0.07 | −0.82 |

On the way, 1 of the magnetic ions' moments turned over, so this energy also has that change of spin order in it.

These pairs are much closer than any of their kind in the perfect crystal: O–O at 1.45 Å.

VASP's levels round the last filled one were these, in eV.

```
 spin component 1
 k-point     1 :       0.1470    0.1870    0.2500
  band No.  band energies     occupation
    213       3.3826      1.00000
    214       4.1577      1.00000
    215       4.6312      1.00000
    216       4.7761      1.00000
    217       5.1100      1.00000
    218       5.1266      1.00000
    219       6.3981      0.00000
    220       7.2315      0.00000
    221       7.2798      0.00000
    222       7.3298      0.00000
    223       7.3633      0.00000
    224       7.3961      0.00000
 spin component 2
 k-point     1 :       0.1470    0.1870    0.2500
  band No.  band energies     occupation
    213       3.3685      1.00000
    214       4.2214      1.00000
    215       4.6631      1.00000
    216       4.7683      1.00000
    217       5.0795      1.00000
    218       5.1040      1.00000
    219       6.3955      0.00000
    220       7.2473      0.00000
    221       7.2638      0.00000
    222       7.3326      0.00000
    223       7.3469      0.00000
    224       7.3714      0.00000
```

The mean potential at the atoms differs from the perfect cell's so that −0.160 eV is added to each, and the perfect cell's highest filled level, 4.541 eV, is taken away. The shares are from VASP's projections on the atoms.

| Spin | Band | Level (eV) | Filling | Atoms spanned | Largest shares |
|---|---|---|---|---|---|
| up | 217 | 0.41 | 1.00 | 2.5 | Ru60 63%, O25 7%, O4 4% |
| up | 218 | 0.43 | 1.00 | 2.8 | Ru60 59%, Ru61 7%, O3 5% |
| up | 219 | 1.70 | 0.00 | 2.9 | Ru60 56%, Ti38 7%, Ti41 7% |
| down | 217 | 0.38 | 1.00 | 2.9 | Ru61 57%, Ru60 9%, O29 5% |
| down | 218 | 0.40 | 1.00 | 2.5 | Ru61 62%, O28 6%, O13 4% |
| down | 219 | 1.70 | 0.00 | 2.8 | Ru61 59%, Ti38 8%, Ti41 6% |

But the nominal charges don't describe this state. The highest filled orbital is led by Ru60, where an electron's potential energy has changed by +1.4 eV, so that ion has been reduced.

VASP's potentials at the atoms were these, in eV.

```
       1 -73.4779       2 -73.4836       3 -73.6296       4 -73.6418       5 -73.6141
       6 -73.5800       7 -73.4498       8 -73.7059       9 -73.6255      10 -73.3924
      11 -73.4221      12 -73.3776      13 -73.6444      14 -73.3606      15 -73.4116
      16 -73.4156      17 -75.6775      18 -73.4347      19 -73.4399      20 -73.7271
      21 -73.4673      22 -73.4704      23 -73.2366      24 -73.4412      25 -73.1807
      26 -73.6677      27 -73.4380      28 -73.4426      29 -73.6291      30 -73.5817
      31 -73.3065      32 -73.5495      33 -73.3614      34 -73.4073      35 -73.5419
      36 -73.4488      37 -75.3348      38 -57.6277      39 -57.4830      40 -57.5123
      41 -57.6077      42 -57.5386      43 -57.4104      44 -35.7707      45 -35.8668
      46 -35.7561      47 -35.7880      48 -39.2649      49 -39.2587      50 -39.1212
      51 -39.1890      52 -38.9995      53 -38.8917      54 -39.1905      55 -38.9266
      56 -38.9214      57 -39.2350      58 -39.1871      59 -39.2014      60 -67.3447
      61 -67.3864
```

The point-charge model gives +0.277 eV for the images. Beyond 4.73 Å the 23 far atoms' potentials differ from the model's by −0.216 V, with a scatter of 0.315 V. So E_corr = 0.277 − (−2)(−0.216) = −0.154 eV.

E_defect − E_perfect = −735.1752 − (−742.3800) = 7.205 eV.

With the second sampling of k the same atoms gave this.

```
   1 F= -.73501950E+03 E0= -.73501950E+03  d E =-.575874E-17  mag=    -0.0000
```

There the difference is −735.0195 − (−742.1869) = 7.167 eV. The error bar is √(0.037² + 0.629² + 0.001²), which is rounded to 0.63 eV.

Against the pure elements, with E_F = 0, E_f = 7.205 + (−0.154) − (−5.676) + (−2)(4.532) = 3.66 ± 0.63 eV. It becomes 3.66 − (0.00) = 3.66 eV when O-rich and 3.66 − (−2.42) = 6.08 eV when O-poor. The first start shown for this charge has a formation energy lower by 0.691 eV, and that one counts.

##### Its transition levels

Its lowest states cross where E_F = (1.87 − (1.44))/1 = 0.43 eV, from +1 to 0 and E_F = (2.97 − (1.87))/2 = 0.55 eV, from 0 to −2.

### All the formation energies

| Defect | Charge | O-rich (eV) | O-poor (eV) | Error bar (eV) |
|---|---|---|---|---|
| Sr vacancy | 0 | −0.18 | 2.55 | 0.06 |
| Sr vacancy | −1 | 0.23 | 2.96 | 0.09 |
| Sr vacancy | −2 | 0.71 | 3.44 | 0.16 |
| Sr interstitial | +2 | 10.27 | 7.54 | 0.30 |
| Sr interstitial | +1 | 10.88 | 8.15 | 0.15 |
| Sr interstitial | 0 | 11.96 | 9.23 | 0.08 |
| Sr-on-Ti antisite | 0 | 2.84 | 4.64 | 0.06 |
| Sr-on-Ti antisite | −1 | 3.35 | 5.14 | 0.17 |
| Sr-on-Ti antisite | −2 | 3.99 | 5.78 | 0.31 |
| Sr-on-Ge antisite | 0 | 4.05 | 5.85 | 0.05 |
| Sr-on-Ge antisite | −1 | 4.55 | 6.35 | 0.38 |
| Sr-on-Ge antisite | −2 | 4.93 | 6.73 | 0.18 |
| Sr-on-Ru antisite | −1 | 3.86 | 5.58 | 0.34 |
| Sr-on-Ru antisite | −2 | 4.38 | 6.10 | 0.26 |
| Ti vacancy | −2 | 0.33 | 4.86 | 0.16 |
| Ti vacancy | −3 | 0.98 | 5.51 | 0.23 |
| Ti vacancy | −4 | 1.68 | 6.21 | 0.47 |
| Ti interstitial | +4 | 10.79 | 6.27 | 0.49 |
| Ti interstitial | +3 | 10.81 | 6.28 | 0.30 |
| Ti interstitial | +2 | 11.22 | 6.69 | 0.17 |
| Ti-on-Sr antisite | +2 | 4.59 | 2.79 | 0.36 |
| Ti-on-Sr antisite | +1 | 5.31 | 3.51 | 0.09 |
| Ti-on-Sr antisite | 0 | 5.80 | 4.00 | 0.14 |
| Ti-on-Ge antisite | +1 | 0.40 | 0.41 | 0.26 |
| Ti-on-Ge antisite | 0 | 0.32 | 0.32 | 0.09 |
| Ti-on-Ge antisite | −1 | 1.08 | 1.08 | 0.36 |
| Ti-on-Ru antisite | +1 | −0.90 | −0.97 | 0.34 |
| Ti-on-Ru antisite | 0 | −0.43 | −0.51 | 0.05 |
| Ti-on-Ru antisite | −1 | 0.34 | 0.26 | 0.35 |
| Ge vacancy | −2 | 1.27 | 5.80 | 0.94 |
| Ge vacancy | −3 | 1.79 | 6.32 | 1.04 |
| Ge vacancy | −4 | 2.23 | 6.77 | 0.49 |
| Ge interstitial | +4 | 10.20 | 5.66 | 0.58 |
| Ge interstitial | +3 | 10.23 | 5.69 | 0.35 |
| Ge interstitial | +2 | 10.66 | 6.12 | 0.25 |
| Ge-on-Sr antisite | +2 | 3.95 | 2.15 | 0.28 |
| Ge-on-Sr antisite | +1 | 4.20 | 2.39 | 0.10 |
| Ge-on-Sr antisite | 0 | 4.51 | 2.70 | 0.06 |
| Ge-on-Sr antisite | −1 | 5.30 | 3.50 | 0.16 |
| Ge-on-Ti antisite | +1 | −0.06 | −0.07 | 0.13 |
| Ge-on-Ti antisite | 0 | 0.33 | 0.32 | 0.07 |
| Ge-on-Ti antisite | −1 | 1.18 | 1.17 | 0.13 |
| Ge-on-Ti antisite | −2 | 2.05 | 2.05 | 0.27 |
| Ge-on-Ru antisite | +1 | −1.12 | −1.21 | 0.35 |
| Ge-on-Ru antisite | 0 | −0.67 | −0.76 | 0.06 |
| Ge-on-Ru antisite | −1 | 0.08 | −0.01 | 0.34 |
| Ge-on-Ru antisite | −2 | 1.57 | 1.48 | 0.24 |
| Ru vacancy | −3 | 1.06 | 5.51 | 1.04 |
| Ru vacancy | −4 | 1.53 | 5.98 | 0.74 |
| Ru interstitial | +4 | 8.48 | 4.03 | 1.27 |
| Ru interstitial | +3 | 8.52 | 4.07 | 0.27 |
| Ru interstitial | +2 | 8.95 | 4.50 | 0.20 |
| Ru-on-Sr antisite | +2 | 4.25 | 2.54 | 0.25 |
| Ru-on-Sr antisite | +1 | 4.50 | 2.78 | 0.10 |
| Ru-on-Sr antisite | 0 | 5.12 | 3.41 | 0.12 |
| Ru-on-Sr antisite | −1 | 5.60 | 3.88 | 0.13 |
| Ru-on-Ti antisite | +1 | 0.66 | 0.74 | 0.09 |
| Ru-on-Ti antisite | 0 | 1.00 | 1.08 | 0.11 |
| Ru-on-Ti antisite | −1 | 1.96 | 2.03 | 0.08 |
| Ru-on-Ge antisite | +1 | 0.35 | 0.43 | 0.14 |
| Ru-on-Ge antisite | 0 | 0.83 | 0.91 | 0.16 |
| Ru-on-Ge antisite | −1 | 1.61 | 1.69 | 0.30 |
| O vacancy | +2 | 2.84 | 0.42 | 0.17 |
| O vacancy | +1 | 3.39 | 0.98 | 0.15 |
| O vacancy | 0 | 4.14 | 1.73 | 0.16 |
| O vacancy | −1 | 5.80 | 3.38 | 0.19 |
| O interstitial | +1 | 1.44 | 3.85 | 0.09 |
| O interstitial | 0 | 1.87 | 4.28 | 0.02 |
| O interstitial | −1 | 2.75 | 5.16 | 0.08 |
| O interstitial | −2 | 2.97 | 5.39 | 0.24 |

These are for a Fermi level at the valence band's top, and each grows by its charge times the Fermi level.

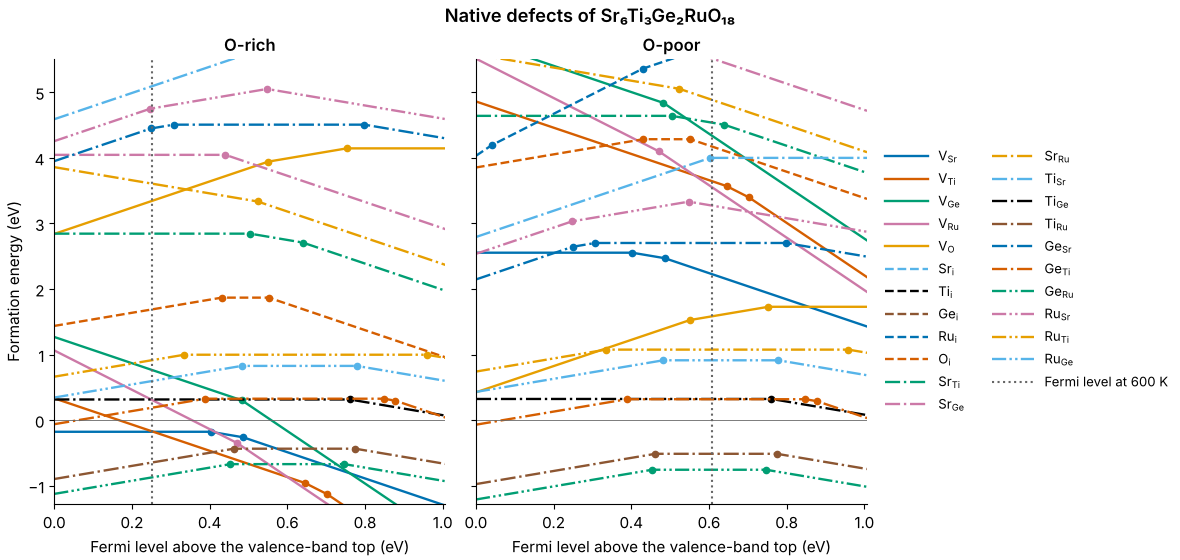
Each defect's formation energy against the Fermi level, in the lowest of the charge states that gave an energy, under O-rich and O-poor conditions. A line's slope is the charge, and a dot is a transition level. Vacancies (V) are solid, interstitials (i) dashed and antisites dash-dotted. The dotted line is the Fermi level at which the undoped crystal is neutral at 600 K. Lines above 5.5 eV or below −1.3 eV are cut off.

| Defect | Transition levels (eV above the valence band's top) |
|---|---|
| Sr vacancy | (0/−1) at 0.40 ± 0.10; (−1/−2) at 0.49 ± 0.18 (at 0 a hole is on a host Ru 3.3 Å away) (at −1 the hole is on a host Ru 3.3 Å away) |
| Sr interstitial | (+2/+1) at 0.61 ± 0.34 |
| Sr-on-Ti antisite | (0/−1) at 0.50 ± 0.17; (−1/−2) at 0.64 ± 0.35 (at 0 a hole is on a host Ru 3.9 Å away) |
| Sr-on-Ge antisite | (0/−2) at 0.44 ± 0.08 (at 0 a hole is on a host Ru 5.5 Å away) |
| Sr-on-Ru antisite | (−1/−2) at 0.52 ± 0.43 (at −1 the hole is on a host Ru 5.4 Å away) |
| Ti vacancy | (−2/−3) at 0.65 ± 0.28; (−3/−4) at 0.70 ± 0.51 (at −2 a hole is on a host Ru 3.9 Å away) (at −3 the hole is on a host Ru 3.9 Å away) |
| Ti interstitial | (+4/+3) at 0.02 ± 0.57; (+3/+2) at 0.41 ± 0.33 (at +4 a hole is on a host Ru 4.7 Å away) |
| Ti-on-Sr antisite | (+2/0) at 0.60 ± 0.18 |
| Ti-on-Ge antisite | (0/−1) at 0.76 ± 0.33 |
| Ti-on-Ru antisite | (+1/0) at 0.46 ± 0.33; (0/−1) at 0.77 ± 0.35 (at +1 the hole is on a host Ru 5.4 Å away) |
| Ge vacancy | (−2/−4) at 0.48 ± 0.53 (at −2 a hole is on a host Ru 5.4 Å away) |
| Ge interstitial | (+4/+3) at 0.03 ± 0.67; (+3/+2) at 0.43 ± 0.43 (at +4 a hole is on a host Ru 4.5 Å away) |
| Ge-on-Sr antisite | (+2/+1) at 0.25 ± 0.30; (+1/0) at 0.31 ± 0.11; (0/−1) at 0.80 ± 0.12 (at +2 a hole is on a host Ru 3.7 Å away) |
| Ge-on-Ti antisite | (+1/0) at 0.39 ± 0.10; (0/−1) at 0.85 ± 0.08; (−1/−2) at 0.88 ± 0.29 (at +1 the hole is on a host Ru 3.9 Å away) (at −1 the electron is on a host Ru 3.9 Å away) (at −2 an electron is on a host Ru 3.9 Å away) |
| Ge-on-Ru antisite | (+1/0) at 0.45 ± 0.34; (0/−1) at 0.75 ± 0.35 (at +1 the hole is on a host Ru 5.5 Å away) |
| Ru vacancy | (−3/−4) at 0.47 ± 1.27 (at −3 the hole is on a host Ru 5.5 Å away) |
| Ru interstitial | (+4/+3) at 0.04 ± 1.30; (+3/+2) at 0.43 ± 0.34 (at +3 a hole is on a host Ru 2.5 Å away) (at +2 a hole is on a host Ru 4.7 Å away) |
| Ru-on-Sr antisite | (+2/+1) at 0.25 ± 0.26; (+1/−1) at 0.55 ± 0.08 (at +2 a hole is on a host Ru 3.6 Å away) |
| Ru-on-Ti antisite | (+1/0) at 0.33 ± 0.08; (0/−1) at 0.96 ± 0.16 |
| Ru-on-Ge antisite | (+1/0) at 0.48 ± 0.11; (0/−1) at 0.78 ± 0.15 |
| O vacancy | (+2/+1) at 0.55 ± 0.18; (+1/0) at 0.75 ± 0.11 |
| O interstitial | (+1/0) at 0.43 ± 0.09; (0/−2) at 0.55 ± 0.12 |

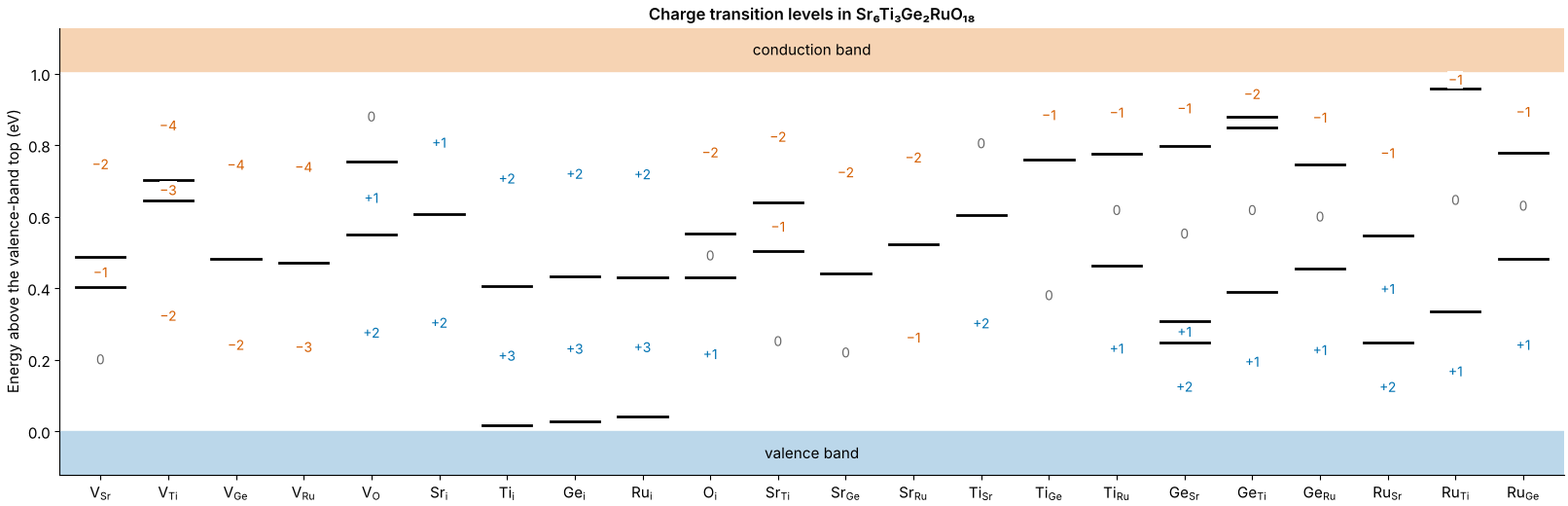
Each defect's transition levels in the gap, as black bars, with the charge that it takes for a Fermi level between them. Only some charges were tried, so a level can be missing, most of all for a dear defect. A defect without a bar keeps one of those charges across the gap, and a range too narrow for a label has none. No error bars are drawn, though for 2 of these levels they exceed 1 eV.

### Disorder that keeps the composition

A set of defects that changes neither the composition nor the charge has an energy that depends on no chemical potential or band edge. Its members are far apart, and take the cheapest of their calculated charges that cancel, one for each kind. Where a charge gave no energy, that can force unlikely ones, and the sum is only an upper bound. In its error bar their changes with k add with their signs.

| Set | Defects | Their E_f against the pure elements (eV) | Sum (eV) | For each defect (eV) |
|---|---|---|---|---|
| Ge–Ru exchange | Ge-on-Ru antisite at 0, Ru-on-Ge antisite at 0 | (−1.98) + (2.14) | 0.16 ± 0.10 | 0.08 |
| Ti–Ru exchange | Ti-on-Ru antisite at 0, Ru-on-Ti antisite at 0 | (−6.63) + (7.19) | 0.56 ± 0.07 | 0.28 |
| Ti–Ge exchange | Ti-on-Ge antisite at 0, Ge-on-Ti antisite at 0 | (−4.56) + (5.21) | 0.64 ± 0.03 | 0.32 |
| Schottky set | 2 × Ge vacancy at −4, 18 × O vacancy at +2, Ru vacancy at −4, 6 × Sr vacancy at −2, 3 × Ti vacancy at −4 | 2 × (7.99) + 18 × (2.84) + (5.98) + 6 × (7.88) + 3 × (12.32), with 30 atoms returned to the crystal at −3.030 each | 66.45 ± 3.88 | 2.21 |
| O Frenkel pair | O vacancy at +2, O interstitial at −2 | (2.84) + (2.97) | 5.81 ± 0.31 | 2.91 |
| Sr–Ru exchange | Sr-on-Ru antisite at −1, Ru-on-Sr antisite at +1 | (1.14) + (7.22) | 8.36 ± 0.36 | 4.18 |
| Sr–Ge exchange | Sr-on-Ge antisite at 0, Ge-on-Sr antisite at 0 | (2.64) + (5.91) | 8.55 ± 0.11 | 4.28 |
| Sr–Ti exchange | Sr-on-Ti antisite at −2, Ti-on-Sr antisite at +2 | (7.46) + (1.12) | 8.58 ± 0.48 | 4.29 |
| Ru Frenkel pair | Ru vacancy at −3, Ru interstitial at +3 | (5.51) + (4.07) | 9.58 ± 1.08 | 4.79 |
| Sr Frenkel pair | Sr vacancy at −2, Sr interstitial at +2 | (7.88) + (3.10) | 10.98 ± 0.34 | 5.49 |
| Ti Frenkel pair | Ti vacancy at −2, Ti interstitial at +2 | (10.97) + (0.58) | 11.55 ± 0.24 | 5.77 |
| Ge Frenkel pair | Ge vacancy at −2, Ge interstitial at +2 | (7.03) + (4.90) | 11.93 ± 0.97 | 5.96 |

### A larger supercell

The error bars leave out the supercell's size, so the leading defects were relaxed again in 180 atoms, a cell with edges of 12.22, 12.22 and 15.49 Å. Only the directions in which it grew are tested. Each started from the smaller cell's displacements, with the k-point (0.230, 0.270, −0.208).

The perfect supercell's runs took 21 min of wall time on 60 CPU cores. VASP's last iterations for it, and its energy in eV, were these.

```
       N       E                     dE             d eps       ncg     rms          rms(c)
...
DAV:   5    -0.222685660108E+04   -0.21818E-02   -0.41472E-02  2850   0.337E-01    0.398E-01
DAV:   6    -0.222685435457E+04    0.22465E-02   -0.14994E-02  2850   0.200E-01    0.200E-01
DAV:   7    -0.222685466889E+04   -0.31432E-03   -0.59550E-03  3225   0.131E-01    0.162E-01
DAV:   8    -0.222685423700E+04    0.43189E-03   -0.13180E-03  1815   0.901E-02    0.119E-01
DAV:   9    -0.222685480070E+04   -0.56370E-03   -0.83394E-03  2520   0.150E-01    0.178E-01
DAV:  10    -0.222685449603E+04    0.30467E-03   -0.10634E-03  1785   0.626E-02
   1 F= -.22268545E+04 E0= -.22268545E+04  d E =-.130758E-18  mag=    12.0000

  free  energy   TOTEN  =     -2226.85449603 eV
  energy  without entropy=    -2226.85449603  energy(sigma->0) =    -2226.85449603
```

It printed this electrostatic potential at each atom, as an electron's energy in eV. Its atoms are O 1 to 108, Ti 109 to 126, Ge 127 to 138, Sr 139 to 174 and Ru 175 to 180.

```
       1 -73.5280       2 -73.5221       3 -73.9777       4 -73.8201       5 -73.8243
       6 -73.9837       7 -73.5252       8 -73.4725       9 -73.9359      10 -73.5286
      11 -73.4614      12 -73.5412      13 -73.9845      14 -73.5239      15 -73.5420
      16 -73.4743      17 -73.4640      18 -73.6573      19 -73.5262      20 -73.7672
      21 -73.4817      22 -73.5308      23 -73.4678      24 -73.5147      25 -73.9530
      26 -73.4652      27 -73.5145      28 -73.9696      29 -73.8220      30 -73.8289
      31 -73.4811      32 -73.7709      33 -73.5327      34 -73.6555      35 -73.4671
      36 -73.4715      37 -73.5405      38 -73.5259      39 -73.9837      40 -73.8269
      41 -73.8234      42 -73.9722      43 -73.5217      44 -73.4632      45 -73.9528
      46 -73.5153      47 -73.4720      48 -73.5338      49 -73.9845      50 -73.5226
      51 -73.5274      52 -73.4713      53 -73.4702      54 -73.6626      55 -73.5370
      56 -73.7715      57 -73.4817      58 -73.5353      59 -73.4737      60 -73.5153
      61 -73.9335      62 -73.4758      63 -73.5250      64 -73.9842      65 -73.8203
      66 -73.8180      67 -73.4821      68 -73.7684      69 -73.5266      70 -73.6616
      71 -73.4684      72 -73.4789      73 -73.5262      74 -73.5246      75 -73.9883
      76 -73.8182      77 -73.8267      78 -73.9859      79 -73.5147      80 -73.4647
      81 -73.9562      82 -73.5183      83 -73.4747      84 -73.5349      85 -73.9765
      86 -73.5234      87 -73.5313      88 -73.4658      89 -73.4649      90 -73.6531
      91 -73.5302      92 -73.7743      93 -73.4796      94 -73.5399      95 -73.4592
      96 -73.5283      97 -73.9530      98 -73.4675      99 -73.5219     100 -73.9798
     101 -73.8209     102 -73.8208     103 -73.4825     104 -73.7738     105 -73.5367
     106 -73.6651     107 -73.4722     108 -73.4772     109 -57.8869     110 -57.8784
     111 -57.8869     112 -57.8101     113 -57.8793     114 -57.8118     115 -57.8867
     116 -57.8762     117 -57.8862     118 -57.8139     119 -57.8801     120 -57.8082
     121 -57.8863     122 -57.8764     123 -57.8862     124 -57.8117     125 -57.8801
     126 -57.8145     127 -35.8098     128 -35.8238     129 -35.8134     130 -35.8226
     131 -35.8130     132 -35.8198     133 -35.8128     134 -35.8245     135 -35.8133
     136 -35.8214     137 -35.8096     138 -35.8198     139 -39.2483     140 -39.2403
     141 -39.1606     142 -39.1686     143 -39.2524     144 -39.1602     145 -39.1517
     146 -39.1670     147 -39.1558     148 -39.2297     149 -39.1504     150 -39.1544
     151 -39.2540     152 -39.2372     153 -39.1661     154 -39.1653     155 -39.2515
     156 -39.1521     157 -39.1481     158 -39.1703     159 -39.1622     160 -39.2365
     161 -39.1509     162 -39.1584     163 -39.2536     164 -39.2319     165 -39.1531
     166 -39.1660     167 -39.2447     168 -39.1566     169 -39.1490     170 -39.1661
     171 -39.1679     172 -39.2353     173 -39.1484     174 -39.1611     175 -68.9414
     176 -68.9438     177 -68.9398     178 -68.9452     179 -68.9414     180 -68.9442
```

#### The Ti-on-Ru antisite at 0

VASP's energies, step by step, were these.

```
   1 F= -.22227026E+04 E0= -.22227026E+04  d E =-.431557E-40  mag=    10.0000
   1 F= -.22226768E+04 E0= -.22226768E+04  d E =-.222268E+04  mag=    10.0000
   2 F= -.22227316E+04 E0= -.22227316E+04  d E =-.222273E+04  mag=    10.0000
   3 F= -.22227293E+04 E0= -.22227293E+04  d E =-.222273E+04  mag=    10.0000
   4 F= -.22227330E+04 E0= -.22227330E+04  d E =-.222273E+04  mag=    10.0000
   5 F= -.22227324E+04 E0= -.22227324E+04  d E =-.222273E+04  mag=    10.0000
   6 F= -.22227329E+04 E0= -.22227329E+04  d E =-.222273E+04  mag=    10.0000
   7 F= -.22227319E+04 E0= -.22227319E+04  d E =-.222273E+04  mag=    10.0000
   8 F= -.22227333E+04 E0= -.22227333E+04  d E =-.222273E+04  mag=    10.0000
   1 F= -.22227320E+04 E0= -.22227320E+04  d E =-.490086E-44  mag=    10.0000

  free  energy   TOTEN  =     -2222.73195286 eV
  energy  without entropy=    -2222.73195286  energy(sigma->0) =    -2222.73195286
```

The difference from the perfect cell is −2222.7319 − (−2226.8545) = 4.123 eV. So the formation energy changes by (4.123) − (4.089) = +0.03 eV. The relaxation took 55 min of wall time on 60 CPU cores.

#### The Ti-on-Ru antisite at +1

VASP's energies, step by step, were these.

```
   1 F= -.22274023E+04 E0= -.22274023E+04  d E =-.314201E-30  mag=    11.0004
   1 F= -.22272991E+04 E0= -.22272991E+04  d E =-.222730E+04  mag=    11.0004
   2 F= -.22275739E+04 E0= -.22275739E+04  d E =-.222757E+04  mag=    11.0019
   3 F= -.22276011E+04 E0= -.22276011E+04  d E =-.222760E+04  mag=    11.0013
   4 F= -.22276272E+04 E0= -.22276272E+04  d E =-.222763E+04  mag=    11.0004
   5 F= -.22276345E+04 E0= -.22276345E+04  d E =-.222763E+04  mag=    10.9994
   6 F= -.22276374E+04 E0= -.22276374E+04  d E =-.222764E+04  mag=    11.0008
   7 F= -.22276380E+04 E0= -.22276380E+04  d E =-.222764E+04  mag=    11.0008
   8 F= -.22276390E+04 E0= -.22276390E+04  d E =-.222764E+04  mag=    11.0003
   9 F= -.22276385E+04 E0= -.22276385E+04  d E =-.222764E+04  mag=    11.0001
  10 F= -.22276392E+04 E0= -.22276392E+04  d E =-.222764E+04  mag=    10.9998
   1 F= -.22276389E+04 E0= -.22276389E+04  d E =-.772925E-49  mag=    11.0000

  free  energy   TOTEN  =     -2227.63892601 eV
  energy  without entropy=    -2227.63892601  energy(sigma->0) =    -2227.63892601
```

Its potentials at the atoms were these. Its atoms are O 1 to 108, Ti 109 to 127, Ge 128 to 139, Sr 140 to 175 and Ru 176 to 180.

```
       1 -73.5622       2 -73.5661       3 -74.0127       4 -73.9206       5 -73.8769
       6 -74.0135       7 -73.5494       8 -73.5025       9 -74.0828      10 -73.5653
      11 -73.7019      12 -73.5852      13 -74.0726      14 -73.5488      15 -73.5586
      16 -73.5768      17 -73.4827      18 -73.6902      19 -73.5812      20 -74.0594
      21 -73.5659      22 -73.5665      23 -73.5809      24 -73.5539      25 -73.9831
      26 -73.5019      27 -73.5750      28 -74.0341      29 -74.0186      30 -74.0613
      31 -73.5037      32 -73.8005      33 -73.5547      34 -73.6668      35 -73.4973
      36 -73.5899      37 -73.5853      38 -73.7402      39 -74.0205      40 -73.8572
      41 -73.8641      42 -74.0158      43 -73.5604      44 -73.4995      45 -73.9781
      46 -73.5531      47 -73.4964      48 -73.5721      49 -74.0310      50 -73.5985
      51 -73.5699      52 -73.5112      53 -73.5141      54 -73.6811      55 -73.5519
      56 -73.7976      57 -73.5091      58 -73.5654      59 -73.4924      60 -73.5537
      61 -73.9786      62 -73.5570      63 -73.5664      64 -74.0131      65 -73.8605
      66 -73.8552      67 -73.5031      68 -73.8066      69 -73.5545      70 -73.7477
      71 -73.5018      72 -73.4999      73 -73.5812      74 -73.5517      75 -73.6372
      76 -73.6241      77 -73.5963      78 -73.6963      79 -73.5643      80 -73.5503
      81 -73.9702      82 -73.5514      83 -73.5457      84 -73.5551      85 -74.0223
      86 -73.5529      87 -73.5939      88 -73.5042      89 -73.5461      90 -73.6402
      91 -73.6170      92 -73.8484      93 -73.5213      94 -73.5740      95 -73.4901
      96 -73.5620      97 -73.6787      98 -73.4907      99 -73.5382     100 -74.0396
     101 -73.8768     102 -73.8646     103 -73.5963     104 -73.5845     105 -73.7701
     106 -73.7045     107 -73.5455     108 -73.5250     109 -57.9266     110 -57.9283
     111 -57.9271     112 -57.9480     113 -57.9431     114 -57.8550     115 -57.9444
     116 -57.9260     117 -57.9988     118 -57.8461     119 -57.9642     120 -57.8442
     121 -57.9830     122 -57.9579     123 -57.9227     124 -57.9047     125 -57.9200
     126 -58.0021     127 -57.7698     128 -35.8981     129 -35.8739     130 -35.8665
     131 -35.8972     132 -35.8402     133 -35.8423     134 -35.8403     135 -35.8655
     136 -35.8643     137 -35.8562     138 -35.8402     139 -35.8495     140 -39.2412
     141 -39.2404     142 -39.1966     143 -39.1877     144 -39.2084     145 -39.1615
     146 -39.1581     147 -39.2040     148 -39.1863     149 -39.2635     150 -39.1781
     151 -39.1467     152 -39.2665     153 -39.2416     154 -39.1841     155 -39.2009
     156 -39.2513     157 -39.1795     158 -39.1609     159 -39.1487     160 -39.1468
     161 -39.2579     162 -39.1543     163 -39.1793     164 -39.2424     165 -39.2254
     166 -39.1385     167 -39.1456     168 -39.2773     169 -39.1599     170 -39.1794
     171 -39.1668     172 -39.1765     173 -39.1915     174 -39.1510     175 -39.1886
     176 -69.0243     177 -70.1987     178 -68.9777     179 -68.9824     180 -69.0375
```

The difference from the perfect cell is −2227.6389 − (−2226.8545) = −0.784 eV, and E_corr = 0.047 − (+1)(0.057) = −0.009 eV. So the formation energy changes by (−0.794) − (−0.905) = +0.11 eV. The relaxation took 50 min of wall time on 60 CPU cores.

#### The Ge-on-Ru antisite at +1

VASP's energies, step by step, were these.

```
   1 F= -.22238325E+04 E0= -.22238325E+04  d E =-.433972E-26  mag=    11.0003
   1 F= -.22237325E+04 E0= -.22237325E+04  d E =-.222373E+04  mag=    11.0015
   2 F= -.22240120E+04 E0= -.22240120E+04  d E =-.222401E+04  mag=    11.0003
   3 F= -.22240421E+04 E0= -.22240421E+04  d E =-.222404E+04  mag=    11.0000
   4 F= -.22240651E+04 E0= -.22240651E+04  d E =-.222407E+04  mag=    10.9999
   5 F= -.22240721E+04 E0= -.22240721E+04  d E =-.222407E+04  mag=    10.9997
   6 F= -.22240750E+04 E0= -.22240750E+04  d E =-.222407E+04  mag=    11.0000
   7 F= -.22240757E+04 E0= -.22240757E+04  d E =-.222408E+04  mag=    11.0002
   8 F= -.22240765E+04 E0= -.22240765E+04  d E =-.222408E+04  mag=    10.9999
   9 F= -.22240764E+04 E0= -.22240764E+04  d E =-.222408E+04  mag=    10.9999
  10 F= -.22240767E+04 E0= -.22240767E+04  d E =-.222408E+04  mag=    11.0002
   1 F= -.22240772E+04 E0= -.22240772E+04  d E =-.218356E-12  mag=    11.0000

  free  energy   TOTEN  =     -2224.07719386 eV
  energy  without entropy=    -2224.07719386  energy(sigma->0) =    -2224.07719386
```

Its potentials at the atoms were these. Its atoms are O 1 to 108, Ti 109 to 126, Ge 127 to 139, Sr 140 to 175 and Ru 176 to 180.

```
       1 -73.5604       2 -73.5774       3 -74.0123       4 -73.9283       5 -73.8692
       6 -74.0201       7 -73.5692       8 -73.5079       9 -74.0594      10 -73.5735
      11 -73.7232      12 -73.6005      13 -74.0694      14 -73.5428      15 -73.5538
      16 -73.5745      17 -73.4813      18 -73.6841      19 -73.5960      20 -74.0648
      21 -73.5911      22 -73.5906      23 -73.5670      24 -73.5430      25 -73.9767
      26 -73.5197      27 -73.6017      28 -74.0326      29 -74.0218      30 -74.0578
      31 -73.5282      32 -73.8102      33 -73.5800      34 -73.6717      35 -73.5193
      36 -73.5986      37 -73.6047      38 -73.7502      39 -74.0328      40 -73.8741
      41 -73.8740      42 -74.0277      43 -73.5576      44 -73.5054      45 -73.9858
      46 -73.5758      47 -73.4937      48 -73.5645      49 -74.0350      50 -73.5861
      51 -73.5760      52 -73.5192      53 -73.5381      54 -73.6995      55 -73.5623
      56 -73.8166      57 -73.5167      58 -73.5674      59 -73.5084      60 -73.5785
      61 -74.0024      62 -73.5855      63 -73.5715      64 -74.0323      65 -73.8686
      66 -73.8722      67 -73.4960      68 -73.8166      69 -73.5428      70 -73.7704
      71 -73.5044      72 -73.5148      73 -73.5862      74 -73.5422      75 -73.5844
      76 -73.5734      77 -73.5886      78 -73.7599      79 -73.5709      80 -73.5562
      81 -73.9829      82 -73.5531      83 -73.5339      84 -73.5564      85 -74.0291
      86 -73.5444      87 -73.5994      88 -73.5067      89 -73.5520      90 -73.6054
      91 -73.5490      92 -73.8519      93 -73.5026      94 -73.5679      95 -73.4729
      96 -73.5821      97 -73.7471      98 -73.4841      99 -73.5378     100 -74.0337
     101 -73.8975     102 -73.8676     103 -73.5982     104 -73.5865     105 -73.7779
     106 -73.6889     107 -73.5544     108 -73.5181     109 -57.9328     110 -57.9470
     111 -57.9380     112 -57.9692     113 -57.9669     114 -57.8725     115 -57.9662
     116 -57.9359     117 -58.0767     118 -57.8591     119 -58.0515     120 -57.8453
     121 -58.0426     122 -58.0432     123 -57.9232     124 -57.9540     125 -57.9228
     126 -58.0750     127 -35.9215     128 -35.8781     129 -35.9071     130 -35.9087
     131 -35.8368     132 -35.8559     133 -35.8482     134 -35.8918     135 -35.8713
     136 -35.8731     137 -35.8319     138 -35.8440     139 -35.9403     140 -39.2364
     141 -39.2448     142 -39.2048     143 -39.1803     144 -39.1638     145 -39.1820
     146 -39.1676     147 -39.2178     148 -39.2098     149 -39.2860     150 -39.2003
     151 -39.1485     152 -39.2886     153 -39.2624     154 -39.2000     155 -39.2201
     156 -39.2604     157 -39.1856     158 -39.1781     159 -39.1221     160 -39.1101
     161 -39.2628     162 -39.1551     163 -39.2001     164 -39.1966     165 -39.1728
     166 -39.1248     167 -39.1384     168 -39.2891     169 -39.1106     170 -39.1606
     171 -39.1553     172 -39.1660     173 -39.1413     174 -39.1018     175 -39.1787
     176 -69.0284     177 -70.2027     178 -68.9897     179 -68.9946     180 -69.0508
```

The difference from the perfect cell is −2224.0772 − (−2226.8545) = 2.777 eV, and E_corr = 0.047 − (+1)(0.066) = −0.019 eV. So the formation energy changes by (2.759) − (2.658) = +0.10 eV. The relaxation took 26 min of wall time on 60 CPU cores.

The tables and diagrams keep the smaller cell's energies, so that all the defects are treated alike.

### Equilibrium

A charge state's concentration is its sites per cm³ times exp(−E_f/kT), held below the number of sites, which a defect's charges share, and the Fermi level is where all charges cancel. Different defects don't compete for a site. Only the chosen site and its equivalents are counted. The entropy of vibrations and of spins is left out, as are clusters of defects. Free carriers follow Boltzmann's statistics in one parabolic valley, whose mass comes from the curvatures along x, y and z at the band's very edge. Those are taken from the calculation that relaxed the crystal with no Hubbard term. In a band this undercounts the states, and so the carriers, if there are several valleys, other bands near the edge, or a heavy direction between the axes. For holes the inverse masses along x, y and z are 0.042, 0.210 and −0.567, so the mass is (1² × 23.81 × 4.76 × 1.76)^(1/3) = 5.85, where the first factor is the edge's degeneracy. For electrons the inverse masses along x, y and z are 0.504, 0.808 and 0.819, so the mass is (1² × 1.98 × 1.24 × 1.22)^(1/3) = 1.44, where the first factor is the edge's degeneracy. With a net moment each edge is taken to have one spin, so a band offers (2πmkT/h²)^(3/2) states, which at 600 K is 5.0×10²⁰ cm⁻³ for holes and 6.1×10¹⁹ cm⁻³ for electrons. The temperatures are chosen to show the trend, and aren't a recipe for growth. The crystal may not survive the higher ones.

#### O-rich

|  | 450 K | 600 K | 750 K | 900 K | E_f at 600 K (eV) |
|---|---|---|---|---|---|
| Fermi level (eV) | 0.25 | 0.25 | 0.25 | 0.25 |  |
| Ti-on-Ru antisite at +1 (cm⁻³) | 2.9×10²¹ | 2.8×10²¹ | 2.8×10²¹ | 2.7×10²¹ | −0.64 |
| Ge-on-Ru antisite at +1 (cm⁻³) | 2.9×10²¹ | 2.8×10²¹ | 2.8×10²¹ | 2.7×10²¹ | −0.87 |
| Ti vacancy at −2 (cm⁻³) | 2.8×10²¹ | 2.8×10²¹ | 2.7×10²¹ | 2.6×10²¹ | −0.17 |
| Sr vacancy at 0 (cm⁻³) | 2.8×10²¹ | 2.6×10²¹ | 2.5×10²¹ | 2.3×10²¹ | −0.18 |
| Sr vacancy at −1 (cm⁻³) | 5.8×10¹⁹ | 1.5×10²⁰ | 2.4×10²⁰ | 3.2×10²⁰ | −0.03 |
| Ge-on-Ti antisite at +1 (cm⁻³) | 2.1×10¹⁹ | 7.0×10¹⁹ | 1.4×10²⁰ | 2.3×10²⁰ | 0.19 |
| Ge-on-Ru antisite at 0 (cm⁻³) | 1.6×10¹⁹ | 5.7×10¹⁹ | 1.2×10²⁰ | 1.9×10²⁰ | −0.67 |
| Ti-on-Ru antisite at 0 (cm⁻³) | 1.3×10¹⁹ | 4.9×10¹⁹ | 1.1×10²⁰ | 1.7×10²⁰ | −0.43 |
| Ru vacancy at −3 (cm⁻³) | 1.0×10¹⁸ | 7.5×10¹⁸ | 2.3×10¹⁹ | 4.8×10¹⁹ | 0.31 |
| Ti-on-Ge antisite at 0 (cm⁻³) | 8.3×10¹⁷ | 6.4×10¹⁸ | 2.2×10¹⁹ | 4.8×10¹⁹ | 0.32 |
| Ge-on-Ti antisite at 0 (cm⁻³) | 6.1×10¹⁷ | 5.0×10¹⁸ | 1.7×10¹⁹ | 3.8×10¹⁹ | 0.33 |
| Sr vacancy at −2 (cm⁻³) | 1.4×10¹⁷ | 1.6×10¹⁸ | 6.2×10¹⁸ | 1.5×10¹⁹ | 0.21 |
| Ti vacancy at −3 (cm⁻³) | 1.1×10¹⁷ | 1.4×10¹⁸ | 6.0×10¹⁸ | 1.5×10¹⁹ | 0.22 |
| Ru vacancy at −4 (cm⁻³) | 3.7×10¹⁵ | 1.1×10¹⁷ | 7.7×10¹⁷ | 2.7×10¹⁸ | 0.53 |
| Free holes (cm⁻³) | 4.9×10¹⁷ | 3.8×10¹⁸ | 1.4×10¹⁹ | 3.7×10¹⁹ |  |
| Free electrons (cm⁻³) | 1.4×10¹¹ | 2.8×10¹³ | 7.1×10¹⁴ | 6.4×10¹⁵ |  |
| Fermi level after cooling to 300 K (eV) | 0.31 | 0.34 | 0.35 | 0.36 |  |
| Free holes after cooling (cm⁻³) | 1.2×10¹⁵ | 4.1×10¹⁴ | 2.1×10¹⁴ | 1.3×10¹⁴ |  |
| Free electrons after cooling (cm⁻³) | 3.8×10⁷ | 1.1×10⁸ | 2.2×10⁸ | 3.5×10⁸ |  |

The neutrality was solved again 300 times, with each formation energy drawn independently from its error bar. The middle 68% of those put the Fermi level at 600 K at 0.01 to 0.22 eV and the Ti-on-Ru antisite at +1 at 1.9×10²¹ to 2.9×10²¹ cm⁻³, and after cooling gave 6.6×10¹⁵ to 3.6×10²⁰ free holes and 1.3×10² to 7.1×10⁶ free electrons per cm³.

When O-rich, the Ti-on-Ru antisite at +1 fills 98% of the sites equivalent to its own at 600 K, which is beyond the dilute limit, so the figures only show that such disorder is easy.

#### O-poor

|  | 450 K | 600 K | 750 K | 900 K | E_f at 600 K (eV) |
|---|---|---|---|---|---|
| Fermi level (eV) | 0.61 | 0.61 | 0.61 | 0.61 |  |
| Ti-on-Ru antisite at 0 (cm⁻³) | 2.8×10²¹ | 2.6×10²¹ | 2.4×10²¹ | 2.3×10²¹ | −0.51 |
| Ge-on-Ru antisite at 0 (cm⁻³) | 2.8×10²¹ | 2.6×10²¹ | 2.4×10²¹ | 2.2×10²¹ | −0.76 |
| Ge-on-Ru antisite at −1 (cm⁻³) | 7.8×10¹⁹ | 1.8×10²⁰ | 2.8×10²⁰ | 3.7×10²⁰ | −0.62 |
| Ti-on-Ru antisite at +1 (cm⁻³) | 6.4×10¹⁹ | 1.5×10²⁰ | 2.5×10²⁰ | 3.4×10²⁰ | −0.37 |
| Ge-on-Ru antisite at +1 (cm⁻³) | 5.1×10¹⁹ | 1.3×10²⁰ | 2.2×10²⁰ | 3.0×10²⁰ | −0.60 |
| Ti-on-Ru antisite at −1 (cm⁻³) | 3.8×10¹⁹ | 1.1×10²⁰ | 1.9×10²⁰ | 2.7×10²⁰ | −0.35 |
| Ge-on-Ti antisite at 0 (cm⁻³) | 7.5×10¹⁷ | 5.9×10¹⁸ | 2.0×10¹⁹ | 4.6×10¹⁹ | 0.32 |
| Ti-on-Ge antisite at 0 (cm⁻³) | 6.8×10¹⁷ | 5.5×10¹⁸ | 1.9×10¹⁹ | 4.4×10¹⁹ | 0.32 |
| Ti-on-Ge antisite at −1 (cm⁻³) | 1.3×10¹⁶ | 2.9×10¹⁷ | 1.8×10¹⁸ | 6.1×10¹⁸ | 0.48 |
| Ge-on-Ti antisite at +1 (cm⁻³) | 2.6×10¹⁵ | 8.4×10¹⁶ | 6.7×10¹⁷ | 2.7×10¹⁸ | 0.54 |
| Ge-on-Ti antisite at −1 (cm⁻³) | 1.6×10¹⁵ | 5.7×10¹⁶ | 5.0×10¹⁷ | 2.1×10¹⁸ | 0.56 |
| Ge-on-Ti antisite at −2 (cm⁻³) | 1.5×10¹² | 3.1×10¹⁴ | 7.7×10¹⁵ | 6.4×10¹⁶ | 0.83 |
| Ru-on-Ge antisite at 0 (cm⁻³) | 1.7×10¹¹ | 6.1×10¹³ | 2.1×10¹⁵ | 2.2×10¹⁶ | 0.91 |
| Ti-on-Ge antisite at +1 (cm⁻³) | 1.2×10¹⁰ | 8.1×10¹² | 4.1×10¹⁴ | 5.7×10¹⁵ | 1.02 |
| Free holes (cm⁻³) | 5.0×10¹³ | 3.9×10¹⁵ | 5.7×10¹⁶ | 3.6×10¹⁷ |  |
| Free electrons (cm⁻³) | 1.4×10¹⁵ | 2.8×10¹⁶ | 1.8×10¹⁷ | 6.6×10¹⁷ |  |
| Fermi level after cooling to 300 K (eV) | 0.61 | 0.61 | 0.61 | 0.61 |  |
| Free holes after cooling (cm⁻³) | 1.1×10¹⁰ | 1.1×10¹⁰ | 1.1×10¹⁰ | 1.1×10¹⁰ |  |
| Free electrons after cooling (cm⁻³) | 4.3×10¹² | 4.3×10¹² | 4.3×10¹² | 4.3×10¹² |  |

The neutrality was solved again 300 times, with each formation energy drawn independently from its error bar. The middle 68% of those put the Fermi level at 600 K at 0.45 to 0.77 eV and the Ti-on-Ru antisite at 0 at 2.2×10¹⁹ to 2.8×10²¹ cm⁻³, and after cooling gave 1.9×10⁷ to 4.7×10¹² free holes and 1.0×10¹⁰ to 2.4×10¹⁵ free electrons per cm³.

When O-poor, the Ti-on-Ru antisite at 0 fills 91% of the sites equivalent to its own at 600 K, which is beyond the dilute limit, so the figures only show that such disorder is easy.

In cooling, each kind of defect keeps the number that it had when hot, and only its charge changes.

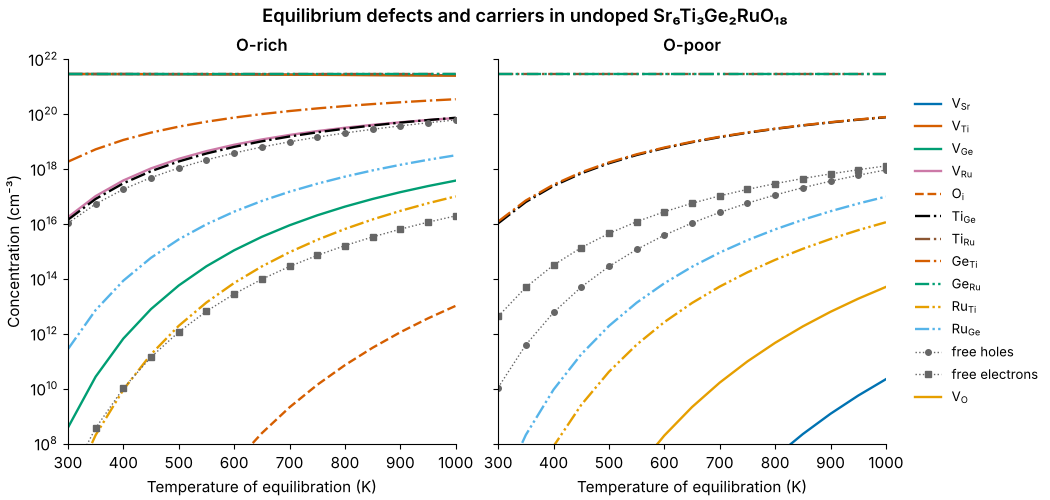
The concentrations of defects, summed over their charge states, and of carriers, if the crystal reaches equilibrium at each temperature. The formation energies and chemical potentials are those at 0 K. Two defects that compensate each other have nearly the same curve, so one can hide the other. What stays below the axis is left out.

#### With the masses of the whole bands

The calculation of the carriers' transport fitted the whole of its own r²SCAN+U bands, and gave density-of-states masses at 300 K of 11.66 for holes and 1.70 for electrons. Such masses change with the temperature, but held at those values they make 2(2πmkT/h²)^(3/2) at 600 K 2.8×10²¹ and 1.6×10²⁰ cm⁻³. Solving the neutrality again with them shows how much the masses matter.

| Condition | Fermi level at 600 K (eV) | Free holes (cm⁻³) | Free electrons (cm⁻³) | Holes after cooling (cm⁻³) | Electrons after cooling (cm⁻³) |
|---|---|---|---|---|---|
| O-rich | 0.25 | 2.1×10¹⁹ | 7.4×10¹³ | 2.4×10¹⁵ | 2.8×10⁸ |
| O-poor | 0.61 | 2.2×10¹⁶ | 7.1×10¹⁶ | 6.2×10¹⁰ | 1.1×10¹³ |

Everything else here keeps the masses at the edges.

#### Every corner

The two conditions needn't be the extremes for the carriers, so here is the equilibrium at 600 K at each corner of the chemical potentials, in the order of their table.

| Δμ (eV) | Fermi level (eV) | Commonest defect (cm⁻³) | Holes after cooling (cm⁻³) | Electrons after cooling (cm⁻³) |
|---|---|---|---|---|
| −7.30 −10.49 −5.67 −4.25 0.00 | 0.30 | Ti-on-Ru antisite at +1, 2.8×10²¹ | 1.6×10¹⁴ | 2.9×10⁸ |
| −6.85 −10.95 −6.07 −4.82 0.00 | 0.17 | Ti vacancy at −2, 2.9×10²¹ | 3.4×10¹⁵ | 1.4×10⁷ |
| −4.44 −6.11 −1.23 0.00 −2.42 | 0.61 | Ti-on-Ru antisite at 0, 2.6×10²¹ | 1.1×10¹⁰ | 4.3×10¹² |
| −4.31 −6.62 −1.99 0.00 −2.29 | 0.61 | Ti-on-Ru antisite at 0, 1.4×10²¹ | 1.1×10¹⁰ | 4.2×10¹² |
| −5.02 −6.11 −1.23 0.00 −2.22 | 0.61 | Ti-on-Ru antisite at 0, 2.6×10²¹ | 1.1×10¹⁰ | 4.3×10¹² |
| −7.28 −10.56 −5.63 −4.28 0.00 | 0.28 | Ti-on-Ru antisite at +1, 2.8×10²¹ | 2.3×10¹⁴ | 2.0×10⁸ |
| −7.24 −10.56 −5.67 −4.44 0.00 | 0.27 | Ti-on-Ru antisite at +1, 2.8×10²¹ | 2.6×10¹⁴ | 1.8×10⁸ |
| −7.08 −9.76 −5.03 −3.33 −0.32 | 0.45 | Ti-on-Ru antisite at +1, 1.6×10²¹ | 4.2×10¹² | 1.1×10¹⁰ |
| −5.27 −8.55 −3.92 −1.93 −1.33 | 0.61 | Ti-on-Ru antisite at 0, 1.4×10²¹ | 1.1×10¹⁰ | 4.2×10¹² |
| −5.65 −8.74 −3.65 −1.80 −1.20 | 0.60 | Ge-on-Ru antisite at 0, 2.4×10²¹ | 1.5×10¹⁰ | 3.2×10¹² |
| −5.37 −6.58 −1.58 0.00 −1.99 | 0.61 | Ge-on-Ru antisite at 0, 2.6×10²¹ | 1.2×10¹⁰ | 4.0×10¹² |
| −5.10 −6.94 −1.85 0.00 −1.99 | 0.60 | Ge-on-Ru antisite at 0, 2.4×10²¹ | 1.5×10¹⁰ | 3.2×10¹² |
| −6.00 −8.65 −3.79 −1.80 −1.09 | 0.60 | Ge-on-Ru antisite at 0, 1.3×10²¹ | 1.3×10¹⁰ | 3.7×10¹² |
| −4.53 −6.84 −1.99 0.00 −2.18 | 0.60 | Ge-on-Ru antisite at 0, 1.3×10²¹ | 1.3×10¹⁰ | 3.7×10¹² |
| −5.41 −6.43 −1.70 0.00 −1.99 | 0.61 | Ti-on-Ru antisite at 0, 2.6×10²¹ | 1.1×10¹⁰ | 4.2×10¹² |
| −5.10 −6.84 −1.99 0.00 −1.99 | 0.60 | Ge-on-Ru antisite at 0, 1.3×10²¹ | 1.3×10¹⁰ | 3.7×10¹² |
| −5.38 −8.55 −3.69 −1.70 −1.33 | 0.60 | Ge-on-Ru antisite at 0, 1.3×10²¹ | 1.3×10¹⁰ | 3.7×10¹² |
| −6.28 −10.13 −5.35 −3.80 −0.46 | 0.43 | Ti-on-Ru antisite at +1, 1.8×10²¹ | 5.7×10¹² | 8.2×10⁹ |
| −4.75 −6.94 −1.85 0.00 −2.11 | 0.60 | Ge-on-Ru antisite at 0, 2.4×10²¹ | 1.5×10¹⁰ | 3.2×10¹² |
| −6.39 −8.98 −4.35 −2.36 −0.81 | 0.60 | Ti-on-Ru antisite at 0, 1.4×10²¹ | 3.1×10¹⁰ | 1.5×10¹² |

### Limits on doping

Doping moves the Fermi level towards a band, which makes the defects of opposite sign cheaper, and it stops where one of them costs nothing. Each limit is taken at the point of the chemical potentials' region that favours it most, which a linear programme finds, and which can lie between corners. For p-type doping that is Δμ = −6.00 eV for Sr, −8.65 eV for Ti, −3.79 eV for Ge, −1.80 eV for Ru and −1.09 eV for O. For n-type doping that is Δμ = −5.38 eV for Sr, −8.55 eV for Ti, −3.69 eV for Ge, −1.70 eV for Ru and −1.33 eV for O. Even under the best conditions for p-type doping, the Ge-on-Ru antisite at +1 costs nothing once the Fermi level falls to 0.45 eV, which is 0.45 eV short of the valence band. Even under the best conditions for n-type doping, the Ge-on-Ru antisite at −1 costs nothing once the Fermi level rises to 0.75 eV, which is 0.25 eV short of the conduction band. This says nothing of whether a suitable dopant exists.

### Limits

The supercell has 60 atoms. In 180 atoms the energy changed by +0.03 eV for the Ti-on-Ru antisite at 0, +0.11 eV for the Ti-on-Ru antisite at +1 and +0.10 eV for the Ge-on-Ru antisite at +1. Each kind was calculated on one site, from one start for each charge, except for the few that were started again, where the lowest corrected formation energy counts. Clusters and impurities are left out, so the commonest defect is only that among defects of single atoms. In 5 of the states that count the energy had nearly stopped falling, but a force of over 0.1 eV/Å was left. The error bars cover the k-points, the charge correction and the unfinished relaxation, and leave out the cell's size, the functional and any lower minimum that no start found. The gap of 1.01 eV is that of r²SCAN+rVV10+U, against 1.69 eV in HSE06, and the free carriers and doping limits depend on it. Charges beyond those listed weren't tried. Semilocal DFT tends to bind holes on anions too weakly. Self-trapping wasn't tried. The filling of the shells with U wasn't controlled, so part of an energy's change with k may be a change of filling. Spin–orbit coupling is left out. The balance between an ion's charges, and so the levels and chemical potentials, depends on U. Only one of the polymorph's orderings was used, and it stands for orderings with 48% of the weight at 300 K. The ions' moments start parallel. A Hubbard term is added, with U − J = 1.7 eV on the d shell of Ru (fitted so that the shell has HSE06's moment), in the crystal and in every phase that holds that element.



## Dopants and hydrogen in polymorph F1 of Sr₆Ti₃Ge₂RuO₁₈

### The set-up

A dopant is useful if it takes a site as an ion of another charge, and leaves its spare electron or hole in a band. For each of the crystal's ions, the ion of one charge more or less that is nearest to it in tabulated radius, from a list of common dopants, was tried where one was near enough. Hydrogen, which gets into most crystals, was put between the sites.

The supercell of 60 atoms, the settings of VASP's r²SCAN+rVV10+U, the formation energy and the crystal's chemical potentials are those of the native point defects. There the perfect cell's energy was −742.3800 eV, and the band edges gave E_v = 4.532 eV and a gap of 1.01 eV.

### The dopants' chemical potentials

Each dopant is as rich as it can be without forming its pure element, or one of a few of its binaries with the crystal's elements. Its other compounds weren't calculated, and any that form first would raise its formation energy, so these values favour dissolving it. The transition levels don't depend on that. A substitute was tried ionised and neutral, and with one more carrier if the neutral one kept its first, since two carriers together can be cheaper than one.

VASP's last line for each pure dopant is this, with the cell that it's for.

```
Ga4     1 F= -.44131874E+02 E0= -.44129737E+02  d E =-.427402E-02
Al1     1 F= -.66687393E+01 E0= -.66677537E+01  d E =-.197128E-02
Nb1     1 F= -.24539908E+02 E0= -.24535747E+02  d E =-.832239E-02
Ag1     1 F= -.21035940E+02 E0= -.21035164E+02  d E =-.155172E-02
H2      1 F= -.68199768E+01 E0= -.68199768E+01  d E =-.303716E-40
```

So for each atom they have −11.0324 eV for Ga, −6.6678 eV for Al, −24.5357 eV for Nb, −21.0352 eV for Ag and −3.4100 eV for H.

For the binaries it printed these.

```
Ga4O6       1 F= -.99992751E+02 E0= -.99992751E+02  d E =-.271816E-30
O6Al4       1 F= -.95180504E+02 E0= -.95180504E+02  d E =-.672310E-20
Nb4O10      1 F= -.19434357E+03 E0= -.19434357E+03  d E =-.700068E-46
O2Ag4       1 F= -.96500126E+02 E0= -.96500126E+02  d E =-.935247E-18
O2Ag6       1 F= -.13889612E+03 E0= -.13889276E+03  d E =-.672092E-02
Ag2O2       1 F= -.54335470E+02 E0= -.54331093E+02  d E =-.875395E-02
Sr4H8       1 F= -.94825084E+02 E0= -.94825084E+02  d E =-.218587E-41
Ti1H2       1 F= -.21200422E+02 E0= -.21198103E+02  d E =-.463830E-02
Ti2H2       1 F= -.33947410E+02 E0= -.33943378E+02  d E =-.806403E-02
H8O4        1 F= -.62948290E+02 E0= -.62948290E+02  d E =-.252771E-42
```

A binary D_m X_n with a formation energy ΔH from the pure elements allows at most Δμ(D) = (ΔH − n Δμ(X))/m.

| Binary | ΔH (eV for its formula) | Most Δμ of the dopant, O-rich (eV) | Most Δμ of the dopant, O-poor (eV) |
|---|---|---|---|
| Ga₂O₃ | −10.90 | −5.45 | −1.83 |
| Al₂O₃ | −17.23 | −8.61 | −4.99 |
| Nb₂O₅ | −19.72 | −9.86 | −3.82 |
| Ag₂O | −0.50 | −0.25 | 0.96 |
| Ag₃O | −0.66 | −0.22 | 0.58 |
| AgO | −0.45 | −0.45 | 1.96 |
| SrH₂ | −2.05 | 2.56 | 1.19 |
| TiH₂ | −1.68 | 4.48 | 2.22 |
| TiH | −0.87 | 9.77 | 5.25 |
| H₂O | −3.24 | −1.62 | −0.41 |

The lowest limit counts, and the pure element's is 0.

| Dopant | Δμ, O-rich (eV) | Δμ, O-poor (eV) |
|---|---|---|
| Ga | −5.45, by Ga₂O₃ | −1.83, by Ga₂O₃ |
| Al | −8.61, by Al₂O₃ | −4.99, by Al₂O₃ |
| Nb | −9.86, by Nb₂O₅ | −3.82, by Nb₂O₅ |
| Ag | −0.45, by AgO | 0.00, by Ag |
| H | −1.62, by H₂O | −0.41, by H₂O |

### Choosing each dopant's site

Each was first relaxed on every distinct site, neutral, in the potential PET-MAD, which returned these energies in eV. A star marks a relaxation that hadn't ended. An element's distinct sites are numbered, and so are the voids between the atoms, the widest first.

| Dopant | Sites |
|---|---|
| Ga-on-Ru substitute | Ru1 −477.040 |
| Al-on-Ge substitute | Ge1 −482.769; Ge2 −482.770 |
| Ga-on-Ti substitute | Ti1 −471.507; Ti2 −471.505; Ti3 −471.506 |
| Nb-on-Ru substitute | Ru1 −488.237 |
| Ag-on-Sr substitute | Sr1 −475.014; Sr2 −475.018; Sr3 −474.958; Sr4 −474.971; Sr5 −474.962; Sr6 −474.971 |
| Nb-on-Ti substitute | Ti1 −483.304; Ti2 −483.301; Ti3 −483.304 |
| H interstitial | void 1 −481.535*; void 2 −483.920; void 3 −483.881; void 4 −483.924; void 5 −483.876; void 6 −483.880; void 7 −483.934; void 8 −483.980 |

Together these 24 relaxations took 2 min of wall time on 60 CPU cores.

### The dopants, one by one

Each cell's orbitals, correction and error bar are found as for the native defects.

#### The Ga-on-Ru substitute, on site Ru1

##### Charge +1

VASP printed this energy after each step of the relaxation, in eV, and then these last iterations.

```
   1 F= -.73544382E+03 E0= -.73544372E+03  d E =-.210198E-03  mag=     4.0148
   1 F= -.73544272E+03 E0= -.73544268E+03  d E =-.735443E+03  mag=     4.0000
   2 F= -.73544681E+03 E0= -.73544675E+03  d E =-.735447E+03  mag=     4.0000
   3 F= -.73544637E+03 E0= -.73544628E+03  d E =-.735446E+03  mag=     4.0000
   4 F= -.73544705E+03 E0= -.73544699E+03  d E =-.735447E+03  mag=     4.0000
   1 F= -.73544698E+03 E0= -.73544692E+03  d E =-.125576E-03  mag=     4.0000

       N       E                     dE             d eps       ncg     rms          rms(c)
DAV:   1    -0.735465412735E+03   -0.73547E+03   -0.48646E-01   976   0.226E+00    0.697E-01
DAV:   2    -0.735458139170E+03    0.72736E-02   -0.39922E-02   992   0.648E-01    0.546E-01
DAV:   3    -0.735448264329E+03    0.98748E-02   -0.23999E-02  1168   0.618E-01    0.265E-01
DAV:   4    -0.735447736220E+03    0.52811E-03   -0.87417E-03  1064   0.252E-01    0.197E-01
DAV:   5    -0.735446908921E+03    0.82730E-03   -0.47243E-03  1080   0.209E-01    0.860E-02
DAV:   6    -0.735446980968E+03   -0.72047E-04   -0.10223E-03  1000   0.848E-02
   1 F= -.73544698E+03 E0= -.73544692E+03  d E =-.125576E-03  mag=     4.0000

  free  energy   TOTEN  =      -735.44698097 eV
  energy  without entropy=     -735.44685539  energy(sigma->0) =     -735.44691818
```

It started from the neutral state's atoms. In 6 steps F fell by 0.00 eV, E0 ended at −735.4469 eV, and the largest force ended at 0.030 eV/Å. The cell's moment is 4.00 μB, against 4.00 without the defect. The relaxation and the second sampling of k took 7 min of wall time on 16 CPU cores.

Its atoms are O 1 to 36, Ti 37 to 42, Ga 43, Ge 44 to 47, Sr 48 to 59 and Ru 60. These are the relaxed atoms nearest to the defect, and any others that moved far, with the moments that VASP found in their spheres.

| Atom | From the defect (Å) | Offset x, y, z (Å) | Moved (Å) | Moment (μB) |
|---|---|---|---|---|
| Ga43 (the defect's) | 0.00 | 0.00 0.00 0.00 | 0.02 | 0.00 |
| O4 | 1.95 | −0.80 1.37 −1.13 | 0.02 | 0.02 |
| O3 | 1.95 | 0.80 1.38 1.13 | 0.05 | 0.02 |
| O25 | 1.96 | 0.80 −1.39 1.13 | 0.03 | 0.02 |
| O6 | 1.96 | −0.80 −1.40 −1.12 | 0.04 | 0.02 |
| O5 | 1.97 | 1.61 −0.02 −1.13 | 0.02 | 0.05 |
| O32 | 1.97 | −1.61 −0.02 1.14 | 0.04 | 0.05 |
| Sr48 | 3.31 | 1.57 2.70 −1.10 | 0.03 | 0.00 |
| Sr57 | 3.32 | −1.58 2.70 1.10 | 0.02 | 0.00 |
| Sr49 | 3.33 | 0.00 −0.03 −3.33 | 0.03 | 0.00 |
| Sr52 | 3.34 | 0.00 −0.03 3.34 | 0.02 | 0.00 |
| Sr55 | 3.34 | 3.15 −0.02 1.12 | 0.02 | 0.00 |
| Sr58 | 3.34 | −3.15 −0.02 −1.12 | 0.02 | 0.00 |
| Sr56 | 3.36 | 1.58 −2.75 −1.12 | 0.02 | 0.00 |

VASP's levels round the last filled one were these, in eV.

```
 spin component 1
 k-point     1 :       0.1470    0.1870    0.2500
  band No.  band energies     occupation
    213       2.9730      1.00000
    214       3.0673      1.00000
    215       3.1100      1.00000
    216       3.1412      1.00000
    217       3.1712      1.00000
    218       3.1852      1.00000
    219       6.8311      0.00000
    220       6.8489      0.00000
    221       6.8642      0.00000
    222       6.8859      0.00000
    223       6.9265      0.00000
    224       6.9395      0.00000
 spin component 2
 k-point     1 :       0.1470    0.1870    0.2500
  band No.  band energies     occupation
    209       2.9367      1.00000
    210       2.9935      1.00000
    211       3.0147      1.00000
    212       3.0514      1.00000
    213       3.0943      1.00000
    214       3.2190      0.99865
    215       3.3038      0.00135
    216       5.3074      0.00000
    217       5.3236      0.00000
    218       5.3395      0.00000
    219       6.8691      0.00000
    220       6.8862      0.00000
```

The mean potential at the atoms differs from the perfect cell's so that +0.151 eV is added to each, and the perfect cell's highest filled level, 4.541 eV, is taken away. The shares are from VASP's projections on the atoms.

| Spin | Band | Level (eV) | Filling | Atoms spanned | Largest shares |
|---|---|---|---|---|---|
| up | 218 | −1.21 | 1.00 | 6.4 | Ru60 34%, O9 11%, O30 10% |
| up | 219 | 2.44 | 0.00 | 7.8 | Ru60 27%, Ti38 15%, Ti39 12% |
| down | 214 | −1.17 | 1.00 | 24.6 | O21 6%, O19 6%, O18 6% |
| down | 215 | −1.09 | 0.00 | 30.2 | O23 5%, O8 5%, O14 5% |
| down | 216 | 0.92 | 0.00 | 2.3 | Ru60 65%, O20 4%, O29 4% |
| down | 217 | 0.93 | 0.00 | 2.3 | Ru60 65%, O29 4%, O20 4% |
| down | 218 | 0.95 | 0.00 | 2.4 | Ru60 64%, O9 5%, O28 5% |

The orbital that holds the hole, or part of it, spans 30.2 atoms and lies near the valence band's edge, so the hole has gone to the band. From this start the defect doesn't localise that carrier, so this isn't counted as a charge state of its own. The carrier is taken as free, which leaves out any weaker binding.

##### Charge 0

VASP printed this energy after each step of the relaxation, in eV, and then these last iterations.

```
   1 F= -.73117741E+03 E0= -.73117741E+03  d E =-.699016E-44  mag=     2.9999
   1 F= -.73145771E+03 E0= -.73145771E+03  d E =-.731458E+03  mag=     3.0008
   2 F= -.73199639E+03 E0= -.73199639E+03  d E =-.731996E+03  mag=     3.0000
   3 F= -.73191161E+03 E0= -.73191161E+03  d E =-.731912E+03  mag=     3.0000
   4 F= -.73214252E+03 E0= -.73214252E+03  d E =-.732143E+03  mag=     3.0000
   5 F= -.73213480E+03 E0= -.73213480E+03  d E =-.732135E+03  mag=     3.0002
   6 F= -.73214809E+03 E0= -.73214809E+03  d E =-.732148E+03  mag=     2.9999
   7 F= -.73214762E+03 E0= -.73214762E+03  d E =-.732148E+03  mag=     3.0001
   8 F= -.73214840E+03 E0= -.73214840E+03  d E =-.732148E+03  mag=     2.9999
   9 F= -.73214791E+03 E0= -.73214791E+03  d E =-.732148E+03  mag=     2.9999
  10 F= -.73214841E+03 E0= -.73214841E+03  d E =-.732148E+03  mag=     2.9999
   1 F= -.73214827E+03 E0= -.73214827E+03  d E =-.971244E-42  mag=     3.0000

       N       E                     dE             d eps       ncg     rms          rms(c)
...
DAV:   2    -0.732174081168E+03    0.11710E-01   -0.10896E-01   984   0.105E+00    0.886E-01
DAV:   3    -0.732155863478E+03    0.18218E-01   -0.22329E-02  1144   0.621E-01    0.499E-01
DAV:   4    -0.732148243515E+03    0.76200E-02   -0.33454E-02  1120   0.640E-01    0.203E-01
DAV:   5    -0.732148323621E+03   -0.80107E-04   -0.72235E-03  1104   0.273E-01    0.138E-01
DAV:   6    -0.732148253657E+03    0.69964E-04   -0.23235E-03  1096   0.122E-01    0.846E-02
DAV:   7    -0.732148269286E+03   -0.15629E-04   -0.31689E-04   624   0.621E-02
   1 F= -.73214827E+03 E0= -.73214827E+03  d E =-.971244E-42  mag=     3.0000

  free  energy   TOTEN  =      -732.14826929 eV
  energy  without entropy=     -732.14826929  energy(sigma->0) =     -732.14826929
```

It has 1 hole more than the nominal charges would give. It started from PET-MAD's structure, with the bonds round one or two ions bent to hold the extra charge, slightly shaken. In 12 steps F fell by 0.97 eV, E0 ended at −732.1483 eV, and the largest force ended at 0.038 eV/Å. The cell's moment is 3.00 μB, against 4.00 without the defect. The relaxation and the second sampling of k took 16 min of wall time on 16 CPU cores.

Its atoms are O 1 to 36, Ti 37 to 42, Ga 43, Ge 44 to 47, Sr 48 to 59 and Ru 60. These are the relaxed atoms nearest to the defect, and any others that moved far, with the moments that VASP found in their spheres.

| Atom | From the defect (Å) | Offset x, y, z (Å) | Moved (Å) | Moment (μB) |
|---|---|---|---|---|
| Ga43 (the defect's) | 0.00 | 0.00 0.00 0.00 | 0.02 | 0.00 |
| O4 | 1.95 | −0.80 1.37 −1.14 | 0.02 | 0.01 |
| O3 | 1.95 | 0.80 1.38 1.13 | 0.05 | 0.01 |
| O6 | 1.96 | −0.80 −1.40 −1.12 | 0.04 | 0.00 |
| O25 | 1.96 | 0.80 −1.39 1.13 | 0.03 | 0.00 |
| O5 | 1.97 | 1.61 −0.02 −1.13 | 0.02 | 0.01 |
| O32 | 1.97 | −1.61 −0.02 1.14 | 0.04 | 0.01 |
| Sr48 | 3.32 | 1.57 2.70 −1.10 | 0.03 | 0.00 |
| Sr57 | 3.32 | −1.58 2.70 1.10 | 0.02 | 0.00 |
| Sr49 | 3.34 | 0.00 −0.04 −3.34 | 0.03 | 0.00 |
| Sr52 | 3.34 | 0.00 −0.04 3.34 | 0.01 | 0.00 |
| Sr58 | 3.34 | −3.15 −0.02 −1.12 | 0.02 | 0.00 |
| Sr55 | 3.34 | 3.15 −0.02 1.12 | 0.02 | 0.00 |
| Sr56 | 3.36 | 1.58 −2.75 −1.12 | 0.02 | 0.00 |

VASP's levels round the last filled one were these, in eV.

```
 spin component 1
 k-point     1 :       0.1470    0.1870    0.2500
  band No.  band energies     occupation
    213       3.0883      1.00000
    214       3.1527      1.00000
    215       3.1997      1.00000
    216       3.2055      1.00000
    217       3.2155      1.00000
    218       3.2680      1.00000
    219       6.8564      0.00000
    220       6.8731      0.00000
    221       6.8831      0.00000
    222       6.9156      0.00000
    223       6.9602      0.00000
    224       6.9682      0.00000
 spin component 2
 k-point     1 :       0.1470    0.1870    0.2500
  band No.  band energies     occupation
    210       3.0030      1.00000
    211       3.0196      1.00000
    212       3.0600      1.00000
    213       3.1099      1.00000
    214       3.2280      1.00000
    215       3.2941      1.00000
    216       5.3209      0.00000
    217       5.3355      0.00000
    218       5.3430      0.00000
    219       6.8914      0.00000
    220       6.9173      0.00000
    221       6.9516      0.00000
```

The mean potential at the atoms differs from the perfect cell's so that +0.105 eV is added to each, and the perfect cell's highest filled level, 4.541 eV, is taken away. The shares are from VASP's projections on the atoms.

| Spin | Band | Level (eV) | Filling | Atoms spanned | Largest shares |
|---|---|---|---|---|---|
| up | 218 | −1.17 | 1.00 | 30.8 | O8 5%, O23 5%, O14 4% |
| up | 219 | 2.42 | 0.00 | 7.7 | Ru60 27%, Ti38 12%, Ti41 11% |
| down | 215 | −1.14 | 1.00 | 30.1 | O23 5%, O8 5%, O14 5% |
| down | 216 | 0.88 | 0.00 | 2.3 | Ru60 65%, O20 4%, O29 4% |
| down | 217 | 0.90 | 0.00 | 2.3 | Ru60 65%, O29 4%, O20 4% |
| down | 218 | 0.91 | 0.00 | 2.3 | Ru60 65%, O9 5%, O28 5% |

E_defect − E_perfect = −732.1483 − (−742.3800) = 10.232 eV.

With the second sampling of k the same atoms gave this.

```
   1 F= -.73187629E+03 E0= -.73187629E+03  d E =-.574111E-14  mag=     3.0000
```

There the difference is −731.8763 − (−742.1869) = 10.311 eV. The error bar is √(0.079² + 0.001²), which is rounded to 0.08 eV.

Against the pure elements, with E_F = 0, E_f = 10.232 + (−23.410) − (−11.032) = −2.15 ± 0.08 eV. It becomes −2.15 + (−4.45) − (−5.45) = −1.14 eV when O-rich and −2.15 + (0.00) − (−1.83) = −0.32 eV when O-poor.

##### Charge −1

VASP printed this energy after each step of the relaxation, in eV, and then these last iterations.

```
   1 F= -.72695195E+03 E0= -.72695195E+03  d E =-.909711E-15  mag=     2.0000
   1 F= -.72638261E+03 E0= -.72638261E+03  d E =-.726383E+03  mag=     2.0000
   2 F= -.72724814E+03 E0= -.72724814E+03  d E =-.727248E+03  mag=     2.0001
   3 F= -.72725023E+03 E0= -.72725023E+03  d E =-.727250E+03  mag=     1.9999
   4 F= -.72726278E+03 E0= -.72726278E+03  d E =-.727263E+03  mag=     2.0000
   5 F= -.72726195E+03 E0= -.72726195E+03  d E =-.727262E+03  mag=     2.0001
   6 F= -.72726490E+03 E0= -.72726490E+03  d E =-.727265E+03  mag=     2.0001
   7 F= -.72726449E+03 E0= -.72726449E+03  d E =-.727264E+03  mag=     2.0002
   8 F= -.72726497E+03 E0= -.72726497E+03  d E =-.727265E+03  mag=     2.0000
   1 F= -.72726474E+03 E0= -.72726474E+03  d E =-.813352E-32  mag=     2.0000

       N       E                     dE             d eps       ncg     rms          rms(c)
...
DAV:   2    -0.727295292077E+03    0.11618E-01   -0.12159E-01   984   0.102E+00    0.872E-01
DAV:   3    -0.727276153493E+03    0.19139E-01   -0.17966E-02  1056   0.573E-01    0.548E-01
DAV:   4    -0.727263968917E+03    0.12185E-01   -0.50715E-02  1032   0.831E-01    0.186E-01
DAV:   5    -0.727265136102E+03   -0.11672E-02   -0.15573E-02  1048   0.345E-01    0.205E-01
DAV:   6    -0.727264699857E+03    0.43625E-03   -0.43155E-03   992   0.184E-01    0.114E-01
DAV:   7    -0.727264738674E+03   -0.38817E-04   -0.10820E-03   936   0.101E-01
   1 F= -.72726474E+03 E0= -.72726474E+03  d E =-.813352E-32  mag=     2.0000

  free  energy   TOTEN  =      -727.26473867 eV
  energy  without entropy=     -727.26473867  energy(sigma->0) =     -727.26473867
```

At this charge every ion could keep its nominal one. It started from the perfect crystal's positions, slightly shaken. In 10 steps F fell by 0.31 eV, E0 ended at −727.2647 eV, and the largest force ended at 0.051 eV/Å. The cell's moment is 2.00 μB, against 4.00 without the defect. The relaxation and the second sampling of k took 12 min of wall time on 16 CPU cores.

Its atoms are O 1 to 36, Ti 37 to 42, Ga 43, Ge 44 to 47, Sr 48 to 59 and Ru 60. These are the relaxed atoms nearest to the defect, and any others that moved far, with the moments that VASP found in their spheres.

| Atom | From the defect (Å) | Offset x, y, z (Å) | Moved (Å) | Moment (μB) |
|---|---|---|---|---|
| Ga43 (the defect's) | 0.00 | 0.00 0.00 0.00 | 0.01 | 0.00 |
| O6 | 1.95 | −0.78 −1.38 −1.13 | 0.03 | 0.00 |
| O3 | 1.95 | 0.81 1.37 1.12 | 0.03 | 0.00 |
| O4 | 1.95 | −0.81 1.39 −1.12 | 0.02 | 0.00 |
| O25 | 1.96 | 0.80 −1.39 1.14 | 0.02 | 0.00 |
| O32 | 1.97 | −1.62 −0.03 1.12 | 0.01 | 0.00 |
| O5 | 1.97 | 1.61 −0.01 −1.13 | 0.02 | 0.01 |
| Sr57 | 3.33 | −1.57 2.71 1.12 | 0.03 | 0.00 |
| Sr58 | 3.33 | −3.14 −0.01 −1.10 | 0.02 | 0.00 |
| Sr49 | 3.33 | 0.00 −0.02 −3.33 | 0.02 | 0.00 |
| Sr48 | 3.33 | 1.57 2.73 −1.10 | 0.02 | 0.00 |
| Sr52 | 3.34 | −0.01 −0.01 3.34 | 0.02 | 0.00 |
| Sr56 | 3.35 | 1.58 −2.74 −1.11 | 0.02 | 0.00 |
| Sr55 | 3.35 | 3.15 0.00 1.13 | 0.02 | 0.00 |

VASP's levels round the last filled one were these, in eV.

```
 spin component 1
 k-point     1 :       0.1470    0.1870    0.2500
  band No.  band energies     occupation
    213       3.1223      1.00000
    214       3.2013      1.00000
    215       3.2889      1.00000
    216       3.5153      1.00000
    217       3.5383      1.00000
    218       3.9393      1.00000
    219       6.9234      0.00000
    220       6.9295      0.00000
    221       6.9816      0.00000
    222       7.0256      0.00000
    223       7.0351      0.00000
    224       7.0605      0.00000
 spin component 2
 k-point     1 :       0.1470    0.1870    0.2500
  band No.  band energies     occupation
    211       3.0359      1.00000
    212       3.0773      1.00000
    213       3.1334      1.00000
    214       3.2336      1.00000
    215       3.3086      1.00000
    216       4.4799      1.00000
    217       5.7411      0.00000
    218       5.7460      0.00000
    219       6.9451      0.00000
    220       6.9512      0.00000
    221       6.9880      0.00000
    222       7.0449      0.00000
```

The mean potential at the atoms differs from the perfect cell's so that +0.056 eV is added to each, and the perfect cell's highest filled level, 4.541 eV, is taken away. The shares are from VASP's projections on the atoms.

| Spin | Band | Level (eV) | Filling | Atoms spanned | Largest shares |
|---|---|---|---|---|---|
| up | 218 | −0.55 | 1.00 | 3.2 | Ru60 54%, O9 8%, O30 8% |
| up | 219 | 2.44 | 0.00 | 6.2 | Ti39 30%, Ti38 15%, Ti41 11% |
| down | 216 | −0.01 | 1.00 | 2.5 | Ru60 62%, O9 6%, O30 6% |
| down | 217 | 1.26 | 0.00 | 2.4 | Ru60 64%, O28 5%, O13 4% |

VASP's potentials at the atoms were these, in eV.

```
       1 -73.6422       2 -73.6345       3 -73.4480       4 -73.5163       5 -73.5132
       6 -73.4691       7 -73.6292       8 -73.5897       9 -73.8313      10 -73.6343
      11 -73.6444      12 -73.6696      13 -74.0916      14 -73.5586      15 -73.6528
      16 -73.6393      17 -73.6532      18 -73.5152      19 -73.5637      20 -73.9112
      21 -73.6055      22 -73.6417      23 -73.5119      24 -73.6445      25 -73.6708
      26 -73.6220      27 -73.6588      28 -74.0505      29 -73.8902      30 -73.8760
      31 -73.6452      32 -73.4115      33 -73.6435      34 -73.8063      35 -73.5506
      36 -73.6000      37 -57.8950      38 -57.8952      39 -57.9895      40 -57.8946
      41 -57.9674      42 -57.9009      43 -69.2059      44 -35.9748      45 -35.9249
      46 -35.9251      47 -35.9684      48 -39.3809      49 -39.3830      50 -39.3300
      51 -39.3468      52 -39.3969      53 -39.2929      54 -39.3514      55 -39.3187
      56 -39.3139      57 -39.3881      58 -39.3004      59 -39.3436      60 -68.9972
```

The point-charge model gives +0.069 eV for the images. Beyond 4.73 Å the 15 far atoms' potentials differ from the model's by +0.057 V, with a scatter of 0.098 V. So E_corr = 0.069 − (−1)(0.057) = +0.127 eV.

E_defect − E_perfect = −727.2647 − (−742.3800) = 15.115 eV.

With the second sampling of k the same atoms gave this.

```
   1 F= -.72703165E+03 E0= -.72703165E+03  d E =-.236921E-12  mag=     2.0000
```

There the difference is −727.0317 − (−742.1869) = 15.155 eV. The error bar is √(0.040² + 0.098² + 0.001²), which is rounded to 0.11 eV.

Against the pure elements, with E_F = 0, E_f = 15.115 + (0.127) + (−23.410) − (−11.032) + (−1)(4.532) = −1.67 ± 0.11 eV. It becomes −1.67 + (−4.45) − (−5.45) = −0.66 eV when O-rich and −1.67 + (0.00) − (−1.83) = 0.16 eV when O-poor.

##### Its transition levels

Its lowest states cross where E_F = (−1.67 − (−2.15))/1 = 0.48 eV, from 0 to −1.

#### The Al-on-Ge substitute, on site Ge2

##### Charge +1

VASP printed this energy after each step of the relaxation, in eV, and then these last iterations.

```
   1 F= -.74324495E+03 E0= -.74324495E+03  d E =-.360842E-48  mag=     6.0000
   1 F= -.74306650E+03 E0= -.74306650E+03  d E =-.743067E+03  mag=     6.0000
   2 F= -.74350715E+03 E0= -.74350715E+03  d E =-.743507E+03  mag=     6.0000
   3 F= -.74353687E+03 E0= -.74353687E+03  d E =-.743537E+03  mag=     6.0000
   4 F= -.74355943E+03 E0= -.74355943E+03  d E =-.743559E+03  mag=     6.0000
   5 F= -.74355916E+03 E0= -.74355916E+03  d E =-.743559E+03  mag=     6.0000
   6 F= -.74356266E+03 E0= -.74356266E+03  d E =-.743563E+03  mag=     6.0000
   7 F= -.74356249E+03 E0= -.74356249E+03  d E =-.743562E+03  mag=     6.0000
   8 F= -.74356270E+03 E0= -.74356270E+03  d E =-.743563E+03  mag=     6.0000
   1 F= -.74356263E+03 E0= -.74356263E+03  d E =-.218336E-23  mag=     6.0000

       N       E                     dE             d eps       ncg     rms          rms(c)
...
DAV:   3    -0.743574609749E+03    0.93873E-02   -0.62160E-03  1080   0.345E-01    0.536E-01
DAV:   4    -0.743561981487E+03    0.12628E-01   -0.41065E-02  1136   0.820E-01    0.183E-01
DAV:   5    -0.743563221470E+03   -0.12400E-02   -0.15848E-02   984   0.318E-01    0.234E-01
DAV:   6    -0.743562836959E+03    0.38451E-03   -0.15979E-03  1016   0.107E-01    0.142E-01
DAV:   7    -0.743562661406E+03    0.17555E-03   -0.10302E-03   812   0.104E-01    0.912E-02
DAV:   8    -0.743562625178E+03    0.36228E-04   -0.69621E-04   848   0.760E-02
   1 F= -.74356263E+03 E0= -.74356263E+03  d E =-.218336E-23  mag=     6.0000

  free  energy   TOTEN  =      -743.56262518 eV
  energy  without entropy=     -743.56262518  energy(sigma->0) =     -743.56262518
```

It has 2 holes more than the nominal charges would give. It started from the neutral state's atoms. In 10 steps F fell by 0.32 eV, E0 ended at −743.5626 eV, and the largest force ended at 0.029 eV/Å. The cell's moment is 6.00 μB, against 4.00 without the defect. The relaxation and the second sampling of k took 13 min of wall time on 16 CPU cores.

Its atoms are O 1 to 36, Al 37, Ti 38 to 43, Ge 44 to 46, Sr 47 to 58 and Ru 59 to 60. These are the relaxed atoms nearest to the defect, and any others that moved far, with the moments that VASP found in their spheres.

| Atom | From the defect (Å) | Offset x, y, z (Å) | Moved (Å) | Moment (μB) |
|---|---|---|---|---|
| Al37 (the defect's) | 0.00 | 0.00 0.00 0.00 | 0.02 | 0.00 |
| O15 | 1.91 | 0.78 1.34 1.11 | 0.02 | 0.01 |
| O16 | 1.91 | −0.79 1.35 −1.11 | 0.05 | 0.01 |
| O19 | 1.92 | 0.78 −1.36 1.10 | 0.03 | 0.01 |
| O18 | 1.92 | −0.77 −1.36 −1.10 | 0.02 | 0.01 |
| O8 | 1.93 | −1.58 −0.02 1.11 | 0.03 | 0.01 |
| O17 | 1.93 | 1.58 −0.02 −1.11 | 0.05 | 0.01 |
| Sr48 | 3.30 | −1.58 2.68 1.10 | 0.02 | 0.00 |
| Sr51 | 3.30 | 1.58 2.68 −1.10 | 0.01 | 0.00 |
| Sr52 | 3.34 | 0.00 −0.03 −3.34 | 0.00 | 0.00 |
| Sr55 | 3.34 | 0.00 −0.03 3.34 | 0.01 | 0.00 |
| Sr49 | 3.34 | −3.15 −0.01 −1.12 | 0.00 | 0.00 |
| Sr58 | 3.34 | 3.15 −0.01 1.12 | 0.01 | 0.00 |
| Sr53 | 3.35 | 1.57 −2.74 −1.13 | 0.03 | 0.00 |
| Ru60 | 5.43 | 0.00 5.43 0.00 | 0.01 | 2.09 |

VASP's levels round the last filled one were these, in eV.

```
 spin component 1
 k-point     1 :       0.1470    0.1870    0.2500
  band No.  band energies     occupation
    211       3.2264      1.00000
    212       3.2941      1.00000
    213       3.3226      1.00000
    214       3.3371      1.00000
    215       3.4154      1.00000
    216       3.4186      1.00000
    217       6.8196      0.00000
    218       6.9358      0.00000
    219       6.9980      0.00000
    220       7.0267      0.00000
    221       7.0495      0.00000
    222       7.0788      0.00000
 spin component 2
 k-point     1 :       0.1470    0.1870    0.2500
  band No.  band energies     occupation
    205       3.1189      1.00000
    206       3.1283      1.00000
    207       3.1553      1.00000
    208       3.2536      1.00000
    209       3.3452      1.00000
    210       3.4160      1.00000
    211       5.2285      0.00000
    212       5.2453      0.00000
    213       5.3752      0.00000
    214       5.4506      0.00000
    215       5.5978      0.00000
    216       5.6047      0.00000
```

The mean potential at the atoms differs from the perfect cell's so that +0.042 eV is added to each, and the perfect cell's highest filled level, 4.541 eV, is taken away. The shares are from VASP's projections on the atoms.

| Spin | Band | Level (eV) | Filling | Atoms spanned | Largest shares |
|---|---|---|---|---|---|
| up | 216 | −1.08 | 1.00 | 15.6 | Ru59 17%, Ru60 12%, O5 7% |
| up | 217 | 2.32 | 0.00 | 8.4 | Ru60 25%, Ru59 17%, Ti39 8% |
| down | 210 | −1.08 | 1.00 | 27.6 | O8 7%, O35 6%, O26 6% |
| down | 211 | 0.73 | 0.00 | 4.5 | Ru60 37%, Ru59 29%, Ti40 3% |
| down | 212 | 0.75 | 0.00 | 4.4 | Ru60 36%, Ru59 30%, Ti43 3% |
| down | 213 | 0.88 | 0.00 | 3.3 | Ru60 54%, Ru59 10%, O13 5% |
| down | 214 | 0.95 | 0.00 | 3.2 | Ru59 54%, Ru60 11%, O4 5% |
| down | 215 | 1.10 | 0.00 | 4.6 | Ru59 35%, Ru60 29%, Ti39 5% |
| down | 216 | 1.11 | 0.00 | 4.5 | Ru59 36%, Ru60 29%, Ti42 5% |

An extra carrier sits on Ru60, 5.4 Å away, so this state is a polaron at a distance from the defect, and a nearer ion might bind it more strongly.

VASP's potentials at the atoms were these, in eV.

```
       1 -73.5246       2 -73.6809       3 -73.9811       4 -73.9787       5 -73.9926
       6 -74.0740       7 -73.5148       8 -73.2345       9 -74.1157      10 -73.5132
      11 -73.6786      12 -73.3787      13 -74.0499      14 -73.6938      15 -73.2462
      16 -73.2511      17 -73.2399      18 -73.4351      19 -73.4338      20 -74.0186
      21 -73.5417      22 -73.5438      23 -73.6939      24 -73.5207      25 -74.0787
      26 -73.3112      27 -73.5102      28 -74.1133      29 -74.0194      30 -74.0475
      31 -73.3808      32 -73.9978      33 -73.7016      34 -73.7020      35 -73.3066
      36 -73.5228      37 -77.0154      38 -57.8812      39 -57.9175      40 -57.8937
      41 -57.8812      42 -57.9173      43 -57.8940      44 -35.7926      45 -35.8467
      46 -35.7769      47 -39.1151      48 -39.1249      49 -39.0749      50 -39.0837
      51 -39.1268      52 -39.0692      53 -39.0862      54 -39.0764      55 -39.0683
      56 -39.1166      57 -39.0746      58 -39.0746      59 -70.2141      60 -70.2532
```

The point-charge model gives +0.069 eV for the images. Beyond 4.73 Å the 15 far atoms' potentials differ from the model's by +0.138 V, with a scatter of 0.478 V. So E_corr = 0.069 − (+1)(0.138) = −0.068 eV.

E_defect − E_perfect = −743.5626 − (−742.3800) = −1.183 eV.

With the second sampling of k the same atoms gave this.

```
   1 F= -.74330164E+03 E0= -.74330164E+03  d E =-.581425E-22  mag=     6.0000
```

There the difference is −743.3016 − (−742.1869) = −1.115 eV. The error bar is √(0.068² + 0.478² + 0.000²), which is rounded to 0.48 eV.

Against the pure elements, with E_F = 0, E_f = −1.183 + (−0.068) + (−13.785) − (−6.668) + (+1)(4.532) = −3.84 ± 0.48 eV. It becomes −3.84 + (−5.76) − (−8.61) = −0.98 eV when O-rich and −3.84 + (−1.23) − (−4.99) = −0.07 eV when O-poor.

##### Charge 0

VASP printed this energy after each step of the relaxation, in eV, and then these last iterations.

```
   1 F= -.73757630E+03 E0= -.73757630E+03  d E =-.662910E-33  mag=     4.9999
   1 F= -.73777131E+03 E0= -.73777131E+03  d E =-.737771E+03  mag=     5.0250
   2 F= -.73842583E+03 E0= -.73842583E+03  d E =-.738426E+03  mag=     5.0004
   3 F= -.73844957E+03 E0= -.73844957E+03  d E =-.738450E+03  mag=     5.0125
   4 F= -.73860604E+03 E0= -.73860604E+03  d E =-.738606E+03  mag=     4.9987
   5 F= -.73858945E+03 E0= -.73858945E+03  d E =-.738589E+03  mag=     4.9995
   6 F= -.73861841E+03 E0= -.73861841E+03  d E =-.738618E+03  mag=     5.0009
   7 F= -.73861742E+03 E0= -.73861742E+03  d E =-.738617E+03  mag=     5.0004
   8 F= -.73861899E+03 E0= -.73861899E+03  d E =-.738619E+03  mag=     5.0001
   1 F= -.73861875E+03 E0= -.73861875E+03  d E =-.140237E-26  mag=     5.0000

       N       E                     dE             d eps       ncg     rms          rms(c)
...
DAV:   3    -0.738631734226E+03    0.11381E-01   -0.95109E-03  1096   0.442E-01    0.593E-01
DAV:   4    -0.738618513349E+03    0.13221E-01   -0.46466E-02  1128   0.888E-01    0.222E-01
DAV:   5    -0.738619528368E+03   -0.10150E-02   -0.16972E-02   952   0.341E-01    0.256E-01
DAV:   6    -0.738619025684E+03    0.50268E-03   -0.24249E-03  1272   0.130E-01    0.145E-01
DAV:   7    -0.738618859028E+03    0.16666E-03   -0.12767E-03   892   0.110E-01    0.965E-02
DAV:   8    -0.738618752178E+03    0.10685E-03   -0.45726E-04   720   0.816E-02
   1 F= -.73861875E+03 E0= -.73861875E+03  d E =-.140237E-26  mag=     5.0000

  free  energy   TOTEN  =      -738.61875218 eV
  energy  without entropy=     -738.61875218  energy(sigma->0) =     -738.61875218
```

It has 1 hole more than the nominal charges would give. It started from PET-MAD's structure, with the bonds round one or two ions bent to hold the extra charge, slightly shaken. In 10 steps F fell by 1.04 eV, E0 ended at −738.6187 eV, and the largest force ended at 0.027 eV/Å. The cell's moment is 5.00 μB, against 4.00 without the defect. The relaxation and the second sampling of k took 20 min of wall time on 16 CPU cores.

Its atoms are O 1 to 36, Al 37, Ti 38 to 43, Ge 44 to 46, Sr 47 to 58 and Ru 59 to 60. These are the relaxed atoms nearest to the defect, and any others that moved far, with the moments that VASP found in their spheres.

| Atom | From the defect (Å) | Offset x, y, z (Å) | Moved (Å) | Moment (μB) |
|---|---|---|---|---|
| Al37 (the defect's) | 0.00 | 0.00 0.00 0.00 | 0.00 | 0.00 |
| O19 | 1.90 | 0.76 −1.35 1.10 | 0.03 | 0.00 |
| O15 | 1.91 | 0.79 1.35 1.10 | 0.01 | 0.01 |
| O16 | 1.91 | −0.80 1.34 −1.10 | 0.03 | 0.01 |
| O18 | 1.92 | −0.78 −1.35 −1.11 | 0.02 | 0.01 |
| O17 | 1.92 | 1.57 −0.02 −1.11 | 0.02 | 0.01 |
| O8 | 1.93 | −1.58 −0.01 1.11 | 0.03 | 0.01 |
| Sr51 | 3.31 | 1.57 2.69 −1.12 | 0.02 | 0.00 |
| Sr48 | 3.32 | −1.58 2.70 1.10 | 0.03 | 0.00 |
| Sr58 | 3.32 | 3.13 0.01 1.10 | 0.02 | 0.00 |
| Sr55 | 3.33 | 0.00 −0.01 3.33 | 0.01 | 0.00 |
| Sr50 | 3.34 | −1.57 −2.73 1.12 | 0.01 | 0.00 |
| Sr52 | 3.34 | 0.00 −0.01 −3.34 | 0.01 | 0.00 |
| Sr53 | 3.34 | 1.57 −2.73 −1.13 | 0.02 | 0.00 |
| Ru60 | 5.45 | 0.00 5.45 −0.01 | 0.01 | 2.05 |

VASP's levels round the last filled one were these, in eV.

```
 spin component 1
 k-point     1 :       0.1470    0.1870    0.2500
  band No.  band energies     occupation
    211       3.3095      1.00000
    212       3.3330      1.00000
    213       3.3997      1.00000
    214       3.6310      1.00000
    215       3.6530      1.00000
    216       4.0266      1.00000
    217       6.9764      0.00000
    218       7.0384      0.00000
    219       7.0698      0.00000
    220       7.0892      0.00000
    221       7.1116      0.00000
    222       7.1315      0.00000
 spin component 2
 k-point     1 :       0.1470    0.1870    0.2500
  band No.  band energies     occupation
    206       3.1506      1.00000
    207       3.1716      1.00000
    208       3.2658      1.00000
    209       3.3550      1.00000
    210       3.4388      1.00000
    211       4.5783      1.00000
    212       5.3621      0.00000
    213       5.4265      0.00000
    214       5.4386      0.00000
    215       5.8309      0.00000
    216       5.8928      0.00000
    217       7.0914      0.00000
```

The mean potential at the atoms differs from the perfect cell's so that −0.006 eV is added to each, and the perfect cell's highest filled level, 4.541 eV, is taken away. The shares are from VASP's projections on the atoms.

| Spin | Band | Level (eV) | Filling | Atoms spanned | Largest shares |
|---|---|---|---|---|---|
| up | 216 | −0.52 | 1.00 | 3.6 | Ru59 50%, O4 9%, O5 8% |
| up | 217 | 2.43 | 0.00 | 6.9 | Ru60 33%, Ti39 10%, Ti43 8% |
| down | 211 | 0.03 | 1.00 | 2.8 | Ru59 59%, O4 6%, O32 6% |
| down | 212 | 0.81 | 0.00 | 2.8 | Ru60 58%, Ru59 8%, O20 4% |
| down | 213 | 0.88 | 0.00 | 2.4 | Ru60 64%, O13 5%, O28 4% |
| down | 214 | 0.89 | 0.00 | 2.6 | Ru60 61%, O13 6%, O20 5% |

The extra carrier sits on Ru60, 5.4 Å away, so this state is a polaron at a distance from the defect, and a nearer ion might bind it more strongly.

E_defect − E_perfect = −738.6187 − (−742.3800) = 3.761 eV.

With the second sampling of k the same atoms gave this.

```
   1 F= -.73839623E+03 E0= -.73839623E+03  d E =-.387609E-11  mag=     5.0000
```

There the difference is −738.3962 − (−742.1869) = 3.791 eV. The error bar is √(0.029² + 0.001²), which is rounded to 0.03 eV.

Against the pure elements, with E_F = 0, E_f = 3.761 + (−13.785) − (−6.668) = −3.36 ± 0.03 eV. It becomes −3.36 + (−5.76) − (−8.61) = −0.50 eV when O-rich and −3.36 + (−1.23) − (−4.99) = 0.41 eV when O-poor.

##### Charge −1

VASP printed this energy after each step of the relaxation, in eV, and then these last iterations.

```
   1 F= -.73337036E+03 E0= -.73337036E+03  d E =-.944435E-48  mag=     4.0000
   1 F= -.73284163E+03 E0= -.73284163E+03  d E =-.732842E+03  mag=     3.9997
   2 F= -.73365085E+03 E0= -.73365085E+03  d E =-.733651E+03  mag=     4.0007
   3 F= -.73364850E+03 E0= -.73364850E+03  d E =-.733649E+03  mag=     4.0002
   4 F= -.73366690E+03 E0= -.73366690E+03  d E =-.733667E+03  mag=     4.0005
   5 F= -.73366627E+03 E0= -.73366627E+03  d E =-.733666E+03  mag=     4.0001
   6 F= -.73366944E+03 E0= -.73366944E+03  d E =-.733669E+03  mag=     4.0003
   7 F= -.73366898E+03 E0= -.73366898E+03  d E =-.733669E+03  mag=     4.0003
   8 F= -.73366972E+03 E0= -.73366972E+03  d E =-.733670E+03  mag=     4.0000
   1 F= -.73366948E+03 E0= -.73366948E+03  d E =-.178379E-38  mag=     4.0000

       N       E                     dE             d eps       ncg     rms          rms(c)
...
DAV:   2    -0.733694924683E+03    0.10952E-01   -0.10280E-01   936   0.970E-01    0.812E-01
DAV:   3    -0.733680228559E+03    0.14696E-01   -0.13116E-02  1088   0.480E-01    0.540E-01
DAV:   4    -0.733669165259E+03    0.11063E-01   -0.37928E-02  1008   0.701E-01    0.194E-01
DAV:   5    -0.733669781358E+03   -0.61610E-03   -0.11889E-02  1048   0.298E-01    0.189E-01
DAV:   6    -0.733669518362E+03    0.26300E-03   -0.17854E-03  1048   0.113E-01    0.110E-01
DAV:   7    -0.733669481836E+03    0.36526E-04   -0.40766E-04   684   0.712E-02
   1 F= -.73366948E+03 E0= -.73366948E+03  d E =-.178379E-38  mag=     4.0000

  free  energy   TOTEN  =      -733.66948184 eV
  energy  without entropy=     -733.66948184  energy(sigma->0) =     -733.66948184
```

At this charge every ion could keep its nominal one. It started from the perfect crystal's positions, slightly shaken. In 10 steps F fell by 0.30 eV, E0 ended at −733.6695 eV, and the largest force ended at 0.050 eV/Å. The cell's moment is 4.00 μB, against 4.00 without the defect. The relaxation and the second sampling of k took 16 min of wall time on 16 CPU cores.

Its atoms are O 1 to 36, Al 37, Ti 38 to 43, Ge 44 to 46, Sr 47 to 58 and Ru 59 to 60. These are the relaxed atoms nearest to the defect, and any others that moved far, with the moments that VASP found in their spheres.

| Atom | From the defect (Å) | Offset x, y, z (Å) | Moved (Å) | Moment (μB) |
|---|---|---|---|---|
| Al37 (the defect's) | 0.00 | 0.00 0.00 0.00 | 0.00 | 0.00 |
| O19 | 1.90 | 0.75 −1.34 1.11 | 0.01 | 0.00 |
| O16 | 1.90 | −0.79 1.33 −1.10 | 0.01 | 0.00 |
| O15 | 1.91 | 0.79 1.35 1.09 | 0.01 | 0.01 |
| O18 | 1.91 | −0.76 −1.36 −1.11 | 0.01 | 0.00 |
| O17 | 1.92 | 1.58 −0.02 −1.09 | 0.02 | 0.01 |
| O8 | 1.92 | −1.58 0.01 1.11 | 0.02 | 0.01 |
| Sr51 | 3.32 | 1.57 2.70 −1.12 | 0.01 | 0.00 |
| Sr48 | 3.33 | −1.59 2.71 1.10 | 0.01 | 0.00 |
| Sr55 | 3.33 | 0.00 −0.02 3.33 | 0.01 | 0.00 |
| Sr58 | 3.33 | 3.14 0.00 1.11 | 0.01 | 0.00 |
| Sr50 | 3.34 | −1.57 −2.73 1.12 | 0.01 | 0.00 |
| Sr49 | 3.34 | −3.15 0.00 −1.13 | 0.01 | 0.00 |
| Sr52 | 3.34 | −0.01 −0.01 −3.34 | 0.00 | 0.00 |

VASP's levels round the last filled one were these, in eV.

```
 spin component 1
 k-point     1 :       0.1470    0.1870    0.2500
  band No.  band energies     occupation
    211       3.5554      1.00000
    212       3.6070      1.00000
    213       3.6402      1.00000
    214       3.6766      1.00000
    215       4.0845      1.00000
    216       4.1065      1.00000
    217       7.1241      0.00000
    218       7.1361      0.00000
    219       7.1625      0.00000
    220       7.1840      0.00000
    221       7.2289      0.00000
    222       7.2441      0.00000
 spin component 2
 k-point     1 :       0.1470    0.1870    0.2500
  band No.  band energies     occupation
    207       3.1952      1.00000
    208       3.2858      1.00000
    209       3.3601      1.00000
    210       3.4542      1.00000
    211       4.5542      1.00000
    212       4.5906      1.00000
    213       5.8125      0.00000
    214       5.8515      0.00000
    215       5.9000      0.00000
    216       5.9170      0.00000
    217       7.1444      0.00000
    218       7.1701      0.00000
```

The mean potential at the atoms differs from the perfect cell's so that −0.055 eV is added to each, and the perfect cell's highest filled level, 4.541 eV, is taken away. The shares are from VASP's projections on the atoms.

| Spin | Band | Level (eV) | Filling | Atoms spanned | Largest shares |
|---|---|---|---|---|---|
| up | 216 | −0.49 | 1.00 | 4.4 | Ru59 45%, O4 9%, Ru60 8% |
| up | 217 | 2.53 | 0.00 | 6.2 | Ti39 25%, Ti42 25%, Ti40 12% |
| down | 212 | −0.01 | 1.00 | 3.1 | Ru59 55%, Ru60 8%, O4 6% |
| down | 213 | 1.22 | 0.00 | 3.9 | Ru60 47%, Ru59 16%, Ti39 5% |

VASP's potentials at the atoms were these, in eV.

```
       1 -73.5270       2 -73.5241       3 -73.9034       4 -73.6641       5 -73.8138
       6 -73.9563       7 -73.5284       8 -73.2045       9 -73.9006      10 -73.5164
      11 -73.4684      12 -73.3842      13 -73.9882      14 -73.5341      15 -73.2362
      16 -73.1644      17 -73.1888      18 -73.3455      19 -73.1834      20 -73.7649
      21 -73.4935      22 -73.5452      23 -73.4823      24 -73.5253      25 -73.9072
      26 -73.3038      27 -73.5202      28 -73.9826      29 -73.8048      30 -73.8068
      31 -73.3231      32 -73.7452      33 -73.5236      34 -73.6357      35 -73.2874
      36 -73.4646      37 -76.9695      38 -57.7571      39 -57.7792      40 -57.7698
      41 -57.7046      42 -57.7779      43 -57.7003      44 -35.7784      45 -35.8366
      46 -35.7768      47 -39.2956      48 -39.2907      49 -39.2153      50 -39.2253
      51 -39.3092      52 -39.2095      53 -39.2088      54 -39.2339      55 -39.2085
      56 -39.2779      57 -39.2083      58 -39.2065      59 -68.8630      60 -68.8948
```

The point-charge model gives +0.069 eV for the images. Beyond 4.73 Å the 15 far atoms' potentials differ from the model's by −0.087 V, with a scatter of 0.092 V. So E_corr = 0.069 − (−1)(−0.087) = −0.018 eV.

E_defect − E_perfect = −733.6695 − (−742.3800) = 8.711 eV.

With the second sampling of k the same atoms gave this.

```
   1 F= -.73348041E+03 E0= -.73348041E+03  d E =-.221868E-26  mag=     4.0000
```

There the difference is −733.4804 − (−742.1869) = 8.707 eV. The error bar is √(0.004² + 0.092² + 0.001²), which is rounded to 0.09 eV.

Against the pure elements, with E_F = 0, E_f = 8.711 + (−0.018) + (−13.785) − (−6.668) + (−1)(4.532) = −2.96 ± 0.09 eV. It becomes −2.96 + (−5.76) − (−8.61) = −0.10 eV when O-rich and −2.96 + (−1.23) − (−4.99) = 0.81 eV when O-poor.

##### Its transition levels

Its lowest states cross where E_F = (−2.96 − (−3.84))/2 = 0.44 eV, from +1 to −1.

#### The Ga-on-Ti substitute, on site Ti1

##### Charge +1

VASP printed this energy after each step of the relaxation, in eV, and then these last iterations.

```
   1 F= -.74053244E+03 E0= -.74053244E+03  d E =-.302674E-22  mag=     6.0000
   1 F= -.74036597E+03 E0= -.74036597E+03  d E =-.740366E+03  mag=     6.0000
   2 F= -.74081433E+03 E0= -.74081433E+03  d E =-.740814E+03  mag=     6.0000
   3 F= -.74084011E+03 E0= -.74084011E+03  d E =-.740840E+03  mag=     6.0000
   4 F= -.74086429E+03 E0= -.74086429E+03  d E =-.740864E+03  mag=     6.0000
   5 F= -.74086324E+03 E0= -.74086324E+03  d E =-.740863E+03  mag=     6.0000
   6 F= -.74086809E+03 E0= -.74086809E+03  d E =-.740868E+03  mag=     6.0000
   7 F= -.74086774E+03 E0= -.74086774E+03  d E =-.740868E+03  mag=     6.0000
   8 F= -.74086824E+03 E0= -.74086824E+03  d E =-.740868E+03  mag=     6.0000
   1 F= -.74086805E+03 E0= -.74086805E+03  d E =-.253242E-33  mag=     6.0000

       N       E                     dE             d eps       ncg     rms          rms(c)
...
DAV:   2    -0.740896699517E+03    0.10537E-01   -0.11349E-01   952   0.969E-01    0.867E-01
DAV:   3    -0.740876933378E+03    0.19766E-01   -0.20016E-02  1024   0.594E-01    0.516E-01
DAV:   4    -0.740867897288E+03    0.90361E-02   -0.42919E-02  1040   0.696E-01    0.200E-01
DAV:   5    -0.740868191306E+03   -0.29402E-03   -0.10118E-02  1036   0.304E-01    0.166E-01
DAV:   6    -0.740868055033E+03    0.13627E-03   -0.44923E-03   968   0.172E-01    0.104E-01
DAV:   7    -0.740868053229E+03    0.18038E-05   -0.96011E-04   944   0.932E-02
   1 F= -.74086805E+03 E0= -.74086805E+03  d E =-.253242E-33  mag=     6.0000

  free  energy   TOTEN  =      -740.86805323 eV
  energy  without entropy=     -740.86805323  energy(sigma->0) =     -740.86805323
```

It has 2 holes more than the nominal charges would give. It started from the neutral state's atoms. In 10 steps F fell by 0.34 eV, E0 ended at −740.8681 eV, and the largest force ended at 0.037 eV/Å. The cell's moment is 6.00 μB, against 4.00 without the defect. The relaxation and the second sampling of k took 11 min of wall time on 16 CPU cores.

Its atoms are O 1 to 36, Ti 37 to 41, Ga 42, Ge 43 to 46, Sr 47 to 58 and Ru 59 to 60. These are the relaxed atoms nearest to the defect, and any others that moved far, with the moments that VASP found in their spheres.

| Atom | From the defect (Å) | Offset x, y, z (Å) | Moved (Å) | Moment (μB) |
|---|---|---|---|---|
| Ga42 (the defect's) | 0.00 | 0.00 0.00 0.00 | 0.03 | −0.01 |
| O18 | 1.95 | 0.76 1.38 1.15 | 0.03 | 0.00 |
| O2 | 1.95 | 1.57 −0.04 −1.16 | 0.02 | 0.00 |
| O1 | 1.97 | −0.87 1.36 −1.14 | 0.03 | 0.01 |
| O22 | 1.98 | 0.75 −1.43 1.14 | 0.03 | 0.01 |
| O3 | 1.99 | −0.86 −1.40 −1.12 | 0.03 | 0.15 |
| O29 | 2.00 | −1.65 −0.03 1.13 | 0.08 | 0.15 |
| Sr53 | 3.23 | 3.05 −0.02 1.08 | 0.06 | 0.00 |
| Sr52 | 3.24 | 1.50 2.65 −1.10 | 0.05 | 0.00 |
| Sr47 | 3.30 | −0.04 −0.01 −3.30 | 0.05 | 0.00 |
| Sr50 | 3.30 | −0.05 −0.03 3.30 | 0.05 | 0.00 |
| Sr49 | 3.31 | −1.61 2.68 1.09 | 0.04 | 0.00 |
| Sr54 | 3.31 | 1.52 −2.73 −1.10 | 0.05 | 0.00 |
| Sr56 | 3.39 | −3.19 −0.01 −1.13 | 0.04 | 0.00 |
| Ru59 | 3.89 | −1.63 −2.74 −2.23 | 0.02 | 2.09 |

VASP's levels round the last filled one were these, in eV.

```
 spin component 1
 k-point     1 :       0.1470    0.1870    0.2500
  band No.  band energies     occupation
    213       3.2155      1.00000
    214       3.2638      1.00000
    215       3.3095      1.00000
    216       3.3280      1.00000
    217       3.3851      1.00000
    218       3.4189      1.00000
    219       6.5969      0.00000
    220       6.8384      0.00000
    221       6.9334      0.00000
    222       6.9596      0.00000
    223       6.9872      0.00000
    224       7.0137      0.00000
 spin component 2
 k-point     1 :       0.1470    0.1870    0.2500
  band No.  band energies     occupation
    207       3.1158      1.00000
    208       3.1206      1.00000
    209       3.1481      1.00000
    210       3.2233      1.00000
    211       3.3452      1.00000
    212       3.3978      1.00000
    213       5.2276      0.00000
    214       5.2987      0.00000
    215       5.3605      0.00000
    216       5.4308      0.00000
    217       5.5971      0.00000
    218       5.6016      0.00000
```

The mean potential at the atoms differs from the perfect cell's so that +0.072 eV is added to each, and the perfect cell's highest filled level, 4.541 eV, is taken away. The shares are from VASP's projections on the atoms.

| Spin | Band | Level (eV) | Filling | Atoms spanned | Largest shares |
|---|---|---|---|---|---|
| up | 218 | −1.05 | 1.00 | 13.4 | Ru60 17%, Ru59 14%, O29 9% |
| up | 219 | 2.13 | 0.00 | 9.1 | Ru60 21%, Ru59 21%, Ti40 8% |
| down | 212 | −1.07 | 1.00 | 27 | O2 9%, O1 5%, O26 5% |
| down | 213 | 0.76 | 0.00 | 4.3 | Ru59 40%, Ru60 26%, Ti39 4% |
| down | 214 | 0.83 | 0.00 | 4.2 | Ru59 35%, Ru60 33%, Ti41 4% |
| down | 215 | 0.89 | 0.00 | 3.5 | Ru60 51%, Ru59 12%, O30 4% |
| down | 216 | 0.96 | 0.00 | 3.2 | Ru59 54%, Ru60 11%, O3 7% |

VASP's potentials at the atoms were these, in eV.

```
       1 -73.1856       2 -73.2189       3 -73.9722       4 -74.0599       5 -74.0218
       6 -74.0981       7 -73.5234       8 -73.5185       9 -74.1001      10 -73.5709
      11 -73.7167      12 -73.5967      13 -74.0498      14 -73.7293      15 -73.5217
      16 -73.5420      17 -73.5283      18 -73.2088      19 -73.7228      20 -73.9687
      21 -73.5680      22 -73.1609      23 -73.7292      24 -73.5359      25 -74.1302
      26 -73.5027      27 -73.5341      28 -74.1163      29 -73.8785      30 -74.0430
      31 -73.5730      32 -74.0213      33 -73.7403      34 -73.7323      35 -73.5082
      36 -73.5524      37 -58.0267      38 -58.0244      39 -58.0217      40 -58.0246
      41 -57.9978      42 -69.4188      43 -35.8295      44 -35.8050      45 -35.8346
      46 -35.8288      47 -39.1083      48 -39.1437      49 -39.0410      50 -39.0656
      51 -39.1116      52 -39.0397      53 -39.0467      54 -39.0689      55 -39.0938
      56 -39.1193      57 -39.1135      58 -39.0860      59 -70.2521      60 -70.2363
```

The point-charge model gives +0.069 eV for the images. Beyond 4.73 Å the 15 far atoms' potentials differ from the model's by +0.105 V, with a scatter of 0.107 V. So E_corr = 0.069 − (+1)(0.105) = −0.036 eV.

E_defect − E_perfect = −740.8681 − (−742.3800) = 1.512 eV.

With the second sampling of k the same atoms gave this.

```
   1 F= -.74063568E+03 E0= -.74063568E+03  d E =-.208616E-13  mag=     6.0000
```

There the difference is −740.6357 − (−742.1869) = 1.551 eV. The error bar is √(0.039² + 0.107² + 0.001²), which is rounded to 0.12 eV.

Against the pure elements, with E_F = 0, E_f = 1.512 + (−0.036) + (−12.696) − (−11.032) + (+1)(4.532) = 4.34 ± 0.12 eV. It becomes 4.34 + (−10.64) − (−5.45) = −0.84 eV when O-rich and 4.34 + (−6.11) − (−1.83) = 0.06 eV when O-poor.

##### Charge 0

VASP printed this energy after each step of the relaxation, in eV, and then these last iterations.

```
   1 F= -.73496112E+03 E0= -.73496112E+03  d E =-.511704E-43  mag=     4.9999
   1 F= -.73520776E+03 E0= -.73520776E+03  d E =-.735208E+03  mag=     5.0052
   2 F= -.73583867E+03 E0= -.73583867E+03  d E =-.735839E+03  mag=     4.9931
   3 F= -.73582859E+03 E0= -.73582859E+03  d E =-.735829E+03  mag=     4.9961
   4 F= -.73597854E+03 E0= -.73597854E+03  d E =-.735979E+03  mag=     5.0009
   5 F= -.73596971E+03 E0= -.73596971E+03  d E =-.735970E+03  mag=     4.9998
   6 F= -.73598518E+03 E0= -.73598518E+03  d E =-.735985E+03  mag=     4.9998
   7 F= -.73598464E+03 E0= -.73598464E+03  d E =-.735985E+03  mag=     5.0000
   8 F= -.73598542E+03 E0= -.73598542E+03  d E =-.735985E+03  mag=     5.0003
   9 F= -.73598514E+03 E0= -.73598514E+03  d E =-.735985E+03  mag=     5.0005
  10 F= -.73598547E+03 E0= -.73598547E+03  d E =-.735985E+03  mag=     5.0001
   1 F= -.73598540E+03 E0= -.73598540E+03  d E =-.442158E-23  mag=     5.0000

       N       E                     dE             d eps       ncg     rms          rms(c)
...
DAV:   2    -0.736004007339E+03    0.95732E-02   -0.86776E-02   968   0.923E-01    0.749E-01
DAV:   3    -0.735993985064E+03    0.10022E-01   -0.99584E-03  1088   0.426E-01    0.490E-01
DAV:   4    -0.735985640057E+03    0.83450E-02   -0.27443E-02  1136   0.649E-01    0.203E-01
DAV:   5    -0.735985838022E+03   -0.19797E-03   -0.92907E-03  1080   0.254E-01    0.188E-01
DAV:   6    -0.735985516953E+03    0.32107E-03   -0.15595E-03  1040   0.104E-01    0.105E-01
DAV:   7    -0.735985403973E+03    0.11298E-03   -0.39971E-04   728   0.616E-02
   1 F= -.73598540E+03 E0= -.73598540E+03  d E =-.442158E-23  mag=     5.0000

  free  energy   TOTEN  =      -735.98540397 eV
  energy  without entropy=     -735.98540397  energy(sigma->0) =     -735.98540397
```

It has 1 hole more than the nominal charges would give. It started from PET-MAD's structure, with the bonds round one or two ions bent to hold the extra charge, slightly shaken. In 12 steps F fell by 1.02 eV, E0 ended at −735.9854 eV, and the largest force ended at 0.039 eV/Å. The cell's moment is 5.00 μB, against 4.00 without the defect. The relaxation and the second sampling of k took 32 min of wall time on 16 CPU cores.

Its atoms are O 1 to 36, Ti 37 to 41, Ga 42, Ge 43 to 46, Sr 47 to 58 and Ru 59 to 60. These are the relaxed atoms nearest to the defect, and any others that moved far, with the moments that VASP found in their spheres.

| Atom | From the defect (Å) | Offset x, y, z (Å) | Moved (Å) | Moment (μB) |
|---|---|---|---|---|
| Ga42 (the defect's) | 0.00 | 0.00 0.00 0.00 | 0.02 | −0.01 |
| O18 | 1.95 | 0.76 1.37 1.15 | 0.03 | 0.00 |
| O2 | 1.95 | 1.56 −0.03 −1.17 | 0.02 | 0.00 |
| O1 | 1.97 | −0.85 1.36 −1.14 | 0.02 | 0.00 |
| O22 | 1.97 | 0.75 −1.44 1.13 | 0.03 | 0.01 |
| O3 | 1.98 | −0.85 −1.39 −1.13 | 0.03 | 0.16 |
| O29 | 1.98 | −1.64 −0.03 1.12 | 0.07 | 0.14 |
| Sr53 | 3.25 | 3.06 −0.03 1.09 | 0.06 | 0.00 |
| Sr52 | 3.25 | 1.52 2.66 −1.09 | 0.05 | 0.00 |
| Sr47 | 3.30 | −0.04 −0.01 −3.30 | 0.05 | 0.00 |
| Sr50 | 3.31 | −0.03 −0.03 3.31 | 0.04 | 0.00 |
| Sr54 | 3.31 | 1.53 −2.73 −1.10 | 0.04 | 0.00 |
| Sr49 | 3.32 | −1.60 2.69 1.09 | 0.03 | 0.00 |
| Sr56 | 3.38 | −3.19 −0.01 −1.12 | 0.03 | 0.00 |

VASP's levels round the last filled one were these, in eV.

```
 spin component 1
 k-point     1 :       0.1470    0.1870    0.2500
  band No.  band energies     occupation
    213       3.2843      1.00000
    214       3.3030      1.00000
    215       3.3969      1.00000
    216       3.6146      1.00000
    217       3.6466      1.00000
    218       3.9709      1.00000
    219       6.8042      0.00000
    220       6.9953      0.00000
    221       7.0178      0.00000
    222       7.0357      0.00000
    223       7.0571      0.00000
    224       7.0863      0.00000
 spin component 2
 k-point     1 :       0.1470    0.1870    0.2500
  band No.  band energies     occupation
    208       3.1563      1.00000
    209       3.1697      1.00000
    210       3.2259      1.00000
    211       3.3478      1.00000
    212       3.4179      1.00000
    213       4.5028      1.00000
    214       5.4035      0.00000
    215       5.4452      0.00000
    216       5.5028      0.00000
    217       5.8401      0.00000
    218       5.8882      0.00000
    219       7.0325      0.00000
```

The mean potential at the atoms differs from the perfect cell's so that +0.022 eV is added to each, and the perfect cell's highest filled level, 4.541 eV, is taken away. The shares are from VASP's projections on the atoms.

| Spin | Band | Level (eV) | Filling | Atoms spanned | Largest shares |
|---|---|---|---|---|---|
| up | 218 | −0.55 | 1.00 | 3.6 | Ru59 50%, O5 8%, O4 8% |
| up | 219 | 2.29 | 0.00 | 8.3 | Ru60 28%, Ru59 13%, Ti37 9% |
| down | 213 | −0.02 | 1.00 | 2.7 | Ru59 60%, O32 6%, O25 5% |
| down | 214 | 0.89 | 0.00 | 2.4 | Ru60 63%, O30 5%, O13 5% |
| down | 215 | 0.93 | 0.00 | 2.6 | Ru60 61%, Ru59 7%, O29 6% |
| down | 216 | 0.98 | 0.00 | 2.4 | Ru60 63%, O29 6%, O20 5% |

E_defect − E_perfect = −735.9854 − (−742.3800) = 6.395 eV.

With the second sampling of k the same atoms gave this.

```
   1 F= -.73578609E+03 E0= -.73578609E+03  d E =-.132322E-28  mag=     5.0000
```

There the difference is −735.7861 − (−742.1869) = 6.401 eV. The error bar is √(0.006² + 0.001²), which is rounded to 0.01 eV.

Against the pure elements, with E_F = 0, E_f = 6.395 + (−12.696) − (−11.032) = 4.73 ± 0.01 eV. It becomes 4.73 + (−10.64) − (−5.45) = −0.46 eV when O-rich and 4.73 + (−6.11) − (−1.83) = 0.45 eV when O-poor.

##### Charge −1

VASP printed this energy after each step of the relaxation, in eV, and then these last iterations.

```
   1 F= -.73062669E+03 E0= -.73062669E+03  d E =-.854259E-43  mag=     4.0000
   1 F= -.73012246E+03 E0= -.73012246E+03  d E =-.730122E+03  mag=     3.9995
   2 F= -.73092366E+03 E0= -.73092366E+03  d E =-.730924E+03  mag=     3.9998
   3 F= -.73092460E+03 E0= -.73092460E+03  d E =-.730925E+03  mag=     4.0005
   4 F= -.73094913E+03 E0= -.73094913E+03  d E =-.730949E+03  mag=     4.0001
   5 F= -.73094750E+03 E0= -.73094750E+03  d E =-.730948E+03  mag=     4.0000
   6 F= -.73095314E+03 E0= -.73095314E+03  d E =-.730953E+03  mag=     4.0003
   7 F= -.73095245E+03 E0= -.73095245E+03  d E =-.730952E+03  mag=     4.0009
   8 F= -.73095315E+03 E0= -.73095315E+03  d E =-.730953E+03  mag=     4.0003
   1 F= -.73095301E+03 E0= -.73095301E+03  d E =-.134010E-36  mag=     4.0000
   1 F= -.73095338E+03 E0= -.73095338E+03  d E =-.729659E-37  mag=     4.0000

       N       E                     dE             d eps       ncg     rms          rms(c)
...
DAV:   2    -0.730968217996E+03    0.62068E-02   -0.77283E-02  1032   0.842E-01    0.663E-01
DAV:   3    -0.730959925479E+03    0.82925E-02   -0.86194E-03  1256   0.403E-01    0.454E-01
DAV:   4    -0.730953111645E+03    0.68138E-02   -0.25350E-02  1200   0.639E-01    0.156E-01
DAV:   5    -0.730953628123E+03   -0.51648E-03   -0.90339E-03  1008   0.254E-01    0.163E-01
DAV:   6    -0.730953410225E+03    0.21790E-03   -0.18811E-03  1224   0.111E-01    0.875E-02
DAV:   7    -0.730953383780E+03    0.26445E-04   -0.24591E-04   600   0.600E-02
   1 F= -.73095338E+03 E0= -.73095338E+03  d E =-.729659E-37  mag=     4.0000

  free  energy   TOTEN  =      -730.95338378 eV
  energy  without entropy=     -730.95338378  energy(sigma->0) =     -730.95338378
```

At this charge every ion could keep its nominal one. It started from the perfect crystal's positions, slightly shaken. In 11 steps F fell by 0.33 eV, E0 ended at −730.9534 eV, and the largest force ended at 0.026 eV/Å. The cell's moment is 4.00 μB, against 4.00 without the defect. The relaxation and the second sampling of k took 12 min of wall time on 16 CPU cores.

Its atoms are O 1 to 36, Ti 37 to 41, Ga 42, Ge 43 to 46, Sr 47 to 58 and Ru 59 to 60. These are the relaxed atoms nearest to the defect, and any others that moved far, with the moments that VASP found in their spheres.

| Atom | From the defect (Å) | Offset x, y, z (Å) | Moved (Å) | Moment (μB) |
|---|---|---|---|---|
| Ga42 (the defect's) | 0.00 | 0.00 0.00 0.00 | 0.02 | −0.01 |
| O29 | 1.93 | −1.59 −0.03 1.09 | 0.01 | 0.05 |
| O2 | 1.96 | 1.56 −0.03 −1.17 | 0.03 | 0.00 |
| O18 | 1.96 | 0.80 1.38 1.14 | 0.02 | 0.00 |
| O1 | 1.97 | −0.83 1.37 −1.16 | 0.02 | 0.00 |
| O22 | 1.98 | 0.78 −1.44 1.11 | 0.03 | 0.01 |
| O3 | 1.99 | −0.83 −1.40 −1.14 | 0.01 | 0.16 |
| Sr53 | 3.26 | 3.07 −0.03 1.10 | 0.05 | 0.00 |
| Sr52 | 3.26 | 1.52 2.67 −1.10 | 0.04 | 0.00 |
| Sr50 | 3.29 | −0.04 −0.02 3.29 | 0.06 | 0.00 |
| Sr49 | 3.30 | −1.59 2.67 1.09 | 0.06 | 0.00 |
| Sr47 | 3.32 | −0.04 0.00 −3.32 | 0.03 | 0.00 |
| Sr54 | 3.32 | 1.54 −2.73 −1.10 | 0.03 | 0.00 |
| Sr51 | 3.36 | −1.61 −2.73 1.11 | 0.05 | 0.00 |

VASP's levels round the last filled one were these, in eV.

```
 spin component 1
 k-point     1 :       0.1470    0.1870    0.2500
  band No.  band energies     occupation
    213       3.5705      1.00000
    214       3.6186      1.00000
    215       3.6406      1.00000
    216       3.6647      1.00000
    217       4.0583      1.00000
    218       4.1668      1.00000
    219       7.0329      0.00000
    220       7.0690      0.00000
    221       7.0756      0.00000
    222       7.1072      0.00000
    223       7.1753      0.00000
    224       7.1862      0.00000
 spin component 2
 k-point     1 :       0.1470    0.1870    0.2500
  band No.  band energies     occupation
    209       3.1927      1.00000
    210       3.2458      1.00000
    211       3.3426      1.00000
    212       3.4385      1.00000
    213       4.5271      1.00000
    214       4.6596      1.00000
    215       5.8077      0.00000
    216       5.8932      0.00000
    217       5.9264      0.00000
    218       5.9618      0.00000
    219       7.0759      0.00000
    220       7.1088      0.00000
```

The mean potential at the atoms differs from the perfect cell's so that −0.025 eV is added to each, and the perfect cell's highest filled level, 4.541 eV, is taken away. The shares are from VASP's projections on the atoms.

| Spin | Band | Level (eV) | Filling | Atoms spanned | Largest shares |
|---|---|---|---|---|---|
| up | 218 | −0.40 | 1.00 | 3.8 | Ru60 48%, O29 13%, O30 7% |
| up | 219 | 2.47 | 0.00 | 9.9 | Ti38 17%, Ti37 15%, Ti40 13% |
| down | 214 | 0.09 | 1.00 | 2.5 | Ru60 62%, O29 9%, O20 6% |
| down | 215 | 1.24 | 0.00 | 3.5 | Ru60 51%, Ru59 12%, Ti37 6% |

VASP's potentials at the atoms were these, in eV.

```
       1 -73.1822       2 -73.2230       3 -73.8377       4 -73.8293       5 -73.8368
       6 -73.9747       7 -73.5401       8 -73.5065       9 -73.9265      10 -73.5620
      11 -73.4880      12 -73.5847      13 -73.9737      14 -73.5554      15 -73.5343
      16 -73.4893      17 -73.5038      18 -73.2148      19 -73.5351      20 -73.7552
      21 -73.5143      22 -73.1726      23 -73.5033      24 -73.5556      25 -73.9514
      26 -73.4834      27 -73.5324      28 -73.9777      29 -73.2669      30 -73.8231
      31 -73.5045      32 -73.7659      33 -73.5500      34 -73.6502      35 -73.4821
      36 -73.4751      37 -57.8796      38 -57.8907      39 -57.7965      40 -57.8758
      41 -57.7988      42 -69.3578      43 -35.8367      44 -35.8082      45 -35.8196
      46 -35.8162      47 -39.2945      48 -39.3241      49 -39.1768      50 -39.1962
      51 -39.2717      52 -39.1962      53 -39.1999      54 -39.2179      55 -39.2351
      56 -39.2600      57 -39.2407      58 -39.2280      59 -68.8892      60 -68.8427
```

The point-charge model gives +0.069 eV for the images. Beyond 4.73 Å the 15 far atoms' potentials differ from the model's by −0.007 V, with a scatter of 0.039 V. So E_corr = 0.069 − (−1)(−0.007) = +0.063 eV.

E_defect − E_perfect = −730.9534 − (−742.3800) = 11.427 eV.

With the second sampling of k the same atoms gave this.

```
   1 F= -.73078798E+03 E0= -.73078798E+03  d E =-.153681E-26  mag=     4.0000
```

There the difference is −730.7880 − (−742.1869) = 11.399 eV. The error bar is √(0.028² + 0.039² + 0.000²), which is rounded to 0.05 eV.

Against the pure elements, with E_F = 0, E_f = 11.427 + (0.063) + (−12.696) − (−11.032) + (−1)(4.532) = 5.29 ± 0.05 eV. It becomes 5.29 + (−10.64) − (−5.45) = 0.11 eV when O-rich and 5.29 + (−6.11) − (−1.83) = 1.01 eV when O-poor.

##### Its transition levels

Its lowest states cross where E_F = (4.73 − (4.34))/1 = 0.39 eV, from +1 to 0 and E_F = (5.29 − (4.73))/1 = 0.56 eV, from 0 to −1.

#### The Nb-on-Ru substitute, on site Ru1

##### Charge +1

VASP printed this energy after each step of the relaxation, in eV, and then these last iterations.

```
   1 F= -.75329477E+03 E0= -.75329477E+03  d E =-.506106E-45  mag=     2.0001
   1 F= -.75231436E+03 E0= -.75231436E+03  d E =-.752314E+03  mag=     2.0000
   2 F= -.75369175E+03 E0= -.75369175E+03  d E =-.753692E+03  mag=     2.0000
   3 F= -.75368573E+03 E0= -.75368573E+03  d E =-.753686E+03  mag=     1.9998
   4 F= -.75371736E+03 E0= -.75371736E+03  d E =-.753717E+03  mag=     2.0000
   5 F= -.75371518E+03 E0= -.75371518E+03  d E =-.753715E+03  mag=     2.0002
   6 F= -.75372067E+03 E0= -.75372067E+03  d E =-.753721E+03  mag=     2.0002
   7 F= -.75371981E+03 E0= -.75371981E+03  d E =-.753720E+03  mag=     2.0003
   8 F= -.75372094E+03 E0= -.75372094E+03  d E =-.753721E+03  mag=     2.0001
   1 F= -.75372061E+03 E0= -.75372061E+03  d E =-.124953E-20  mag=     2.0000

       N       E                     dE             d eps       ncg     rms          rms(c)
...
DAV:   2    -0.753753069665E+03    0.96814E-02   -0.14770E-01  1032   0.127E+00    0.948E-01
DAV:   3    -0.753732149743E+03    0.20920E-01   -0.19601E-02  1104   0.607E-01    0.593E-01
DAV:   4    -0.753719996356E+03    0.12153E-01   -0.48953E-02  1168   0.808E-01    0.200E-01
DAV:   5    -0.753720908119E+03   -0.91176E-03   -0.13753E-02   980   0.339E-01    0.198E-01
DAV:   6    -0.753720627461E+03    0.28066E-03   -0.24547E-03  1128   0.148E-01    0.122E-01
DAV:   7    -0.753720613796E+03    0.13665E-04   -0.42328E-04   692   0.808E-02
   1 F= -.75372061E+03 E0= -.75372061E+03  d E =-.124953E-20  mag=     2.0000

  free  energy   TOTEN  =      -753.72061380 eV
  energy  without entropy=     -753.72061380  energy(sigma->0) =     -753.72061380
```

At this charge every ion could keep its nominal one. It started from the perfect crystal's positions, slightly shaken. In 10 steps F fell by 0.43 eV, E0 ended at −753.7206 eV, and the largest force ended at 0.050 eV/Å. The cell's moment is 2.00 μB, against 4.00 without the defect. The relaxation and the second sampling of k took 10 min of wall time on 16 CPU cores.

Its atoms are O 1 to 36, Ti 37 to 42, Ge 43 to 46, Sr 47 to 58, Nb 59 and Ru 60. These are the relaxed atoms nearest to the defect, and any others that moved far, with the moments that VASP found in their spheres.

| Atom | From the defect (Å) | Offset x, y, z (Å) | Moved (Å) | Moment (μB) |
|---|---|---|---|---|
| Nb59 (the defect's) | 0.00 | 0.00 0.00 0.00 | 0.01 | 0.00 |
| O4 | 1.96 | −0.81 1.38 −1.13 | 0.01 | 0.00 |
| O3 | 1.96 | 0.82 1.37 1.13 | 0.05 | 0.00 |
| O32 | 1.96 | −1.62 −0.04 1.11 | 0.01 | 0.00 |
| O6 | 1.97 | −0.78 −1.40 −1.15 | 0.04 | 0.00 |
| O5 | 1.98 | 1.62 −0.02 −1.13 | 0.01 | 0.00 |
| O25 | 1.98 | 0.80 −1.40 1.15 | 0.01 | 0.00 |
| Sr57 | 3.38 | −3.19 −0.02 −1.12 | 0.04 | 0.00 |
| Sr56 | 3.38 | −1.60 2.76 1.12 | 0.05 | 0.00 |
| Sr47 | 3.39 | 1.60 2.77 −1.11 | 0.05 | 0.00 |
| Sr48 | 3.39 | −0.01 −0.03 −3.39 | 0.04 | 0.00 |
| Sr51 | 3.40 | 0.00 −0.03 3.40 | 0.04 | 0.00 |
| Sr54 | 3.40 | 3.20 −0.02 1.14 | 0.03 | 0.00 |
| Sr55 | 3.41 | 1.60 −2.79 −1.12 | 0.03 | 0.00 |

VASP's levels round the last filled one were these, in eV.

```
 spin component 1
 k-point     1 :       0.1470    0.1870    0.2500
  band No.  band energies     occupation
    211       3.1001      1.00000
    212       3.1442      1.00000
    213       3.2466      1.00000
    214       3.4653      1.00000
    215       3.5121      1.00000
    216       3.8916      1.00000
    217       6.5147      0.00000
    218       6.5291      0.00000
    219       6.6084      0.00000
    220       6.9845      0.00000
    221       6.9920      0.00000
    222       7.0189      0.00000
 spin component 2
 k-point     1 :       0.1470    0.1870    0.2500
  band No.  band energies     occupation
    209       2.9769      1.00000
    210       3.0279      1.00000
    211       3.1155      1.00000
    212       3.1848      1.00000
    213       3.2683      1.00000
    214       4.4426      1.00000
    215       5.6681      0.00000
    216       5.6948      0.00000
    217       6.5383      0.00000
    218       6.5731      0.00000
    219       6.6119      0.00000
    220       6.9952      0.00000
```

The mean potential at the atoms differs from the perfect cell's so that +0.087 eV is added to each, and the perfect cell's highest filled level, 4.541 eV, is taken away. The shares are from VASP's projections on the atoms.

| Spin | Band | Level (eV) | Filling | Atoms spanned | Largest shares |
|---|---|---|---|---|---|
| up | 216 | −0.56 | 1.00 | 3.2 | Ru60 54%, O20 8%, O30 7% |
| up | 217 | 2.06 | 0.00 | 6.7 | Nb59 27%, Ti41 18%, Ti39 14% |
| down | 214 | −0.01 | 1.00 | 2.5 | Ru60 62%, O30 6%, O20 6% |
| down | 215 | 1.21 | 0.00 | 2.6 | Ru60 61%, Ti39 5%, Ti40 5% |

VASP's potentials at the atoms were these, in eV.

```
       1 -73.5916       2 -73.5657       3 -74.0223       4 -74.0501       5 -73.9886
       6 -73.9737       7 -73.6076       8 -73.5469       9 -74.0164      10 -73.5788
      11 -73.5801      12 -73.6608      13 -74.0965      14 -73.7945      15 -73.6165
      16 -73.5899      17 -73.6158      18 -73.7219      19 -73.7870      20 -73.8689
      21 -73.5862      22 -73.6136      23 -73.7425      24 -73.6269      25 -74.0733
      26 -73.5594      27 -73.6037      28 -74.1801      29 -73.8863      30 -73.8862
      31 -73.6338      32 -73.9925      33 -73.6056      34 -73.8025      35 -73.4946
      36 -73.5367      37 -57.9137      38 -57.9209      39 -58.0172      40 -57.9264
      41 -58.0258      42 -57.9134      43 -35.8784      44 -35.8747      45 -35.8890
      46 -35.8705      47 -39.2685      48 -39.2623      49 -39.1646      50 -39.1878
      51 -39.2796      52 -39.1763      53 -39.1858      54 -39.2023      55 -39.1860
      56 -39.2719      57 -39.1993      58 -39.1780      59 -41.8151      60 -69.0331
```

The point-charge model gives +0.069 eV for the images. Beyond 4.73 Å the 15 far atoms' potentials differ from the model's by +0.131 V, with a scatter of 0.089 V. So E_corr = 0.069 − (+1)(0.131) = −0.062 eV.

E_defect − E_perfect = −753.7206 − (−742.3800) = −11.341 eV.

With the second sampling of k the same atoms gave this.

```
   1 F= -.75348052E+03 E0= -.75348052E+03  d E =-.306565E-11  mag=     2.0000
```

There the difference is −753.4805 − (−742.1869) = −11.294 eV. The error bar is √(0.047² + 0.089² + 0.001²), which is rounded to 0.10 eV.

Against the pure elements, with E_F = 0, E_f = −11.341 + (−0.062) + (−23.410) − (−24.536) + (+1)(4.532) = −5.74 ± 0.10 eV. It becomes −5.74 + (−4.45) − (−9.86) = −0.33 eV when O-rich and −5.74 + (0.00) − (−3.82) = −1.92 eV when O-poor.

##### Charge 0

VASP printed this energy after each step of the relaxation, in eV, and then these last iterations.

```
   1 F= -.74696774E+03 E0= -.74696774E+03  d E =-.335266E-30  mag=     1.0001
   1 F= -.74582294E+03 E0= -.74582294E+03  d E =-.745823E+03  mag=     1.0000
   1 F= -.74828661E+03 E0= -.74828661E+03  d E =-.400588E-31  mag=     1.0000
   1 F= -.74815373E+03 E0= -.74815373E+03  d E =-.734682E-13  mag=     1.0000
   1 F= -.74846410E+03 E0= -.74846410E+03  d E =-.152856E-25  mag=     1.0000
   1 F= -.74842716E+03 E0= -.74842716E+03  d E =-.136018E-20  mag=     1.0000
   1 F= -.74849929E+03 E0= -.74849929E+03  d E =-.114949E-17  mag=     1.0000
   1 F= -.74849710E+03 E0= -.74849710E+03  d E =-.329155E-21  mag=     1.0000
   1 F= -.74850510E+03 E0= -.74850510E+03  d E =-.322330E-22  mag=     1.0000
   1 F= -.74850375E+03 E0= -.74850375E+03  d E =-.174142E-17  mag=     1.0000
   1 F= -.74850609E+03 E0= -.74850609E+03  d E =-.125013E-19  mag=     1.0000
   1 F= -.74850518E+03 E0= -.74850518E+03  d E =-.175215E-21  mag=     1.0000
   1 F= -.74850610E+03 E0= -.74850610E+03  d E =-.108684E-19  mag=     1.0000

       N       E                     dE             d eps       ncg     rms          rms(c)
...
DAV:   2    -0.748519187288E+03    0.49208E-02   -0.65547E-02  1072   0.884E-01    0.649E-01
DAV:   3    -0.748510691717E+03    0.84956E-02   -0.10200E-02  1192   0.433E-01    0.394E-01
DAV:   4    -0.748506103633E+03    0.45881E-02   -0.18510E-02  1144   0.505E-01    0.148E-01
DAV:   5    -0.748506273061E+03   -0.16943E-03   -0.43549E-03  1096   0.204E-01    0.130E-01
DAV:   6    -0.748506081259E+03    0.19180E-03   -0.21056E-03   952   0.137E-01    0.534E-02
DAV:   7    -0.748506100091E+03   -0.18832E-04   -0.32749E-04   600   0.681E-02
   1 F= -.74850610E+03 E0= -.74850610E+03  d E =-.108684E-19  mag=     1.0000

  free  energy   TOTEN  =      -748.50610009 eV
  energy  without entropy=     -748.50610009  energy(sigma->0) =     -748.50610009
```

It has 1 electron more than the nominal charges would give. It started from PET-MAD's structure, with the bonds round one or two ions bent to hold the extra charge, slightly shaken. In 13 steps F fell by 1.54 eV, E0 ended at −748.5061 eV, and the largest force ended at 0.025 eV/Å. The cell's moment is 1.00 μB, against 4.00 without the defect. The relaxation and the second sampling of k took 58 min of wall time on 16 CPU cores.

Its atoms are O 1 to 36, Ti 37 to 42, Ge 43 to 46, Sr 47 to 58, Nb 59 and Ru 60. These are the relaxed atoms nearest to the defect, and any others that moved far, with the moments that VASP found in their spheres.

| Atom | From the defect (Å) | Offset x, y, z (Å) | Moved (Å) | Moment (μB) |
|---|---|---|---|---|
| Nb59 (the defect's) | 0.00 | 0.00 0.00 0.00 | 0.01 | 0.00 |
| O3 | 1.96 | 0.82 1.39 1.11 | 0.05 | 0.00 |
| O4 | 1.96 | −0.83 1.38 −1.13 | 0.03 | 0.00 |
| O32 | 1.97 | −1.62 −0.03 1.12 | 0.02 | 0.00 |
| O6 | 1.97 | −0.78 −1.40 −1.14 | 0.04 | 0.00 |
| O25 | 1.97 | 0.79 −1.38 1.16 | 0.03 | 0.00 |
| O5 | 1.97 | 1.62 −0.04 −1.12 | 0.05 | 0.00 |
| Sr54 | 3.39 | 3.20 −0.01 1.13 | 0.03 | 0.00 |
| Sr57 | 3.40 | −3.20 −0.01 −1.13 | 0.04 | 0.00 |
| Sr48 | 3.40 | 0.00 0.00 −3.40 | 0.03 | 0.00 |
| Sr51 | 3.40 | 0.00 −0.01 3.40 | 0.06 | 0.00 |
| Sr47 | 3.40 | 1.60 2.78 −1.13 | 0.05 | 0.00 |
| Sr56 | 3.40 | −1.60 2.78 1.13 | 0.06 | 0.00 |
| Sr55 | 3.40 | 1.61 −2.78 −1.13 | 0.03 | 0.00 |

VASP's levels round the last filled one were these, in eV.

```
 spin component 1
 k-point     1 :       0.1470    0.1870    0.2500
  band No.  band energies     occupation
    211       3.1277      1.00000
    212       3.1709      1.00000
    213       3.2849      1.00000
    214       3.9268      1.00000
    215       4.4486      1.00000
    216       4.4650      1.00000
    217       6.6075      0.00000
    218       6.6412      0.00000
    219       6.6768      0.00000
    220       7.0800      0.00000
    221       7.0935      0.00000
    222       7.1139      0.00000
 spin component 2
 k-point     1 :       0.1470    0.1870    0.2500
  band No.  band energies     occupation
    210       3.0482      1.00000
    211       3.1317      1.00000
    212       3.1959      1.00000
    213       3.2876      1.00000
    214       4.7774      1.00000
    215       4.7923      1.00000
    216       6.0670      0.00000
    217       6.6221      0.00000
    218       6.6404      0.00000
    219       6.6754      0.00000
    220       7.0803      0.00000
    221       7.0973      0.00000
```

The mean potential at the atoms differs from the perfect cell's so that +0.037 eV is added to each, and the perfect cell's highest filled level, 4.541 eV, is taken away. The shares are from VASP's projections on the atoms.

| Spin | Band | Level (eV) | Filling | Atoms spanned | Largest shares |
|---|---|---|---|---|---|
| up | 216 | −0.04 | 1.00 | 2.4 | Ru60 64%, O20 5%, O29 4% |
| up | 217 | 2.10 | 0.00 | 6.6 | Nb59 29%, Ti40 13%, Ti41 13% |
| down | 214 | 0.27 | 1.00 | 2.3 | Ru60 65%, O29 4%, O20 4% |
| down | 215 | 0.29 | 1.00 | 2.3 | Ru60 66%, O29 4%, O20 4% |
| down | 216 | 1.56 | 0.00 | 3 | Ru60 56%, Ti38 8%, Ti41 8% |

E_defect − E_perfect = −748.5061 − (−742.3800) = −6.126 eV.

With the second sampling of k the same atoms gave this.

```
   1 F= -.74833322E+03 E0= -.74833322E+03  d E =-.289085E-32  mag=     1.0000
```

There the difference is −748.3332 − (−742.1869) = −6.146 eV. The error bar is √(0.020² + 0.001²), which is rounded to 0.02 eV.

Against the pure elements, with E_F = 0, E_f = −6.126 + (−23.410) − (−24.536) = −5.00 ± 0.02 eV. It becomes −5.00 + (−4.45) − (−9.86) = 0.41 eV when O-rich and −5.00 + (0.00) − (−3.82) = −1.18 eV when O-poor.

##### Charge −1

VASP printed this energy after each step of the relaxation, in eV, and then these last iterations.

```
   1 F= -.74267448E+03 E0= -.74267448E+03  d E =-.227116E-39  mag=    -0.0004
   1 F= -.74255897E+03 E0= -.74255897E+03  d E =-.742559E+03  mag=     0.0000
   2 F= -.74284023E+03 E0= -.74284023E+03  d E =-.742840E+03  mag=    -0.0000
   3 F= -.74284515E+03 E0= -.74284515E+03  d E =-.742845E+03  mag=     0.0000
   4 F= -.74286637E+03 E0= -.74286637E+03  d E =-.742866E+03  mag=    -0.0000
   5 F= -.74286515E+03 E0= -.74286515E+03  d E =-.742865E+03  mag=     0.0000
   6 F= -.74286810E+03 E0= -.74286810E+03  d E =-.742868E+03  mag=     0.0000
   7 F= -.74286812E+03 E0= -.74286812E+03  d E =-.742868E+03  mag=    -0.0000
   8 F= -.74286848E+03 E0= -.74286848E+03  d E =-.742868E+03  mag=    -0.0000
   1 F= -.74286866E+03 E0= -.74286866E+03  d E =-.217478E-43  mag=    -0.0000

       N       E                     dE             d eps       ncg     rms          rms(c)
DAV:   1    -0.742894005100E+03   -0.74289E+03   -0.10736E+00   976   0.319E+00    0.896E-01
DAV:   2    -0.742886421086E+03    0.75840E-02   -0.76689E-02  1104   0.918E-01    0.733E-01
DAV:   3    -0.742876592787E+03    0.98283E-02   -0.93666E-03  1088   0.396E-01    0.497E-01
DAV:   4    -0.742867736823E+03    0.88560E-02   -0.26387E-02  1008   0.618E-01    0.129E-01
DAV:   5    -0.742868598047E+03   -0.86122E-03   -0.10833E-02  1104   0.275E-01    0.160E-01
DAV:   6    -0.742868664264E+03   -0.66217E-04   -0.59064E-04   880   0.761E-02
   1 F= -.74286866E+03 E0= -.74286866E+03  d E =-.217478E-43  mag=    -0.0000

  free  energy   TOTEN  =      -742.86866426 eV
  energy  without entropy=     -742.86866426  energy(sigma->0) =     -742.86866426
```

It has 2 electrons more than the nominal charges would give. It started from the neutral state's atoms. In 10 steps F fell by 0.19 eV, E0 ended at −742.8687 eV, and the largest force ended at 0.050 eV/Å. The cell's moment is 0.00 μB, against 4.00 without the defect. The relaxation and the second sampling of k took 16 min of wall time on 16 CPU cores.

Its atoms are O 1 to 36, Ti 37 to 42, Ge 43 to 46, Sr 47 to 58, Nb 59 and Ru 60. These are the relaxed atoms nearest to the defect, and any others that moved far, with the moments that VASP found in their spheres.

| Atom | From the defect (Å) | Offset x, y, z (Å) | Moved (Å) | Moment (μB) |
|---|---|---|---|---|
| Nb59 (the defect's) | 0.00 | 0.00 0.00 0.00 | 0.02 | 0.00 |
| O6 | 1.96 | −0.77 −1.39 −1.14 | 0.04 | 0.00 |
| O25 | 1.96 | 0.78 −1.36 1.17 | 0.05 | 0.00 |
| O3 | 1.97 | 0.82 1.41 1.10 | 0.05 | 0.00 |
| O4 | 1.97 | −0.82 1.38 −1.14 | 0.03 | 0.00 |
| O32 | 1.97 | −1.63 −0.02 1.11 | 0.00 | 0.00 |
| O5 | 1.97 | 1.63 −0.04 −1.11 | 0.06 | 0.00 |
| Sr52 | 3.40 | −1.60 −2.78 1.12 | 0.05 | 0.00 |
| Sr54 | 3.40 | 3.21 0.00 1.13 | 0.04 | 0.00 |
| Sr57 | 3.40 | −3.21 0.00 −1.13 | 0.04 | 0.00 |
| Sr55 | 3.40 | 1.61 −2.78 −1.13 | 0.04 | 0.00 |
| Sr48 | 3.40 | 0.01 0.01 −3.40 | 0.04 | 0.00 |
| Sr51 | 3.40 | −0.01 0.01 3.40 | 0.06 | 0.00 |
| Sr56 | 3.41 | −1.61 2.79 1.14 | 0.07 | 0.00 |
| Ru60 | 5.46 | −1.59 2.71 4.46 | 0.02 | 0.00 |

VASP's levels round the last filled one were these, in eV. The second spin's were the same.

```
 spin component 1
 k-point     1 :       0.1470    0.1870    0.2500
  band No.  band energies     occupation
    211       3.1438      1.00000
    212       3.2202      1.00000
    213       3.2964      1.00000
    214       5.1194      1.00000
    215       5.1380      1.00000
    216       5.1656      1.00000
    217       6.7129      0.00000
    218       6.7486      0.00000
    219       6.7790      0.00000
    220       7.1937      0.00000
    221       7.2116      0.00000
    222       7.2356      0.00000
```

The mean potential at the atoms differs from the perfect cell's so that −0.012 eV is added to each, and the perfect cell's highest filled level, 4.541 eV, is taken away. The shares are from VASP's projections on the atoms.

| Band | Level (eV) | Filling | Atoms spanned | Largest shares |
|---|---|---|---|---|
| 214 | 0.57 | 1.00 | 2.1 | Ru60 68%, O29 3%, O20 3% |
| 215 | 0.59 | 1.00 | 2.1 | Ru60 68%, O20 3%, O29 3% |
| 216 | 0.61 | 1.00 | 2.2 | Ru60 67%, O30 4%, O13 4% |
| 217 | 2.16 | 0.00 | 6 | Nb59 32%, Ti40 15%, Ti37 15% |

An extra carrier sits on Ru60, 5.5 Å away, so this state is a polaron at a distance from the defect, and a nearer ion might bind it more strongly.

VASP's potentials at the atoms were these, in eV.

```
       1 -73.5433       2 -73.4108       3 -74.0197       4 -74.0105       5 -73.9803
       6 -73.8884       7 -73.5575       8 -73.5484       9 -73.9230      10 -73.5002
      11 -73.4087      12 -73.5520      13 -73.8318      14 -73.7247      15 -73.5546
      16 -73.5603      17 -73.5482      18 -73.7243      19 -73.7211      20 -73.8291
      21 -73.5830      22 -73.5857      23 -73.7240      24 -73.5524      25 -73.8992
      26 -73.4796      27 -73.5055      28 -73.9259      29 -73.8321      30 -73.8301
      31 -73.5487      32 -73.9877      33 -73.4269      34 -73.4304      35 -73.4797
      36 -73.5425      37 -57.6079      38 -57.5979      39 -57.5862      40 -57.6092
      41 -57.5939      42 -57.5877      43 -35.8081      44 -35.8581      45 -35.8809
      46 -35.7985      47 -39.4702      48 -39.4659      49 -39.3468      50 -39.3801
      51 -39.4632      52 -39.3046      53 -39.3762      54 -39.3198      55 -39.3041
      56 -39.4737      57 -39.3208      58 -39.3431      59 -41.7463      60 -66.4555
```

Ru60, 5.5 Å away, lies 2.5 V from the far atoms' median, and its moment has gone from 1.52 to 0.00 μB, so it holds a carrier. So the alignment leaves out O9, O28 and Ru60.

The point-charge model gives +0.069 eV for the images. Beyond 4.73 Å the 12 remaining far atoms' potentials differ from the model's by +0.106 V, with a scatter of 0.087 V. So E_corr = 0.069 − (−1)(0.106) = +0.176 eV.

E_defect − E_perfect = −742.8687 − (−742.3800) = −0.489 eV.

With the second sampling of k the same atoms gave this.

```
   1 F= -.74279063E+03 E0= -.74279063E+03  d E =-.108327E-12  mag=     0.0000
```

There the difference is −742.7906 − (−742.1869) = −0.604 eV. The error bar is √(0.115² + 0.087² + 0.001²), which is rounded to 0.15 eV.

Against the pure elements, with E_F = 0, E_f = −0.489 + (0.176) + (−23.410) − (−24.536) + (−1)(4.532) = −3.72 ± 0.15 eV. It becomes −3.72 + (−4.45) − (−9.86) = 1.69 eV when O-rich and −3.72 + (0.00) − (−3.82) = 0.10 eV when O-poor.

##### Its transition levels

Its lowest states cross where E_F = (−5.00 − (−5.74))/1 = 0.74 eV, from +1 to 0.

#### The Ag-on-Sr substitute, on site Sr2

##### Charge +1

VASP printed this energy after each step of the relaxation, in eV, and then these last iterations.

```
   1 F= -.74628246E+03 E0= -.74628246E+03  d E =-.325449E-45  mag=     5.9986
   1 F= -.74619923E+03 E0= -.74619923E+03  d E =-.746199E+03  mag=     6.0000
   2 F= -.74652539E+03 E0= -.74652539E+03  d E =-.746525E+03  mag=     6.0000
   3 F= -.74656673E+03 E0= -.74656673E+03  d E =-.746567E+03  mag=     6.0000
   4 F= -.74658761E+03 E0= -.74658761E+03  d E =-.746588E+03  mag=     6.0000
   5 F= -.74658916E+03 E0= -.74658916E+03  d E =-.746589E+03  mag=     6.0000
   6 F= -.74659217E+03 E0= -.74659217E+03  d E =-.746592E+03  mag=     6.0000
   7 F= -.74659221E+03 E0= -.74659221E+03  d E =-.746592E+03  mag=     6.0000
   8 F= -.74659253E+03 E0= -.74659253E+03  d E =-.746593E+03  mag=     6.0000
   9 F= -.74659251E+03 E0= -.74659251E+03  d E =-.746593E+03  mag=     6.0000
  10 F= -.74659268E+03 E0= -.74659268E+03  d E =-.746593E+03  mag=     6.0000
   1 F= -.74659248E+03 E0= -.74659248E+03  d E =-.485671E-41  mag=     6.0000

       N       E                     dE             d eps       ncg     rms          rms(c)
...
DAV:   2    -0.746604767910E+03    0.45650E-02   -0.59924E-02   936   0.771E-01    0.606E-01
DAV:   3    -0.746595450216E+03    0.93177E-02   -0.11755E-02  1056   0.470E-01    0.317E-01
DAV:   4    -0.746592608105E+03    0.28421E-02   -0.14436E-02  1120   0.411E-01    0.146E-01
DAV:   5    -0.746592560978E+03    0.47127E-04   -0.27711E-03  1048   0.168E-01    0.104E-01
DAV:   6    -0.746592474409E+03    0.86569E-04   -0.14998E-03   888   0.105E-01    0.592E-02
DAV:   7    -0.746592484712E+03   -0.10303E-04   -0.22456E-04   528   0.567E-02
   1 F= -.74659248E+03 E0= -.74659248E+03  d E =-.485671E-41  mag=     6.0000

  free  energy   TOTEN  =      -746.59248471 eV
  energy  without entropy=     -746.59248471  energy(sigma->0) =     -746.59248471
```

It has 2 holes more than the nominal charges would give. It started from the neutral state's atoms. In 12 steps F fell by 0.31 eV, E0 ended at −746.5925 eV, and the largest force ended at 0.038 eV/Å. The cell's moment is 6.00 μB, against 4.00 without the defect. The relaxation and the second sampling of k took 14 min of wall time on 16 CPU cores.

Its atoms are O 1 to 36, Ti 37 to 42, Ge 43 to 46, Sr 47 to 57, Ru 58 to 59 and Ag 60. These are the relaxed atoms nearest to the defect, and any others that moved far, with the moments that VASP found in their spheres.

| Atom | From the defect (Å) | Offset x, y, z (Å) | Moved (Å) | Moment (μB) |
|---|---|---|---|---|
| Ag60 (the defect's) | 0.00 | 0.00 0.00 0.00 | 0.03 | 0.02 |
| O16 | 2.74 | 0.82 −1.37 −2.23 | 0.04 | 0.01 |
| O8 | 2.74 | 0.03 −2.74 0.00 | 0.06 | 0.01 |
| O7 | 2.74 | −2.40 −1.33 0.00 | 0.05 | 0.01 |
| O23 | 2.75 | −1.61 0.03 −2.22 | 0.05 | 0.00 |
| O6 | 2.76 | −0.78 −1.34 2.28 | 0.05 | 0.10 |
| O15 | 2.76 | 2.40 −1.37 0.01 | 0.03 | 0.01 |
| O21 | 2.78 | −2.41 1.39 0.01 | 0.01 | 0.02 |
| O30 | 2.79 | 0.83 1.42 −2.25 | 0.08 | 0.12 |
| O13 | 2.79 | 2.41 1.42 0.02 | 0.03 | 0.13 |
| O20 | 2.79 | 0.01 2.79 0.00 | 0.05 | 0.12 |
| O4 | 2.80 | −0.78 1.42 2.28 | 0.06 | 0.13 |
| O5 | 2.81 | 1.61 0.04 2.30 | 0.08 | 0.12 |
| Ti38 | 3.28 | −1.55 −2.67 1.12 | 0.05 | −0.01 |
| Ru59 | 3.35 | 1.59 2.74 −1.09 | 0.02 | 2.08 |

VASP's levels round the last filled one were these, in eV.

```
 spin component 1
 k-point     1 :       0.1470    0.1870    0.2500
  band No.  band energies     occupation
    212       3.3168      1.00000
    213       3.3320      1.00000
    214       3.4125      1.00000
    215       3.4708      1.00000
    216       3.5265      1.00000
    217       3.5512      1.00000
    218       6.6746      0.00000
    219       6.8787      0.00000
    220       6.9232      0.00000
    221       6.9474      0.00000
    222       6.9672      0.00000
    223       6.9860      0.00000
 spin component 2
 k-point     1 :       0.1470    0.1870    0.2500
  band No.  band energies     occupation
    206       3.2650      1.00000
    207       3.3073      1.00000
    208       3.3633      1.00000
    209       3.3810      1.00000
    210       3.4008      1.00000
    211       3.4335      1.00000
    212       5.2058      0.00000
    213       5.2445      0.00000
    214       5.3552      0.00000
    215       5.4189      0.00000
    216       5.5813      0.00000
    217       5.6216      0.00000
```

The mean potential at the atoms differs from the perfect cell's so that +0.093 eV is added to each, and the perfect cell's highest filled level, 4.541 eV, is taken away. The shares are from VASP's projections on the atoms.

| Spin | Band | Level (eV) | Filling | Atoms spanned | Largest shares |
|---|---|---|---|---|---|
| up | 217 | −0.90 | 1.00 | 11 | Ag60 23%, Ru59 11%, Ru58 10% |
| up | 218 | 2.23 | 0.00 | 9.5 | Ru58 19%, Ru59 19%, Ti38 11% |
| down | 211 | −1.01 | 1.00 | 20 | Ag60 15%, O8 7%, O7 5% |
| down | 212 | 0.76 | 0.00 | 4.6 | Ru59 33%, Ru58 31%, Ti39 4% |
| down | 213 | 0.80 | 0.00 | 4.6 | Ru59 33%, Ru58 31%, Ti42 4% |
| down | 214 | 0.91 | 0.00 | 4.7 | Ru58 40%, Ru59 22%, Ti38 4% |
| down | 215 | 0.97 | 0.00 | 4.4 | Ru59 41%, Ru58 23%, O13 4% |

VASP's potentials at the atoms were these, in eV.

```
       1 -73.5341       2 -73.6990       3 -73.9971       4 -74.0859       5 -74.0192
       6 -74.1603       7 -73.6236       8 -73.5926       9 -74.0272      10 -73.4275
      11 -73.6346      12 -73.4923      13 -74.0860      14 -73.6160      15 -73.6004
      16 -73.6251      17 -73.4982      18 -73.6955      19 -73.6444      20 -74.0531
      21 -73.6428      22 -73.5648      23 -73.7643      24 -73.5288      25 -74.0732
      26 -73.4876      27 -73.5343      28 -74.0575      29 -73.9662      30 -74.0919
      31 -73.4565      32 -73.9166      33 -73.6093      34 -73.6512      35 -73.3984
      36 -73.4413      37 -58.0071      38 -58.0378      39 -58.0261      40 -58.0193
      41 -58.0229      42 -58.0237      43 -35.8331      44 -35.8674      45 -35.8808
      46 -35.8193      47 -39.1172      48 -39.0880      49 -39.0159      50 -39.1346
      51 -39.0237      52 -39.1035      53 -39.0428      54 -39.0742      55 -39.0709
      56 -39.0712      57 -38.9994      58 -70.2195      59 -70.2186      60 -77.0358
```

The point-charge model gives +0.069 eV for the images. Beyond 4.73 Å the 25 far atoms' potentials differ from the model's by +0.026 V, with a scatter of 0.108 V. So E_corr = 0.069 − (+1)(0.026) = +0.043 eV.

E_defect − E_perfect = −746.5925 − (−742.3800) = −4.212 eV.

With the second sampling of k the same atoms gave this.

```
   1 F= -.74633860E+03 E0= -.74633860E+03  d E =-.234295E-29  mag=     6.0000
```

There the difference is −746.3386 − (−742.1869) = −4.152 eV. The error bar is √(0.061² + 0.108² + 0.001²), which is rounded to 0.13 eV.

Against the pure elements, with E_F = 0, E_f = −4.212 + (0.043) + (−14.833) − (−21.035) + (+1)(4.532) = 6.56 ± 0.13 eV. It becomes 6.56 + (−7.17) − (−0.45) = −0.15 eV when O-rich and 6.56 + (−4.44) − (0.00) = 2.13 eV when O-poor.

##### Charge 0

VASP printed this energy after each step of the relaxation, in eV, and then these last iterations.

```
   1 F= -.74069807E+03 E0= -.74069807E+03  d E =-.263209E-13  mag=     5.0002
   1 F= -.74103056E+03 E0= -.74103056E+03  d E =-.741031E+03  mag=     5.0337
   2 F= -.74155908E+03 E0= -.74155908E+03  d E =-.741559E+03  mag=     4.9887
   1 F= -.74153669E+03 E0= -.74153669E+03  d E =-.704979E-31  mag=     5.0001
   1 F= -.74167353E+03 E0= -.74167353E+03  d E =-.126814E-13  mag=     5.0000
   1 F= -.74167105E+03 E0= -.74167105E+03  d E =-.298862E-15  mag=     5.0000
   1 F= -.74167972E+03 E0= -.74167972E+03  d E =-.120543E-14  mag=     5.0000
   1 F= -.74167959E+03 E0= -.74167959E+03  d E =-.148273E-13  mag=     5.0000
   1 F= -.74168015E+03 E0= -.74168015E+03  d E =-.129048E-13  mag=     5.0000

       N       E                     dE             d eps       ncg     rms          rms(c)
...
DAV:   2    -0.741697313266E+03    0.74413E-02   -0.76490E-02   956   0.847E-01    0.755E-01
DAV:   3    -0.741687315587E+03    0.99977E-02   -0.10039E-02  1096   0.410E-01    0.491E-01
DAV:   4    -0.741680014481E+03    0.73011E-02   -0.26138E-02  1048   0.588E-01    0.196E-01
DAV:   5    -0.741680336611E+03   -0.32213E-03   -0.69247E-03  1000   0.231E-01    0.169E-01
DAV:   6    -0.741680159731E+03    0.17688E-03   -0.16997E-03  1144   0.105E-01    0.911E-02
DAV:   7    -0.741680145200E+03    0.14531E-04   -0.22022E-04   584   0.499E-02
   1 F= -.74168015E+03 E0= -.74168015E+03  d E =-.129048E-13  mag=     5.0000

  free  energy   TOTEN  =      -741.68014520 eV
  energy  without entropy=     -741.68014520  energy(sigma->0) =     -741.68014520
```

It has 1 hole more than the nominal charges would give. It started from PET-MAD's structure, with the bonds round one or two ions bent to hold the extra charge, slightly shaken. In 9 steps F fell by 0.98 eV, E0 ended at −741.6802 eV, and the largest force ended at 0.031 eV/Å. The cell's moment is 5.00 μB, against 4.00 without the defect. The relaxation and the second sampling of k took 33 min of wall time on 16 CPU cores.

Its atoms are O 1 to 36, Ti 37 to 42, Ge 43 to 46, Sr 47 to 57, Ru 58 to 59 and Ag 60. These are the relaxed atoms nearest to the defect, and any others that moved far, with the moments that VASP found in their spheres.

| Atom | From the defect (Å) | Offset x, y, z (Å) | Moved (Å) | Moment (μB) |
|---|---|---|---|---|
| Ag60 (the defect's) | 0.00 | 0.00 0.00 0.00 | 0.03 | 0.01 |
| O16 | 2.73 | 0.82 −1.39 −2.21 | 0.02 | 0.01 |
| O7 | 2.74 | −2.39 −1.33 0.01 | 0.04 | 0.01 |
| O23 | 2.75 | −1.62 0.03 −2.22 | 0.04 | 0.01 |
| O8 | 2.75 | 0.03 −2.75 0.01 | 0.06 | 0.01 |
| O6 | 2.76 | −0.77 −1.35 2.29 | 0.05 | 0.10 |
| O15 | 2.77 | 2.41 −1.37 0.01 | 0.04 | 0.01 |
| O30 | 2.78 | 0.82 1.42 −2.24 | 0.08 | 0.12 |
| O21 | 2.79 | −2.41 1.40 0.00 | 0.02 | 0.01 |
| O4 | 2.80 | −0.81 1.46 2.26 | 0.04 | 0.05 |
| O5 | 2.81 | 1.65 0.04 2.27 | 0.05 | 0.05 |
| O13 | 2.81 | 2.42 1.42 0.01 | 0.04 | 0.13 |
| O20 | 2.81 | 0.01 2.81 −0.01 | 0.06 | 0.12 |
| Ti38 | 3.28 | −1.55 −2.66 1.12 | 0.06 | 0.00 |
| Ru59 | 3.36 | 1.59 2.75 −1.09 | 0.01 | 2.04 |

VASP's levels round the last filled one were these, in eV.

```
 spin component 1
 k-point     1 :       0.1470    0.1870    0.2500
  band No.  band energies     occupation
    212       3.3682      1.00000
    213       3.4183      1.00000
    214       3.4771      1.00000
    215       3.6366      1.00000
    216       3.6896      1.00000
    217       4.0159      1.00000
    218       6.8624      0.00000
    219       6.9571      0.00000
    220       7.0059      0.00000
    221       7.0151      0.00000
    222       7.0385      0.00000
    223       7.0642      0.00000
 spin component 2
 k-point     1 :       0.1470    0.1870    0.2500
  band No.  band energies     occupation
    207       3.2853      1.00000
    208       3.3485      1.00000
    209       3.3897      1.00000
    210       3.4090      1.00000
    211       3.4476      1.00000
    212       4.5436      1.00000
    213       5.3722      0.00000
    214       5.4369      0.00000
    215       5.4519      0.00000
    216       5.7533      0.00000
    217       5.8454      0.00000
    218       7.0144      0.00000
```

The mean potential at the atoms differs from the perfect cell's so that +0.043 eV is added to each, and the perfect cell's highest filled level, 4.541 eV, is taken away. The shares are from VASP's projections on the atoms.

| Spin | Band | Level (eV) | Filling | Atoms spanned | Largest shares |
|---|---|---|---|---|---|
| up | 217 | −0.48 | 1.00 | 4.1 | Ru58 47%, O5 9%, O4 8% |
| up | 218 | 2.36 | 0.00 | 8.8 | Ru59 26%, Ti38 10%, Ti42 10% |
| down | 212 | 0.05 | 1.00 | 2.9 | Ru58 58%, O32 6%, O5 5% |
| down | 213 | 0.87 | 0.00 | 3.1 | Ru59 55%, Ru58 10%, O20 4% |
| down | 214 | 0.94 | 0.00 | 2.5 | Ru59 62%, O13 5%, O28 4% |
| down | 215 | 0.95 | 0.00 | 2.7 | Ru59 60%, O13 6%, O28 4% |

E_defect − E_perfect = −741.6802 − (−742.3800) = 0.700 eV.

With the second sampling of k the same atoms gave this.

```
   1 F= -.74147135E+03 E0= -.74147135E+03  d E =-.273036E-14  mag=     5.0000
```

There the difference is −741.4714 − (−742.1869) = 0.716 eV. The error bar is √(0.016² + 0.001²), which is rounded to 0.02 eV.

Against the pure elements, with E_F = 0, E_f = 0.700 + (−14.833) − (−21.035) = 6.90 ± 0.02 eV. It becomes 6.90 + (−7.17) − (−0.45) = 0.19 eV when O-rich and 6.90 + (−4.44) − (0.00) = 2.46 eV when O-poor.

##### Charge −1

VASP printed this energy after each step of the relaxation, in eV, and then these last iterations.

```
   1 F= -.73633468E+03 E0= -.73633468E+03  d E =-.618509E-34  mag=     4.0000
   1 F= -.73582034E+03 E0= -.73582034E+03  d E =-.735820E+03  mag=     4.0003
   2 F= -.73669785E+03 E0= -.73669785E+03  d E =-.736698E+03  mag=     3.9999
   3 F= -.73669942E+03 E0= -.73669942E+03  d E =-.736699E+03  mag=     3.9998
   4 F= -.73671706E+03 E0= -.73671706E+03  d E =-.736717E+03  mag=     4.0002
   5 F= -.73671620E+03 E0= -.73671620E+03  d E =-.736716E+03  mag=     4.0002
   6 F= -.73671993E+03 E0= -.73671993E+03  d E =-.736720E+03  mag=     3.9999
   1 F= -.73671938E+03 E0= -.73671938E+03  d E =-.919092E-18  mag=     4.0000
   1 F= -.73672027E+03 E0= -.73672027E+03  d E =-.360714E-19  mag=     4.0000

       N       E                     dE             d eps       ncg     rms          rms(c)
...
DAV:   2    -0.736734862787E+03    0.50599E-02   -0.62609E-02   928   0.749E-01    0.681E-01
DAV:   3    -0.736725797533E+03    0.90653E-02   -0.86832E-03  1128   0.385E-01    0.430E-01
DAV:   4    -0.736720124142E+03    0.56734E-02   -0.24916E-02  1080   0.552E-01    0.165E-01
DAV:   5    -0.736720447367E+03   -0.32322E-03   -0.57546E-03   992   0.220E-01    0.154E-01
DAV:   6    -0.736720246848E+03    0.20052E-03   -0.21283E-03  1032   0.124E-01    0.766E-02
DAV:   7    -0.736720266063E+03   -0.19214E-04   -0.48149E-04   728   0.679E-02
   1 F= -.73672027E+03 E0= -.73672027E+03  d E =-.360714E-19  mag=     4.0000

  free  energy   TOTEN  =      -736.72026606 eV
  energy  without entropy=     -736.72026606  energy(sigma->0) =     -736.72026606
```

At this charge every ion could keep its nominal one. It started from the perfect crystal's positions, slightly shaken. In 9 steps F fell by 0.39 eV, E0 ended at −736.7203 eV, and the largest force ended at 0.015 eV/Å. The cell's moment is 4.00 μB, against 4.00 without the defect. The relaxation and the second sampling of k took 17 min of wall time on 16 CPU cores.

Its atoms are O 1 to 36, Ti 37 to 42, Ge 43 to 46, Sr 47 to 57, Ru 58 to 59 and Ag 60. These are the relaxed atoms nearest to the defect, and any others that moved far, with the moments that VASP found in their spheres.

| Atom | From the defect (Å) | Offset x, y, z (Å) | Moved (Å) | Moment (μB) |
|---|---|---|---|---|
| Ag60 (the defect's) | 0.00 | 0.00 0.00 0.00 | 0.02 | 0.01 |
| O8 | 2.74 | 0.03 −2.74 0.00 | 0.05 | 0.01 |
| O23 | 2.75 | −1.63 0.00 −2.21 | 0.04 | 0.00 |
| O7 | 2.75 | −2.41 −1.34 0.02 | 0.04 | 0.01 |
| O16 | 2.76 | 0.83 −1.41 −2.22 | 0.04 | 0.00 |
| O6 | 2.76 | −0.77 −1.36 2.28 | 0.04 | 0.11 |
| O30 | 2.78 | 0.80 1.38 −2.28 | 0.05 | 0.04 |
| O15 | 2.78 | 2.41 −1.39 0.00 | 0.04 | 0.01 |
| O13 | 2.79 | 2.41 1.41 0.00 | 0.03 | 0.13 |
| O5 | 2.80 | 1.66 0.02 2.26 | 0.05 | 0.04 |
| O4 | 2.81 | −0.81 1.45 2.26 | 0.05 | 0.04 |
| O21 | 2.81 | −2.44 1.39 0.00 | 0.04 | 0.01 |
| O20 | 2.82 | −0.04 2.82 0.02 | 0.04 | 0.03 |
| Ti42 | 3.29 | 0.00 0.01 −3.29 | 0.04 | −0.01 |

VASP's levels round the last filled one were these, in eV.

```
 spin component 1
 k-point     1 :       0.1470    0.1870    0.2500
  band No.  band energies     occupation
    212       3.5682      1.00000
    213       3.6272      1.00000
    214       3.6873      1.00000
    215       3.7101      1.00000
    216       4.0943      1.00000
    217       4.1077      1.00000
    218       7.0468      0.00000
    219       7.0670      0.00000
    220       7.0966      0.00000
    221       7.1048      0.00000
    222       7.1298      0.00000
    223       7.1641      0.00000
 spin component 2
 k-point     1 :       0.1470    0.1870    0.2500
  band No.  band energies     occupation
    208       3.3402      1.00000
    209       3.3857      1.00000
    210       3.4050      1.00000
    211       3.4509      1.00000
    212       4.5523      1.00000
    213       4.5788      1.00000
    214       5.7779      0.00000
    215       5.8290      0.00000
    216       5.8648      0.00000
    217       5.8852      0.00000
    218       7.0731      0.00000
    219       7.1052      0.00000
```

The mean potential at the atoms differs from the perfect cell's so that −0.009 eV is added to each, and the perfect cell's highest filled level, 4.541 eV, is taken away. The shares are from VASP's projections on the atoms.

| Spin | Band | Level (eV) | Filling | Atoms spanned | Largest shares |
|---|---|---|---|---|---|
| up | 217 | −0.44 | 1.00 | 7.1 | Ru58 27%, Ru59 23%, O5 5% |
| up | 218 | 2.50 | 0.00 | 7.4 | Ti38 27%, Ti41 14%, Ti39 14% |
| down | 213 | 0.03 | 1.00 | 5.2 | Ru59 32%, Ru58 29%, O20 3% |
| down | 214 | 1.23 | 0.00 | 5.1 | Ru58 34%, Ru59 27%, Ti38 5% |

VASP's potentials at the atoms were these, in eV.

```
       1 -73.5293       2 -73.5379       3 -73.9510       4 -73.8458       5 -73.8400
       6 -74.0203       7 -73.6132       8 -73.5678       9 -73.8474      10 -73.4341
      11 -73.3859      12 -73.4779      13 -74.0121      14 -73.4212      15 -73.5769
      16 -73.5394      17 -73.4670      18 -73.6294      19 -73.4194      20 -73.7979
      21 -73.5683      22 -73.5574      23 -73.5256      24 -73.5335      25 -73.9331
      26 -73.4787      27 -73.5339      28 -73.9571      29 -73.8180      30 -73.8535
      31 -73.4044      32 -73.6607      33 -73.4256      34 -73.5634      35 -73.3730
      36 -73.3631      37 -57.8698      38 -57.8962      39 -57.8482      40 -57.7594
      41 -57.8756      42 -57.8041      43 -35.8097      44 -35.8477      45 -35.8558
      46 -35.8006      47 -39.2975      48 -39.2426      49 -39.1567      50 -39.3199
      51 -39.1590      52 -39.2336      53 -39.1917      54 -39.2148      55 -39.2303
      56 -39.1960      57 -39.1192      58 -68.9019      59 -68.8959      60 -77.1277
```

The point-charge model gives +0.069 eV for the images. Beyond 4.73 Å the 24 far atoms' potentials differ from the model's by −0.060 V, with a scatter of 0.040 V. So E_corr = 0.069 − (−1)(−0.060) = +0.010 eV.

E_defect − E_perfect = −736.7203 − (−742.3800) = 5.660 eV.

With the second sampling of k the same atoms gave this.

```
   1 F= -.73655229E+03 E0= -.73655229E+03  d E =-.428202E-13  mag=     4.0000
```

There the difference is −736.5523 − (−742.1869) = 5.635 eV. The error bar is √(0.025² + 0.040² + 0.000²), which is rounded to 0.05 eV.

Against the pure elements, with E_F = 0, E_f = 5.660 + (0.010) + (−14.833) − (−21.035) + (−1)(4.532) = 7.34 ± 0.05 eV. It becomes 7.34 + (−7.17) − (−0.45) = 0.63 eV when O-rich and 7.34 + (−4.44) − (0.00) = 2.90 eV when O-poor.

##### Its transition levels

Its lowest states cross where E_F = (6.90 − (6.56))/1 = 0.34 eV, from +1 to 0 and E_F = (7.34 − (6.90))/1 = 0.44 eV, from 0 to −1.

#### The Nb-on-Ti substitute, on site Ti1

##### Charge +1

VASP printed this energy after each step of the relaxation, in eV, and then these last iterations.

```
   1 F= -.75739898E+03 E0= -.75739898E+03  d E =-.415311E-44  mag=     4.0000
   1 F= -.75648866E+03 E0= -.75648866E+03  d E =-.756489E+03  mag=     3.9999
   2 F= -.75791003E+03 E0= -.75791003E+03  d E =-.757910E+03  mag=     4.0000
   3 F= -.75790754E+03 E0= -.75790754E+03  d E =-.757908E+03  mag=     4.0001
   4 F= -.75796871E+03 E0= -.75796871E+03  d E =-.757969E+03  mag=     3.9999
   5 F= -.75796226E+03 E0= -.75796226E+03  d E =-.757962E+03  mag=     4.0003
   6 F= -.75797239E+03 E0= -.75797239E+03  d E =-.757972E+03  mag=     3.9999
   7 F= -.75797169E+03 E0= -.75797169E+03  d E =-.757972E+03  mag=     3.9997
   8 F= -.75797272E+03 E0= -.75797272E+03  d E =-.757973E+03  mag=     3.9998
   1 F= -.75797254E+03 E0= -.75797254E+03  d E =-.648116E-40  mag=     4.0000

       N       E                     dE             d eps       ncg     rms          rms(c)
...
DAV:   2    -0.757990909966E+03    0.64072E-02   -0.75954E-02  1052   0.902E-01    0.705E-01
DAV:   3    -0.757978833459E+03    0.12077E-01   -0.11824E-02  1048   0.456E-01    0.428E-01
DAV:   4    -0.757972256071E+03    0.65774E-02   -0.26978E-02  1064   0.587E-01    0.152E-01
DAV:   5    -0.757972693099E+03   -0.43703E-03   -0.69171E-03   992   0.250E-01    0.146E-01
DAV:   6    -0.757972515559E+03    0.17754E-03   -0.22268E-03  1056   0.136E-01    0.840E-02
DAV:   7    -0.757972536550E+03   -0.20991E-04   -0.32958E-04   592   0.636E-02
   1 F= -.75797254E+03 E0= -.75797254E+03  d E =-.648116E-40  mag=     4.0000

  free  energy   TOTEN  =      -757.97253655 eV
  energy  without entropy=     -757.97253655  energy(sigma->0) =     -757.97253655
```

At this charge every ion could keep its nominal one. It started from the perfect crystal's positions, slightly shaken. In 10 steps F fell by 0.57 eV, E0 ended at −757.9725 eV, and the largest force ended at 0.033 eV/Å. The cell's moment is 4.00 μB, against 4.00 without the defect. The relaxation and the second sampling of k took 22 min of wall time on 16 CPU cores.

Its atoms are O 1 to 36, Ti 37 to 41, Ge 42 to 45, Sr 46 to 57, Nb 58 and Ru 59 to 60. These are the relaxed atoms nearest to the defect, and any others that moved far, with the moments that VASP found in their spheres.

| Atom | From the defect (Å) | Offset x, y, z (Å) | Moved (Å) | Moment (μB) |
|---|---|---|---|---|
| Nb58 (the defect's) | 0.00 | 0.00 0.00 0.00 | 0.01 | −0.01 |
| O29 | 1.94 | −1.59 −0.02 1.10 | 0.04 | 0.02 |
| O18 | 1.97 | 0.81 1.38 1.14 | 0.03 | 0.00 |
| O2 | 1.98 | 1.59 −0.02 −1.17 | 0.03 | 0.00 |
| O22 | 1.98 | 0.79 −1.43 1.11 | 0.02 | 0.01 |
| O1 | 1.98 | −0.83 1.38 −1.16 | 0.02 | 0.01 |
| O3 | 1.99 | −0.83 −1.40 −1.16 | 0.02 | 0.08 |
| Sr52 | 3.37 | 3.18 −0.03 1.13 | 0.06 | 0.00 |
| Sr51 | 3.38 | 1.57 2.76 −1.14 | 0.06 | 0.00 |
| Sr49 | 3.40 | −0.02 −0.02 3.40 | 0.06 | 0.00 |
| Sr48 | 3.41 | −1.63 2.77 1.12 | 0.06 | 0.00 |
| Sr46 | 3.41 | −0.04 −0.01 −3.41 | 0.06 | 0.00 |
| Sr53 | 3.42 | 1.59 −2.80 −1.14 | 0.06 | 0.00 |
| Sr50 | 3.45 | −1.64 −2.81 1.13 | 0.06 | 0.00 |

VASP's levels round the last filled one were these, in eV.

```
 spin component 1
 k-point     1 :       0.1470    0.1870    0.2500
  band No.  band energies     occupation
    211       3.5006      1.00000
    212       3.5464      1.00000
    213       3.5801      1.00000
    214       3.6470      1.00000
    215       4.0267      1.00000
    216       4.0901      1.00000
    217       7.0877      0.00000
    218       7.0984      0.00000
    219       7.1282      0.00000
    220       7.1332      0.00000
    221       7.1794      0.00000
    222       7.2073      0.00000
 spin component 2
 k-point     1 :       0.1470    0.1870    0.2500
  band No.  band energies     occupation
    207       3.1403      1.00000
    208       3.2434      1.00000
    209       3.2864      1.00000
    210       3.3874      1.00000
    211       4.5163      1.00000
    212       4.5763      1.00000
    213       5.7533      0.00000
    214       5.8054      0.00000
    215       5.8252      0.00000
    216       5.8591      0.00000
    217       7.1091      0.00000
    218       7.1361      0.00000
```

The mean potential at the atoms differs from the perfect cell's so that +0.004 eV is added to each, and the perfect cell's highest filled level, 4.541 eV, is taken away. The shares are from VASP's projections on the atoms.

| Spin | Band | Level (eV) | Filling | Atoms spanned | Largest shares |
|---|---|---|---|---|---|
| up | 216 | −0.45 | 1.00 | 4.3 | Ru59 45%, O4 8%, O5 8% |
| up | 217 | 2.55 | 0.00 | 6.3 | Ti37 29%, Ti40 18%, Nb58 14% |
| down | 212 | 0.04 | 1.00 | 3 | Ru59 57%, Ru60 6%, O32 6% |
| down | 213 | 1.22 | 0.00 | 3.9 | Ru59 48%, Ru60 14%, Ti40 5% |

VASP's potentials at the atoms were these, in eV.

```
       1 -74.0281       2 -74.0538       3 -74.3412       4 -73.7667       5 -73.7631
       6 -74.0545       7 -73.5301       8 -73.4125       9 -73.9266      10 -73.4996
      11 -73.5093      12 -73.5270      13 -73.9609      14 -73.4683      15 -73.5108
      16 -73.4168      17 -73.4017      18 -74.1121      19 -73.4660      20 -73.7781
      21 -73.4447      22 -74.0532      23 -73.4212      24 -73.4831      25 -73.8846
      26 -73.4214      27 -73.4851      28 -73.9466      29 -74.3230      30 -73.7690
      31 -73.4495      32 -73.7060      33 -73.4676      34 -73.6257      35 -73.4033
      36 -73.4011      37 -57.8407      38 -57.8271      39 -57.7520      40 -57.8480
      41 -57.7661      42 -35.7759      43 -35.7534      44 -35.7671      45 -35.7629
      46 -39.2019      47 -39.0956      48 -39.1016      49 -39.1259      50 -39.1861
      51 -39.1169      52 -39.1190      53 -39.1286      54 -39.0225      55 -39.1730
      56 -39.0344      57 -39.0188      58 -41.9898      59 -68.9331      60 -68.9130
```

The point-charge model gives +0.069 eV for the images. Beyond 4.73 Å the 15 far atoms' potentials differ from the model's by −0.020 V, with a scatter of 0.059 V. So E_corr = 0.069 − (+1)(−0.020) = +0.089 eV.

E_defect − E_perfect = −757.9725 − (−742.3800) = −15.593 eV.

With the second sampling of k the same atoms gave this.

```
   1 F= -.75777697E+03 E0= -.75777697E+03  d E =-.341264E-26  mag=     4.0000
```

There the difference is −757.7770 − (−742.1869) = −15.590 eV. The error bar is √(0.002² + 0.059² + 0.001²), which is rounded to 0.06 eV.

Against the pure elements, with E_F = 0, E_f = −15.593 + (0.089) + (−12.696) − (−24.536) + (+1)(4.532) = 0.87 ± 0.06 eV. It becomes 0.87 + (−10.64) − (−9.86) = 0.09 eV when O-rich and 0.87 + (−6.11) − (−3.82) = −1.42 eV when O-poor.

##### Charge 0

VASP printed this energy after each step of the relaxation, in eV, and then these last iterations.

```
   1 F= -.75109522E+03 E0= -.75109522E+03  d E =-.532571E-20  mag=     2.9997
   1 F= -.74996776E+03 E0= -.74996776E+03  d E =-.749968E+03  mag=     3.0000
   2 F= -.75234440E+03 E0= -.75234440E+03  d E =-.752344E+03  mag=     3.0000
   3 F= -.75227543E+03 E0= -.75227543E+03  d E =-.752275E+03  mag=     3.0000
   4 F= -.75252187E+03 E0= -.75252187E+03  d E =-.752522E+03  mag=     3.0000
   5 F= -.75250709E+03 E0= -.75250709E+03  d E =-.752507E+03  mag=     3.0000
   6 F= -.75259240E+03 E0= -.75259240E+03  d E =-.752592E+03  mag=     3.0000
   7 F= -.75258800E+03 E0= -.75258800E+03  d E =-.752588E+03  mag=     3.0000
   8 F= -.75260076E+03 E0= -.75260076E+03  d E =-.752601E+03  mag=     3.0000
   9 F= -.75259908E+03 E0= -.75259908E+03  d E =-.752599E+03  mag=     3.0000
  10 F= -.75260163E+03 E0= -.75260163E+03  d E =-.752602E+03  mag=     3.0000
  11 F= -.75260091E+03 E0= -.75260091E+03  d E =-.752601E+03  mag=     3.0000
  12 F= -.75260181E+03 E0= -.75260181E+03  d E =-.752602E+03  mag=     3.0000
   1 F= -.75260194E+03 E0= -.75260194E+03  d E =-.511754E-43  mag=     3.0000

       N       E                     dE             d eps       ncg     rms          rms(c)
DAV:   1    -0.752635993167E+03   -0.75264E+03   -0.15665E+00   968   0.380E+00    0.106E+00
DAV:   2    -0.752627820543E+03    0.81726E-02   -0.11781E-01  1116   0.110E+00    0.847E-01
DAV:   3    -0.752614447136E+03    0.13373E-01   -0.10761E-02  1096   0.432E-01    0.604E-01
DAV:   4    -0.752601103537E+03    0.13344E-01   -0.36552E-02  1096   0.730E-01    0.184E-01
DAV:   5    -0.752602043922E+03   -0.94038E-03   -0.16549E-02  1112   0.325E-01    0.209E-01
DAV:   6    -0.752601935583E+03    0.10834E-03   -0.10020E-03  1056   0.984E-02
   1 F= -.75260194E+03 E0= -.75260194E+03  d E =-.511754E-43  mag=     3.0000

  free  energy   TOTEN  =      -752.60193558 eV
  energy  without entropy=     -752.60193558  energy(sigma->0) =     -752.60193558
```

It has 1 electron more than the nominal charges would give. It started from PET-MAD's structure, with the bonds round one or two ions bent to hold the extra charge, slightly shaken. In 14 steps F fell by 1.51 eV, E0 ended at −752.6019 eV, and the largest force ended at 0.053 eV/Å. The cell's moment is 3.00 μB, against 4.00 without the defect. The relaxation and the second sampling of k took 19 min of wall time on 16 CPU cores.

Its atoms are O 1 to 36, Ti 37 to 41, Ge 42 to 45, Sr 46 to 57, Nb 58 and Ru 59 to 60. These are the relaxed atoms nearest to the defect, and any others that moved far, with the moments that VASP found in their spheres.

| Atom | From the defect (Å) | Offset x, y, z (Å) | Moved (Å) | Moment (μB) |
|---|---|---|---|---|
| Nb58 (the defect's) | 0.00 | 0.00 0.00 0.00 | 0.02 | −0.01 |
| O29 | 1.93 | −1.59 −0.01 1.10 | 0.04 | 0.03 |
| O18 | 1.97 | 0.82 1.38 1.14 | 0.03 | 0.00 |
| O22 | 1.98 | 0.79 −1.43 1.12 | 0.02 | 0.01 |
| O1 | 1.98 | −0.82 1.39 −1.16 | 0.03 | 0.01 |
| O2 | 1.98 | 1.60 −0.02 −1.17 | 0.02 | 0.00 |
| O3 | 1.99 | −0.83 −1.39 −1.16 | 0.03 | 0.07 |
| Sr51 | 3.38 | 1.58 2.76 −1.14 | 0.06 | 0.00 |
| Sr52 | 3.40 | 3.20 −0.02 1.13 | 0.07 | 0.00 |
| Sr49 | 3.40 | −0.03 −0.02 3.40 | 0.06 | 0.00 |
| Sr48 | 3.41 | −1.63 2.77 1.13 | 0.07 | 0.00 |
| Sr53 | 3.43 | 1.60 −2.81 −1.15 | 0.07 | 0.00 |
| Sr46 | 3.43 | −0.03 −0.01 −3.43 | 0.08 | 0.00 |
| Sr50 | 3.45 | −1.64 −2.81 1.13 | 0.07 | 0.00 |
| Ru60 | 3.90 | −3.20 −0.03 2.22 | 0.02 | 0.85 |

VASP's levels round the last filled one were these, in eV.

```
 spin component 1
 k-point     1 :       0.1470    0.1870    0.2500
  band No.  band energies     occupation
    211       3.6080      1.00000
    212       3.6430      1.00000
    213       3.8395      1.00000
    214       4.2484      1.00000
    215       4.5315      1.00000
    216       4.6110      1.00000
    217       7.1657      0.00000
    218       7.1798      0.00000
    219       7.2059      0.00000
    220       7.2601      0.00000
    221       7.2775      0.00000
    222       7.2950      0.00000
 spin component 2
 k-point     1 :       0.1470    0.1870    0.2500
  band No.  band energies     occupation
    208       3.2585      1.00000
    209       3.3157      1.00000
    210       3.3974      1.00000
    211       4.6351      1.00000
    212       4.8731      1.00000
    213       4.9434      1.00000
    214       5.8545      0.00000
    215       5.8695      0.00000
    216       6.1926      0.00000
    217       7.1787      0.00000
    218       7.2133      0.00000
    219       7.2465      0.00000
```

The mean potential at the atoms differs from the perfect cell's so that −0.046 eV is added to each, and the perfect cell's highest filled level, 4.541 eV, is taken away. The shares are from VASP's projections on the atoms.

| Spin | Band | Level (eV) | Filling | Atoms spanned | Largest shares |
|---|---|---|---|---|---|
| up | 216 | 0.02 | 1.00 | 2.5 | Ru60 62%, O13 7%, O28 6% |
| up | 217 | 2.58 | 0.00 | 5.3 | Ti40 33%, Ti37 21%, Nb58 18% |
| down | 212 | 0.29 | 1.00 | 2.5 | Ru60 63%, O20 5%, O30 4% |
| down | 213 | 0.36 | 1.00 | 2.4 | Ru60 64%, O13 6%, O28 5% |
| down | 214 | 1.27 | 0.00 | 2.5 | Ru59 63%, O6 5%, Nb58 5% |

E_defect − E_perfect = −752.6019 − (−742.3800) = −10.222 eV.

With the second sampling of k the same atoms gave this.

```
   1 F= -.75247064E+03 E0= -.75247064E+03  d E =-.385952E-36  mag=     3.0000
```

There the difference is −752.4706 − (−742.1869) = −10.284 eV. The error bar is √(0.062² + 0.001²), which is rounded to 0.06 eV.

Against the pure elements, with E_F = 0, E_f = −10.222 + (−12.696) − (−24.536) = 1.62 ± 0.06 eV. It becomes 1.62 + (−10.64) − (−9.86) = 0.84 eV when O-rich and 1.62 + (−6.11) − (−3.82) = −0.67 eV when O-poor.

##### Charge −1

VASP printed this energy after each step of the relaxation, in eV, and then these last iterations.

```
   1 F= -.74690882E+03 E0= -.74690882E+03  d E =-.102080E-23  mag=     2.0004
   1 F= -.74663004E+03 E0= -.74663004E+03  d E =-.746630E+03  mag=     2.0000
   2 F= -.74711368E+03 E0= -.74711368E+03  d E =-.747114E+03  mag=     2.0000
   3 F= -.74714186E+03 E0= -.74714186E+03  d E =-.747142E+03  mag=     2.0000
   4 F= -.74718144E+03 E0= -.74718144E+03  d E =-.747181E+03  mag=     2.0000
   5 F= -.74717790E+03 E0= -.74717790E+03  d E =-.747178E+03  mag=     2.0000
   6 F= -.74719047E+03 E0= -.74719047E+03  d E =-.747190E+03  mag=     2.0000
   7 F= -.74719027E+03 E0= -.74719027E+03  d E =-.747190E+03  mag=     2.0000
   8 F= -.74719159E+03 E0= -.74719159E+03  d E =-.747192E+03  mag=     2.0000
   9 F= -.74719155E+03 E0= -.74719155E+03  d E =-.747192E+03  mag=     2.0000
  10 F= -.74719264E+03 E0= -.74719264E+03  d E =-.747193E+03  mag=     2.0000
  11 F= -.74719585E+03 E0= -.74719585E+03  d E =-.747196E+03  mag=     2.0000
  12 F= -.74720733E+03 E0= -.74720733E+03  d E =-.747207E+03  mag=     2.0000
  13 F= -.74715540E+03 E0= -.74715540E+03  d E =-.747155E+03  mag=     2.0000
  14 F= -.74722011E+03 E0= -.74722011E+03  d E =-.747220E+03  mag=     2.0000
  15 F= -.74722759E+03 E0= -.74722759E+03  d E =-.747228E+03  mag=     2.0000
  16 F= -.74722857E+03 E0= -.74722857E+03  d E =-.747229E+03  mag=     2.0000
  17 F= -.74723138E+03 E0= -.74723138E+03  d E =-.747231E+03  mag=     2.0000
  18 F= -.74722912E+03 E0= -.74722912E+03  d E =-.747229E+03  mag=     2.0000
  19 F= -.74723229E+03 E0= -.74723229E+03  d E =-.747232E+03  mag=     2.0000
   1 F= -.74723280E+03 E0= -.74723280E+03  d E =-.753374E-34  mag=     2.0000
   1 F= -.74669178E+03 E0= -.74669178E+03  d E =-.914941E-25  mag=     2.0000
   1 F= -.74722689E+03 E0= -.74722689E+03  d E =-.331995E-31  mag=     2.0000

       N       E                     dE             d eps       ncg     rms          rms(c)
...
DAV:  10    -0.747231325943E+03   -0.10636E-01   -0.10647E-01  1120   0.945E-01    0.931E-01
DAV:  11    -0.747225560007E+03    0.57659E-02   -0.30327E-02  1408   0.640E-01    0.627E-01
DAV:  12    -0.747226884097E+03   -0.13241E-02   -0.26634E-02  1128   0.412E-01    0.301E-01
DAV:  13    -0.747226741712E+03    0.14238E-03   -0.33823E-03  1216   0.216E-01    0.175E-01
DAV:  14    -0.747226860495E+03   -0.11878E-03   -0.36607E-03   984   0.164E-01    0.141E-01
DAV:  15    -0.747226890753E+03   -0.30258E-04   -0.10793E-03   896   0.103E-01
   1 F= -.74722689E+03 E0= -.74722689E+03  d E =-.331995E-31  mag=     2.0000

  free  energy   TOTEN  =      -747.22689075 eV
  energy  without entropy=     -747.22689075  energy(sigma->0) =     -747.22689075
```

It has 2 electrons more than the nominal charges would give. It started from the neutral state's atoms. In 23 steps F fell by 0.32 eV, E0 ended at −747.2269 eV, and the largest force ended at 0.066 eV/Å. The cell's moment is 2.00 μB, against 4.00 without the defect. The relaxation and the second sampling of k took 27 min of wall time on 16 CPU cores.

Its atoms are O 1 to 36, Ti 37 to 41, Ge 42 to 45, Sr 46 to 57, Nb 58 and Ru 59 to 60. These are the relaxed atoms nearest to the defect, and any others that moved far, with the moments that VASP found in their spheres.

| Atom | From the defect (Å) | Offset x, y, z (Å) | Moved (Å) | Moment (μB) |
|---|---|---|---|---|
| Nb58 (the defect's) | 0.00 | 0.00 0.00 0.00 | 0.04 | −0.01 |
| O29 | 1.93 | −1.53 0.09 1.18 | 0.14 | 0.03 |
| O3 | 1.94 | −0.96 −1.26 −1.13 | 0.21 | 0.03 |
| O1 | 1.99 | −0.73 1.50 −1.07 | 0.17 | 0.00 |
| O2 | 1.99 | 1.57 −0.11 −1.22 | 0.12 | 0.00 |
| O22 | 1.99 | 0.74 −1.51 1.07 | 0.12 | 0.01 |
| O18 | 2.00 | 0.98 1.30 1.16 | 0.18 | 0.00 |
| Sr51 | 3.40 | 1.61 2.77 −1.13 | 0.08 | 0.00 |
| Sr48 | 3.41 | −1.63 2.77 1.15 | 0.07 | 0.00 |
| Sr53 | 3.41 | 1.59 −2.80 −1.13 | 0.05 | 0.00 |
| Sr49 | 3.41 | −0.02 0.00 3.41 | 0.06 | 0.00 |
| Sr52 | 3.42 | 3.22 −0.02 1.14 | 0.08 | 0.00 |
| Sr46 | 3.42 | −0.02 −0.01 −3.42 | 0.08 | 0.00 |
| Sr50 | 3.43 | −1.62 −2.80 1.14 | 0.05 | 0.00 |
| Ru60 | 3.90 | −3.19 −0.01 2.24 | 0.03 | 0.83 |

VASP's levels round the last filled one were these, in eV.

```
 spin component 1
 k-point     1 :       0.1470    0.1870    0.2500
  band No.  band energies     occupation
    211       3.9557      1.00000
    212       3.9843      1.00000
    213       4.5691      1.00000
    214       4.6118      1.00000
    215       4.6490      1.00000
    216       4.6821      1.00000
    217       7.1607      0.00000
    218       7.1845      0.00000
    219       7.2323      0.00000
    220       7.2670      0.00000
    221       7.2836      0.00000
    222       7.3201      0.00000
 spin component 2
 k-point     1 :       0.1470    0.1870    0.2500
  band No.  band energies     occupation
    209       3.2382      1.00000
    210       3.3209      1.00000
    211       4.8708      1.00000
    212       4.9226      1.00000
    213       4.9555      1.00000
    214       4.9988      1.00000
    215       6.2255      0.00000
    216       6.2585      0.00000
    217       7.1792      0.00000
    218       7.1973      0.00000
    219       7.2575      0.00000
    220       7.2800      0.00000
```

The mean potential at the atoms differs from the perfect cell's so that −0.085 eV is added to each, and the perfect cell's highest filled level, 4.541 eV, is taken away. The shares are from VASP's projections on the atoms.

| Spin | Band | Level (eV) | Filling | Atoms spanned | Largest shares |
|---|---|---|---|---|---|
| up | 216 | 0.06 | 1.00 | 4.6 | Ru60 40%, Ru59 23%, O13 4% |
| up | 217 | 2.54 | 0.00 | 4.8 | Ti37 34%, Nb58 22%, Ti40 19% |
| down | 211 | 0.25 | 1.00 | 3.2 | Ru60 54%, Ru59 13%, O20 4% |
| down | 212 | 0.30 | 1.00 | 3.7 | Ru59 49%, Ru60 17%, O25 3% |
| down | 213 | 0.33 | 1.00 | 3.4 | Ru59 52%, Ru60 14%, O25 3% |
| down | 214 | 0.37 | 1.00 | 3.8 | Ru60 48%, Ru59 18%, O28 4% |
| down | 215 | 1.60 | 0.00 | 3.3 | Ru60 53%, Nb58 9%, Ru59 6% |

VASP's potentials at the atoms were these, in eV.

```
       1 -74.0306       2 -74.0530       3 -74.2522       4 -73.6880       5 -73.7368
       6 -73.6158       7 -73.4716       8 -73.4356       9 -73.6090      10 -73.4182
      11 -73.5224      12 -73.4934      13 -73.7627      14 -73.4718      15 -73.4763
      16 -73.4419      17 -73.4361      18 -73.9623      19 -73.3679      20 -73.7940
      21 -73.4369      22 -73.9968      23 -73.4268      24 -73.4382      25 -73.6148
      26 -73.4415      27 -73.4117      28 -73.6164      29 -74.3526      30 -73.6487
      31 -73.4323      32 -73.7193      33 -73.3782      34 -73.4942      35 -73.4134
      36 -73.3961      37 -57.5805      38 -57.6653      39 -57.5610      40 -57.5854
      41 -57.5881      42 -35.8245      43 -35.7941      44 -35.8151      45 -35.7986
      46 -39.3114      47 -39.2285      48 -39.1670      49 -39.1797      50 -39.3158
      51 -39.1526      52 -39.1910      53 -39.2090      54 -39.1034      55 -39.3120
      56 -39.0837      57 -39.0866      58 -41.8846      59 -67.5264      60 -67.5247
```

The point-charge model gives +0.069 eV for the images. Beyond 4.73 Å the 15 far atoms' potentials differ from the model's by −0.164 V, with a scatter of 0.127 V. So E_corr = 0.069 − (−1)(−0.164) = −0.094 eV.

E_defect − E_perfect = −747.2269 − (−742.3800) = −4.847 eV.

With the second sampling of k the same atoms gave this.

```
   1 F= -.74712519E+03 E0= -.74712519E+03  d E =-.307977E-11  mag=     2.0000
```

There the difference is −747.1252 − (−742.1869) = −4.938 eV. The error bar is √(0.091² + 0.127² + 0.009²), which is rounded to 0.16 eV.

Against the pure elements, with E_F = 0, E_f = −4.847 + (−0.094) + (−12.696) − (−24.536) + (−1)(4.532) = 2.37 ± 0.16 eV. It becomes 2.37 + (−10.64) − (−9.86) = 1.59 eV when O-rich and 2.37 + (−6.11) − (−3.82) = 0.08 eV when O-poor.

##### Its transition levels

Its lowest states cross where E_F = (2.37 − (0.87))/2 = 0.75 eV, from +1 to −1.

#### The H interstitial, from void 8

##### Charge +1

VASP printed this energy after each step of the relaxation, in eV, and then these last iterations.

```
   1 F= -.75016378E+03 E0= -.75016378E+03  d E =-.501037E-24  mag=     4.0000
   1 F= -.75008342E+03 E0= -.75008342E+03  d E =-.750083E+03  mag=     4.0000
   2 F= -.75032208E+03 E0= -.75032208E+03  d E =-.750322E+03  mag=     4.0000
   3 F= -.75034132E+03 E0= -.75034132E+03  d E =-.750341E+03  mag=     4.0000
   4 F= -.75036336E+03 E0= -.75036336E+03  d E =-.750363E+03  mag=     4.0000
   5 F= -.75036383E+03 E0= -.75036383E+03  d E =-.750364E+03  mag=     4.0000
   6 F= -.75037028E+03 E0= -.75037028E+03  d E =-.750370E+03  mag=     4.0000
   7 F= -.75037242E+03 E0= -.75037242E+03  d E =-.750372E+03  mag=     4.0000
   8 F= -.75037727E+03 E0= -.75037727E+03  d E =-.750377E+03  mag=     4.0000
   9 F= -.75036069E+03 E0= -.75036069E+03  d E =-.750361E+03  mag=     4.0000
  10 F= -.75038392E+03 E0= -.75038392E+03  d E =-.750384E+03  mag=     4.0000
  11 F= -.75038441E+03 E0= -.75038441E+03  d E =-.750384E+03  mag=     4.0000
  12 F= -.75038511E+03 E0= -.75038511E+03  d E =-.750385E+03  mag=     4.0000
  13 F= -.75038518E+03 E0= -.75038518E+03  d E =-.750385E+03  mag=     4.0000
   1 F= -.75038501E+03 E0= -.75038501E+03  d E =-.540975E-25  mag=     4.0000

       N       E                     dE             d eps       ncg     rms          rms(c)
...
DAV:   3    -0.750394786850E+03    0.32421E-01   -0.26430E-02   964   0.630E-01    0.586E-01
DAV:   4    -0.750384216103E+03    0.10571E-01   -0.53362E-02  1048   0.685E-01    0.175E-01
DAV:   5    -0.750385023094E+03   -0.80699E-03   -0.10445E-02   952   0.295E-01    0.167E-01
DAV:   6    -0.750385173222E+03   -0.15013E-03   -0.37968E-03  1048   0.157E-01    0.120E-01
DAV:   7    -0.750385021946E+03    0.15128E-03   -0.63366E-04   840   0.791E-02    0.102E-01
DAV:   8    -0.750385013879E+03    0.80673E-05   -0.15378E-04   480   0.385E-02
   1 F= -.75038501E+03 E0= -.75038501E+03  d E =-.540975E-25  mag=     4.0000

  free  energy   TOTEN  =      -750.38501388 eV
  energy  without entropy=     -750.38501388  energy(sigma->0) =     -750.38501388
```

At this charge every ion could keep its nominal one. It started from PET-MAD's structure, slightly shaken. In 15 steps F fell by 0.22 eV, E0 ended at −750.3850 eV, and the largest force ended at 0.017 eV/Å. The cell's moment is 4.00 μB, against 4.00 without the defect. The relaxation and the second sampling of k took 13 min of wall time on 16 CPU cores.

Its atoms are H 1, O 2 to 37, Ti 38 to 43, Ge 44 to 47, Sr 48 to 59 and Ru 60 to 61. These are the relaxed atoms nearest to the defect, and any others that moved far, with the moments that VASP found in their spheres.

| Atom | From the defect (Å) | Offset x, y, z (Å) | Moved (Å) | Moment (μB) |
|---|---|---|---|---|
| H1 (the defect's) | 0.00 | 0.00 0.00 0.00 |  | 0.00 |
| O19 | 0.97 | 0.43 −0.64 0.59 | 0.08 | 0.00 |
| O17 | 2.01 | 0.32 1.94 0.44 | 0.18 | 0.00 |
| O2 | 2.02 | −1.11 −0.48 −1.62 | 0.20 | 0.01 |
| Ge45 | 2.23 | 1.20 0.83 1.69 | 0.10 | 0.00 |
| Ti38 | 2.24 | −0.45 −2.09 −0.68 | 0.17 | −0.01 |
| Sr50 | 2.36 | −2.15 0.82 0.52 | 0.17 | 0.00 |
| Sr53 | 2.36 | 1.22 0.79 −1.85 | 0.16 | 0.00 |
| O30 | 2.84 | −1.96 −2.00 0.45 | 0.04 | 0.04 |
| O9 | 2.86 | −0.39 0.79 2.72 | 0.03 | 0.01 |
| O18 | 2.86 | 2.71 0.74 0.54 | 0.03 | 0.00 |
| O3 | 2.89 | 1.18 −1.97 −1.76 | 0.02 | 0.00 |
| O34 | 3.09 | −1.28 2.16 −1.80 | 0.13 | 0.00 |
| Sr51 | 3.42 | −0.43 −1.97 2.76 | 0.03 | 0.00 |

VASP's levels round the last filled one were these, in eV.

```
 spin component 1
 k-point     1 :       0.1470    0.1870    0.2500
  band No.  band energies     occupation
    211       3.4926      1.00000
    212       3.5215      1.00000
    213       3.5879      1.00000
    214       3.6180      1.00000
    215       4.0393      1.00000
    216       4.0813      1.00000
    217       6.9795      0.00000
    218       7.0487      0.00000
    219       7.0807      0.00000
    220       7.0858      0.00000
    221       7.1109      0.00000
    222       7.1546      0.00000
 spin component 2
 k-point     1 :       0.1470    0.1870    0.2500
  band No.  band energies     occupation
    207       3.1583      1.00000
    208       3.2109      1.00000
    209       3.2202      1.00000
    210       3.4073      1.00000
    211       4.5258      1.00000
    212       4.5560      1.00000
    213       5.6837      0.00000
    214       5.7476      0.00000
    215       5.8401      0.00000
    216       5.8922      0.00000
    217       7.0829      0.00000
    218       7.1124      0.00000
```

The mean potential at the atoms differs from the perfect cell's so that +0.004 eV is added to each, and the perfect cell's highest filled level, 4.541 eV, is taken away. The shares are from VASP's projections on the atoms.

| Spin | Band | Level (eV) | Filling | Atoms spanned | Largest shares |
|---|---|---|---|---|---|
| up | 216 | −0.46 | 1.00 | 4.7 | Ru60 43%, Ru61 9%, O5 8% |
| up | 217 | 2.44 | 0.00 | 5.1 | Ti38 40%, Ti42 12%, Ru60 10% |
| down | 212 | 0.02 | 1.00 | 4.6 | Ru60 40%, Ru61 22%, O33 4% |
| down | 213 | 1.15 | 0.00 | 2.9 | Ru60 57%, Ti38 6%, Ti42 5% |

VASP's potentials at the atoms were these, in eV.

```
       1 -38.5732       2 -73.5388       3 -73.5094       4 -74.4537       5 -73.8276
       6 -73.7781       7 -74.1180       8 -73.5276       9 -73.4880      10 -73.9639
      11 -73.4839      12 -73.4117      13 -73.6109      14 -73.9144      15 -73.4780
      16 -73.6719      17 -73.4813      18 -73.4764      19 -75.3291      20 -73.5399
      21 -73.6973      22 -73.4864      23 -73.7259      24 -73.4258      25 -73.5131
      26 -73.9182      27 -73.4055      28 -73.5628      29 -73.9320      30 -73.7956
      31 -73.7620      32 -73.4380      33 -73.7320      34 -73.5008      35 -73.5549
      36 -73.4036      37 -73.4175      38 -57.8707      39 -57.8772      40 -57.8343
      41 -57.8073      42 -57.8900      43 -57.8014      44 -35.7675      45 -35.9160
      46 -35.7886      47 -35.7617      48 -39.1331      49 -39.0862      50 -39.0692
      51 -39.0989      52 -39.1381      53 -39.0791      54 -39.0936      55 -39.0587
      56 -39.0355      57 -39.1049      58 -39.0022      59 -39.0325      60 -68.9748
      61 -68.8865
```

The point-charge model gives +0.069 eV for the images. Beyond 4.73 Å the 21 far atoms' potentials differ from the model's by −0.020 V, with a scatter of 0.065 V. So E_corr = 0.069 − (+1)(−0.020) = +0.090 eV.

E_defect − E_perfect = −750.3850 − (−742.3800) = −8.005 eV.

With the second sampling of k the same atoms gave this.

```
   1 F= -.75020720E+03 E0= -.75020720E+03  d E =-.209895E-12  mag=     4.0001
```

There the difference is −750.2072 − (−742.1869) = −8.020 eV. The error bar is √(0.015² + 0.065² + 0.000²), which is rounded to 0.07 eV.

Against the pure elements, with E_F = 0, E_f = −8.005 + (0.090) − (−3.410) + (+1)(4.532) = 0.03 ± 0.07 eV. It becomes 0.03 − (−1.62) = 1.65 eV when O-rich and 0.03 − (−0.41) = 0.44 eV when O-poor.

##### Charge 0

VASP printed this energy after each step of the relaxation, in eV, and then these last iterations.

```
   1 F= -.74458997E+03 E0= -.74458997E+03  d E =-.610502E-29  mag=     3.0008
   1 F= -.74468651E+03 E0= -.74468651E+03  d E =-.744687E+03  mag=     3.0000
   2 F= -.74502093E+03 E0= -.74502093E+03  d E =-.745021E+03  mag=     3.0000
   3 F= -.74504449E+03 E0= -.74504449E+03  d E =-.745044E+03  mag=     3.0000
   4 F= -.74509729E+03 E0= -.74509729E+03  d E =-.745097E+03  mag=     3.0000
   5 F= -.74509371E+03 E0= -.74509371E+03  d E =-.745094E+03  mag=     3.0000
   6 F= -.74511038E+03 E0= -.74511038E+03  d E =-.745110E+03  mag=     3.0000
   7 F= -.74511423E+03 E0= -.74511423E+03  d E =-.745114E+03  mag=     3.0000
   8 F= -.74512499E+03 E0= -.74512499E+03  d E =-.745125E+03  mag=     3.0000
   9 F= -.74509888E+03 E0= -.74509888E+03  d E =-.745099E+03  mag=     3.0000
  10 F= -.74513528E+03 E0= -.74513528E+03  d E =-.745135E+03  mag=     3.0000
  11 F= -.74513614E+03 E0= -.74513614E+03  d E =-.745136E+03  mag=     3.0000
  12 F= -.74513719E+03 E0= -.74513719E+03  d E =-.745137E+03  mag=     3.0000
  13 F= -.74513424E+03 E0= -.74513424E+03  d E =-.745134E+03  mag=     3.0000
  14 F= -.74513675E+03 E0= -.74513675E+03  d E =-.745137E+03  mag=     3.0000
  15 F= -.74509580E+03 E0= -.74509580E+03  d E =-.745096E+03  mag=     3.0000
  16 F= -.74513743E+03 E0= -.74513743E+03  d E =-.745137E+03  mag=     3.0000
   1 F= -.74513759E+03 E0= -.74513759E+03  d E =-.104495E-38  mag=     3.0000

       N       E                     dE             d eps       ncg     rms          rms(c)
...
DAV:   3    -0.745151625546E+03    0.37279E-01   -0.27724E-02   976   0.613E-01    0.677E-01
DAV:   4    -0.745136395706E+03    0.15230E-01   -0.67868E-02  1032   0.759E-01    0.186E-01
DAV:   5    -0.745137571182E+03   -0.11755E-02   -0.14963E-02   952   0.332E-01    0.193E-01
DAV:   6    -0.745137760384E+03   -0.18920E-03   -0.42869E-03  1016   0.163E-01    0.142E-01
DAV:   7    -0.745137584475E+03    0.17591E-03   -0.75254E-04   832   0.829E-02    0.116E-01
DAV:   8    -0.745137590681E+03   -0.62059E-05   -0.16163E-04   480   0.455E-02
   1 F= -.74513759E+03 E0= -.74513759E+03  d E =-.104495E-38  mag=     3.0000

  free  energy   TOTEN  =      -745.13759068 eV
  energy  without entropy=     -745.13759068  energy(sigma->0) =     -745.13759068
```

It has 1 electron more than the nominal charges would give. It started from PET-MAD's structure, with the bonds round one or two ions bent to hold the extra charge, slightly shaken. In 18 steps F fell by 0.55 eV, E0 ended at −745.1376 eV, and the largest force ended at 0.027 eV/Å. The cell's moment is 3.00 μB, against 4.00 without the defect. The relaxation and the second sampling of k took 25 min of wall time on 16 CPU cores.

Its atoms are H 1, O 2 to 37, Ti 38 to 43, Ge 44 to 47, Sr 48 to 59 and Ru 60 to 61. These are the relaxed atoms nearest to the defect, and any others that moved far, with the moments that VASP found in their spheres.

| Atom | From the defect (Å) | Offset x, y, z (Å) | Moved (Å) | Moment (μB) |
|---|---|---|---|---|
| H1 (the defect's) | 0.00 | 0.00 0.00 0.00 |  | 0.00 |
| O19 | 0.98 | 0.46 −0.59 0.63 | 0.10 | 0.00 |
| O2 | 1.93 | −1.09 −0.37 −1.56 | 0.27 | 0.00 |
| O17 | 2.06 | 0.32 1.99 0.45 | 0.19 | 0.00 |
| Ti38 | 2.19 | −0.46 −2.04 −0.67 | 0.18 | −0.01 |
| Ge45 | 2.27 | 1.20 0.88 1.71 | 0.10 | 0.00 |
| Sr53 | 2.37 | 1.24 0.86 −1.83 | 0.18 | 0.00 |
| Sr50 | 2.38 | −2.14 0.87 0.56 | 0.16 | 0.00 |
| O30 | 2.79 | −1.95 −1.94 0.49 | 0.02 | 0.03 |
| O3 | 2.84 | 1.18 −1.91 −1.73 | 0.02 | 0.00 |
| O9 | 2.88 | −0.40 0.84 2.73 | 0.04 | 0.01 |
| O18 | 2.89 | 2.72 0.79 0.58 | 0.02 | 0.01 |
| O34 | 3.16 | −1.30 2.25 −1.80 | 0.17 | 0.00 |
| Sr51 | 3.40 | −0.43 −1.91 2.78 | 0.03 | 0.00 |

VASP's levels round the last filled one were these, in eV.

```
 spin component 1
 k-point     1 :       0.1470    0.1870    0.2500
  band No.  band energies     occupation
    211       3.6539      1.00000
    212       3.6665      1.00000
    213       3.8215      1.00000
    214       4.1845      1.00000
    215       4.4969      1.00000
    216       4.5619      1.00000
    217       7.1290      0.00000
    218       7.1418      0.00000
    219       7.1546      0.00000
    220       7.1769      0.00000
    221       7.2205      0.00000
    222       7.2353      0.00000
 spin component 2
 k-point     1 :       0.1470    0.1870    0.2500
  band No.  band energies     occupation
    208       3.2031      1.00000
    209       3.2159      1.00000
    210       3.3925      1.00000
    211       4.5810      1.00000
    212       4.8291      1.00000
    213       4.8839      1.00000
    214       5.9030      0.00000
    215       5.9378      0.00000
    216       6.1577      0.00000
    217       7.1390      0.00000
    218       7.1669      0.00000
    219       7.1905      0.00000
```

The mean potential at the atoms differs from the perfect cell's so that −0.043 eV is added to each, and the perfect cell's highest filled level, 4.541 eV, is taken away. The shares are from VASP's projections on the atoms.

| Spin | Band | Level (eV) | Filling | Atoms spanned | Largest shares |
|---|---|---|---|---|---|
| up | 216 | −0.02 | 1.00 | 2.7 | Ru60 60%, O6 7%, O33 6% |
| up | 217 | 2.54 | 0.00 | 4.2 | Ti39 44%, Ti40 16%, Ti42 9% |
| down | 212 | 0.24 | 1.00 | 2.4 | Ru60 64%, O7 6%, O5 4% |
| down | 213 | 0.30 | 1.00 | 2.4 | Ru60 63%, O33 5%, O6 5% |
| down | 214 | 1.32 | 0.00 | 2.4 | Ru61 63%, O14 4%, O29 4% |

E_defect − E_perfect = −745.1376 − (−742.3800) = −2.758 eV.

With the second sampling of k the same atoms gave this.

```
   1 F= -.74501357E+03 E0= -.74501357E+03  d E =-.866475E-15  mag=     3.0000
```

There the difference is −745.0136 − (−742.1869) = −2.827 eV. The error bar is √(0.069² + 0.006²), which is rounded to 0.07 eV.

Against the pure elements, with E_F = 0, E_f = −2.758 − (−3.410) = 0.65 ± 0.07 eV. It becomes 0.65 − (−1.62) = 2.27 eV when O-rich and 0.65 − (−0.41) = 1.07 eV when O-poor.

##### Charge −1

VASP printed this energy after each step of the relaxation, in eV, and then these last iterations.

```
   1 F= -.73813860E+03 E0= -.73813860E+03  d E =-.406496E-15  mag=     2.0003
   1 F= -.73889180E+03 E0= -.73889180E+03  d E =-.738892E+03  mag=     1.9998
   2 F= -.73947289E+03 E0= -.73947289E+03  d E =-.739473E+03  mag=     1.9981
   3 F= -.73948090E+03 E0= -.73948090E+03  d E =-.739481E+03  mag=     2.0001
   4 F= -.73963239E+03 E0= -.73963239E+03  d E =-.739632E+03  mag=     1.9999
   5 F= -.73962684E+03 E0= -.73962684E+03  d E =-.739627E+03  mag=     1.9996
   6 F= -.73965527E+03 E0= -.73965527E+03  d E =-.739655E+03  mag=     1.9998
   7 F= -.73966240E+03 E0= -.73966240E+03  d E =-.739662E+03  mag=     2.0000
   8 F= -.73968109E+03 E0= -.73968109E+03  d E =-.739681E+03  mag=     2.0000
   9 F= -.73968917E+03 E0= -.73968917E+03  d E =-.739689E+03  mag=     2.0001
  10 F= -.73970240E+03 E0= -.73970240E+03  d E =-.739702E+03  mag=     2.0005
  11 F= -.73970267E+03 E0= -.73970267E+03  d E =-.739703E+03  mag=     2.0001
  12 F= -.73970571E+03 E0= -.73970571E+03  d E =-.739706E+03  mag=     2.0001
  13 F= -.73970571E+03 E0= -.73970571E+03  d E =-.739706E+03  mag=     2.0000
  14 F= -.73970522E+03 E0= -.73970522E+03  d E =-.739705E+03  mag=     1.9999
  15 F= -.73970242E+03 E0= -.73970242E+03  d E =-.739702E+03  mag=     2.0001
  16 F= -.73970509E+03 E0= -.73970509E+03  d E =-.739705E+03  mag=     2.0001
  17 F= -.73961823E+03 E0= -.73961823E+03  d E =-.739618E+03  mag=     1.9999
   1 F= -.73970490E+03 E0= -.73970490E+03  d E =-.493490E-44  mag=     2.0000

       N       E                     dE             d eps       ncg     rms          rms(c)
...
DAV:   8    -0.739706455005E+03    0.10676E-01   -0.13641E-01  1080   0.993E-01    0.771E-01
DAV:   9    -0.739705182011E+03    0.12730E-02   -0.46506E-02  1240   0.613E-01    0.389E-01
DAV:  10    -0.739704636035E+03    0.54598E-03   -0.13837E-02  1192   0.345E-01    0.218E-01
DAV:  11    -0.739704756436E+03   -0.12040E-03   -0.27112E-03   976   0.136E-01    0.163E-01
DAV:  12    -0.739704887433E+03   -0.13100E-03   -0.11926E-03  1024   0.101E-01    0.119E-01
DAV:  13    -0.739704896805E+03   -0.93719E-05   -0.10042E-03   872   0.967E-02
   1 F= -.73970490E+03 E0= -.73970490E+03  d E =-.493490E-44  mag=     2.0000

  free  energy   TOTEN  =      -739.70489681 eV
  energy  without entropy=     -739.70489681  energy(sigma->0) =     -739.70489681
```

It has 2 electrons more than the nominal charges would give. It started from PET-MAD's structure, with the bonds round one or two ions bent to hold the extra charge, slightly shaken. In 19 steps F fell by 1.57 eV, E0 ended at −739.7049 eV, and the largest force ended at 0.027 eV/Å. The cell's moment is 2.00 μB, against 4.00 without the defect. The relaxation and the second sampling of k took 24 min of wall time on 16 CPU cores.

Its atoms are H 1, O 2 to 37, Ti 38 to 43, Ge 44 to 47, Sr 48 to 59 and Ru 60 to 61. These are the relaxed atoms nearest to the defect, and any others that moved far, with the moments that VASP found in their spheres.

| Atom | From the defect (Å) | Offset x, y, z (Å) | Moved (Å) | Moment (μB) |
|---|---|---|---|---|
| H1 (the defect's) | 0.00 | 0.00 0.00 0.00 |  | 0.00 |
| O19 | 0.98 | 0.44 −0.64 0.60 | 0.11 | 0.00 |
| O17 | 1.97 | 0.27 1.91 0.40 | 0.24 | 0.00 |
| O2 | 1.99 | −1.11 −0.40 −1.60 | 0.26 | 0.00 |
| Ge45 | 2.22 | 1.18 0.85 1.68 | 0.09 | 0.00 |
| Ti38 | 2.23 | −0.49 −2.05 −0.71 | 0.18 | −0.01 |
| Sr53 | 2.39 | 1.22 0.83 −1.88 | 0.19 | 0.00 |
| Sr50 | 2.39 | −2.18 0.83 0.52 | 0.18 | 0.00 |
| O30 | 2.82 | −1.98 −1.96 0.44 | 0.03 | 0.04 |
| O18 | 2.84 | 2.68 0.77 0.53 | 0.04 | 0.00 |
| O9 | 2.84 | −0.41 0.80 2.69 | 0.04 | 0.01 |
| O3 | 2.87 | 1.15 −1.94 −1.77 | 0.03 | 0.00 |
| O34 | 3.18 | −1.33 2.23 −1.84 | 0.19 | 0.00 |
| Sr51 | 3.39 | −0.47 −1.94 2.74 | 0.05 | 0.00 |
| Ru61 | 4.40 | −3.61 −1.96 1.59 | 0.03 | 0.84 |

VASP's levels round the last filled one were these, in eV.

```
 spin component 1
 k-point     1 :       0.1470    0.1870    0.2500
  band No.  band energies     occupation
    211       3.9769      1.00000
    212       4.0428      1.00000
    213       4.5713      1.00000
    214       4.6360      1.00000
    215       4.6556      1.00000
    216       4.6961      1.00000
    217       7.1839      0.00000
    218       7.2034      0.00000
    219       7.2637      0.00000
    220       7.2894      0.00000
    221       7.3160      0.00000
    222       7.3209      0.00000
 spin component 2
 k-point     1 :       0.1470    0.1870    0.2500
  band No.  band energies     occupation
    209       3.2223      1.00000
    210       3.3883      1.00000
    211       4.8900      1.00000
    212       4.9210      1.00000
    213       4.9572      1.00000
    214       5.0090      1.00000
    215       6.2273      0.00000
    216       6.3354      0.00000
    217       7.1901      0.00000
    218       7.2056      0.00000
    219       7.2661      0.00000
    220       7.2971      0.00000
```

The mean potential at the atoms differs from the perfect cell's so that −0.090 eV is added to each, and the perfect cell's highest filled level, 4.541 eV, is taken away. The shares are from VASP's projections on the atoms.

| Spin | Band | Level (eV) | Filling | Atoms spanned | Largest shares |
|---|---|---|---|---|---|
| up | 216 | 0.07 | 1.00 | 4.7 | Ru61 38%, Ru60 25%, O14 4% |
| up | 217 | 2.55 | 0.00 | 4.1 | Ti42 39%, Ti39 28%, Ti43 6% |
| down | 211 | 0.26 | 1.00 | 3.9 | Ru60 46%, Ru61 20%, O7 4% |
| down | 212 | 0.29 | 1.00 | 3.5 | Ru60 51%, Ru61 14%, O26 3% |
| down | 213 | 0.33 | 1.00 | 4 | Ru61 45%, Ru60 22%, O21 3% |
| down | 214 | 0.38 | 1.00 | 3.2 | Ru61 54%, Ru60 12%, O29 5% |
| down | 215 | 1.60 | 0.00 | 3 | Ru60 56%, Ti40 7%, Ti38 7% |

VASP's potentials at the atoms were these, in eV.

```
       1 -38.5328       2 -73.5210       3 -73.5121       4 -74.3121       5 -73.7219
       6 -73.7424       7 -73.7008       8 -73.4479       9 -73.4962      10 -73.6579
      11 -73.3992      12 -73.4119      13 -73.5721      14 -73.6765      15 -73.4624
      16 -73.6617      17 -73.5038      18 -73.4862      19 -75.3097      20 -73.4539
      21 -73.6843      22 -73.4458      23 -73.6415      24 -73.4296      25 -73.4475
      26 -73.6285      27 -73.4235      28 -73.4720      29 -73.6084      30 -73.7720
      31 -73.6552      32 -73.3944      33 -73.7172      34 -73.3838      35 -73.3609
      36 -73.4284      37 -73.3998      38 -57.6246      39 -57.5946      40 -57.6390
      41 -57.5791      42 -57.5895      43 -57.5837      44 -35.7840      45 -35.9541
      46 -35.7978      47 -35.7662      48 -39.2769      49 -39.2514      50 -39.1563
      51 -39.2251      52 -39.3080      53 -39.1518      54 -39.2348      55 -39.1780
      56 -39.1477      57 -39.2751      58 -39.1197      59 -39.1436      60 -67.5444
      61 -67.4668
```

The point-charge model gives +0.069 eV for the images. Beyond 4.73 Å the 20 far atoms' potentials differ from the model's by −0.199 V, with a scatter of 0.294 V. So E_corr = 0.069 − (−1)(−0.199) = −0.129 eV.

E_defect − E_perfect = −739.7049 − (−742.3800) = 2.675 eV.

With the second sampling of k the same atoms gave this.

```
   1 F= -.73961484E+03 E0= -.73961484E+03  d E =-.158647E-31  mag=     2.0000
```

There the difference is −739.6148 − (−742.1869) = 2.572 eV. The error bar is √(0.103² + 0.294² + 0.004²), which is rounded to 0.31 eV.

Against the pure elements, with E_F = 0, E_f = 2.675 + (−0.129) − (−3.410) + (−1)(4.532) = 1.42 ± 0.31 eV. It becomes 1.42 − (−1.62) = 3.04 eV when O-rich and 1.42 − (−0.41) = 1.84 eV when O-poor.

##### Its transition levels

Its lowest states cross where E_F = (0.65 − (0.03))/1 = 0.63 eV, from +1 to 0 and E_F = (1.42 − (0.65))/1 = 0.77 eV, from 0 to −1.

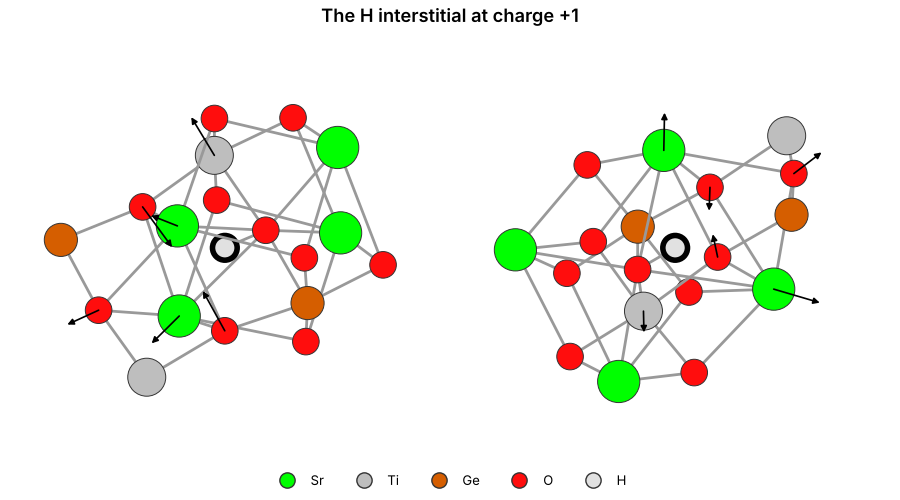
The relaxed atoms within 3.6 Å of the H interstitial at charge +1, in two views. The defect's own atom has a thick black ring. An arrow starts at an atom's new place and shows the move that brought it there, 6 times enlarged, where that is over 0.1 Å.

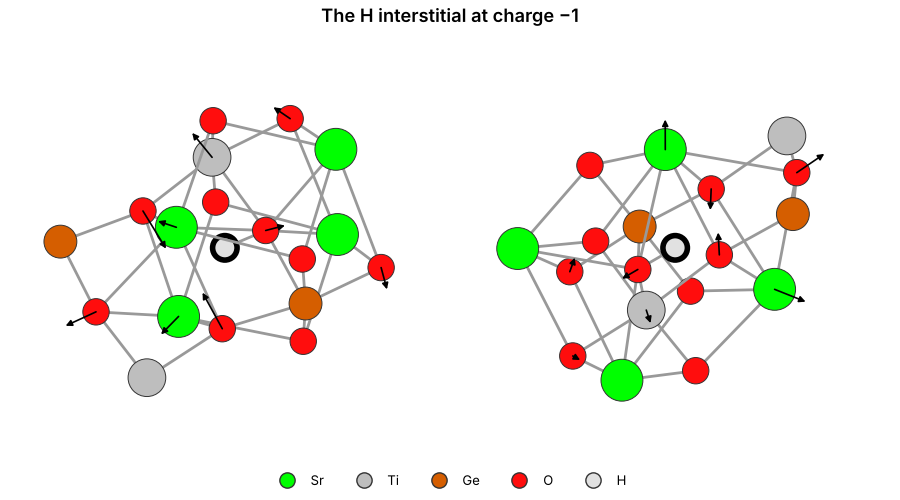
The relaxed atoms within 3.6 Å of the H interstitial at charge −1, in two views. The defect's own atom has a thick black ring. An arrow starts at an atom's new place and shows the move that brought it there, 4 times enlarged, where that is over 0.1 Å.

### All the dopants' energies

| Dopant | Charge | O-rich (eV) | O-poor (eV) | Error bar (eV) |
|---|---|---|---|---|
| Ga-on-Ru substitute | 0 | −1.14 | −0.32 | 0.08 |
| Ga-on-Ru substitute | −1 | −0.66 | 0.16 | 0.11 |
| Al-on-Ge substitute | +1 | −0.98 | −0.07 | 0.48 |
| Al-on-Ge substitute | 0 | −0.50 | 0.41 | 0.03 |
| Al-on-Ge substitute | −1 | −0.10 | 0.81 | 0.09 |
| Ga-on-Ti substitute | +1 | −0.84 | 0.06 | 0.12 |
| Ga-on-Ti substitute | 0 | −0.46 | 0.45 | 0.01 |
| Ga-on-Ti substitute | −1 | 0.11 | 1.01 | 0.05 |
| Nb-on-Ru substitute | +1 | −0.33 | −1.92 | 0.10 |
| Nb-on-Ru substitute | 0 | 0.41 | −1.18 | 0.02 |
| Nb-on-Ru substitute | −1 | 1.69 | 0.10 | 0.15 |
| Ag-on-Sr substitute | +1 | −0.15 | 2.13 | 0.13 |
| Ag-on-Sr substitute | 0 | 0.19 | 2.46 | 0.02 |
| Ag-on-Sr substitute | −1 | 0.63 | 2.90 | 0.05 |
| Nb-on-Ti substitute | +1 | 0.09 | −1.42 | 0.06 |
| Nb-on-Ti substitute | 0 | 0.84 | −0.67 | 0.06 |
| Nb-on-Ti substitute | −1 | 1.59 | 0.08 | 0.16 |
| H interstitial | +1 | 1.65 | 0.44 | 0.07 |
| H interstitial | 0 | 2.27 | 1.07 | 0.07 |
| H interstitial | −1 | 3.04 | 1.84 | 0.31 |

These are for a Fermi level at the valence band's top. A value that stays negative at the crystal's own Fermi level means that the dopant would alloy with it, or form a compound that wasn't counted.

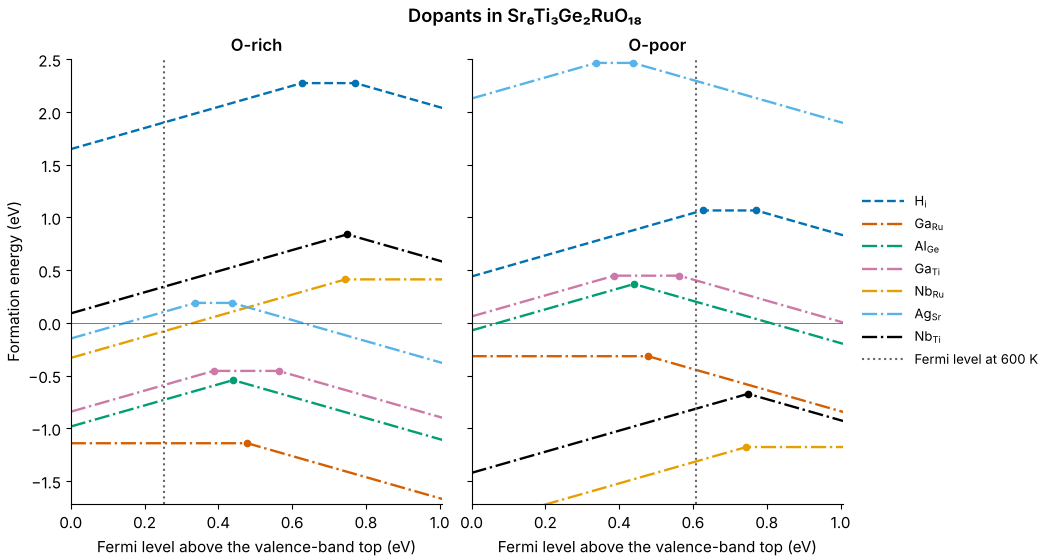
Each dopant's formation energy against the Fermi level, in the lowest of the charge states that gave an energy, under O-rich and O-poor conditions. A line's slope is the charge, and a dot is a transition level. Each dopant is as rich as its element and the binaries that were calculated allow, and its subscript is the site that it takes, or i between the sites. The dotted line is the Fermi level at which the undoped crystal is neutral at 600 K. Lines above 2.5 eV or below −1.7 eV are cut off.

| Dopant | Transition levels (eV above the valence band's top) |
|---|---|
| Ga-on-Ru substitute | (0/−1) at 0.48 ± 0.11 |
| Al-on-Ge substitute | (+1/−1) at 0.44 ± 0.25; at +1 a hole is mainly on a host Ru |
| Ga-on-Ti substitute | (+1/0) at 0.39 ± 0.11; (0/−1) at 0.56 ± 0.05; at +1 a hole is mainly on a host Ru |
| Nb-on-Ru substitute | (+1/0) at 0.74 ± 0.11 |
| Ag-on-Sr substitute | (+1/0) at 0.34 ± 0.12; (0/−1) at 0.44 ± 0.06; at +1 a hole is mainly on a host Ru |
| Nb-on-Ti substitute | (+1/−1) at 0.75 ± 0.08; at −1 an electron is mainly on a host Ru |
| H interstitial | (+1/0) at 0.63 ± 0.08; (0/−1) at 0.77 ± 0.30; at −1 an electron is mainly on a host Ru |

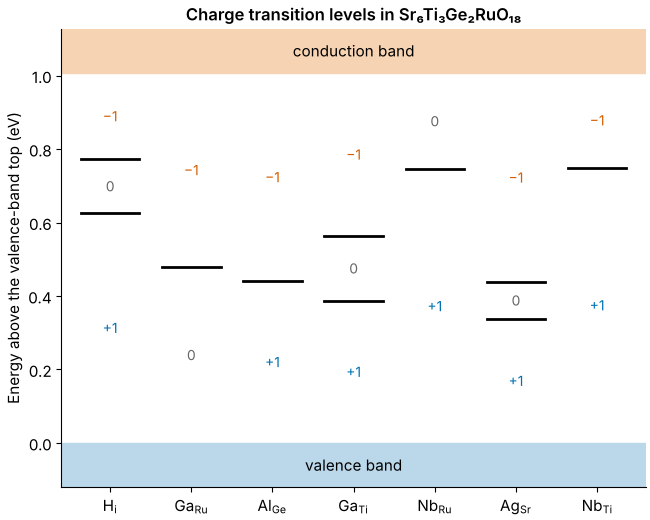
Each dopant's transition levels in the gap, as black bars, with the charge that it takes for a Fermi level between them. Only some charges were tried, so a level can be missing, most of all for a dear defect. One without a bar keeps one of those charges across the gap, and a range too narrow for a label has none.

### What doping would give

For each dopant the neutrality of the crystal was solved again, with 1.0×10¹⁸ of its atoms per cm³ put in whether or not they would dissolve. The native defects reach equilibrium with them at 600 K, and all are then frozen and cooled to 300 K. Where native defects are cheap they take up a dopant's charge, and the carriers stay near the undoped crystal's, which has 4.1×10¹⁴ holes and 1.1×10⁸ electrons per cm³ when O-rich and 1.1×10¹⁰ holes and 4.3×10¹² electrons per cm³ when O-poor.

| Dopant | Condition | Fermi level at 600 K (eV) | Commonest native defect (cm⁻³) | Fermi level at 300 K (eV) | Free holes (cm⁻³) | Free electrons (cm⁻³) | Self-trapped carriers (cm⁻³) | The sought free carrier, middle 68% of 150 draws from the error bars |
|---|---|---|---|---|---|---|---|---|
| Ga-on-Ru substitute | O-rich | 0.25 | Ge-on-Ru antisite, 2.9×10²¹ | 0.34 | 4.1×10¹⁴ | 1.1×10⁸ | not calculated | holes, 8.5×10¹⁵ to 2.2×10²⁰ |
| Ga-on-Ru substitute | O-poor | 0.61 | Ge-on-Ru antisite, 2.9×10²¹ | 0.61 | 1.1×10¹⁰ | 4.2×10¹² | not calculated | holes, 3.7×10⁷ to 3.9×10¹² |
| Al-on-Ge substitute | O-rich | 0.25 | Ge-on-Ru antisite, 2.9×10²¹ | 0.34 | 4.1×10¹⁴ | 1.1×10⁸ | not calculated | holes, 1.2×10¹⁶ to 4.3×10²⁰ |
| Al-on-Ge substitute | O-poor | 0.61 | Ge-on-Ru antisite, 2.9×10²¹ | 0.61 | 1.1×10¹⁰ | 4.1×10¹² | not calculated | holes, 3.3×10⁷ to 1.9×10¹³ |
| Ga-on-Ti substitute | O-rich | 0.25 | Ge-on-Ru antisite, 2.9×10²¹ | 0.34 | 4.1×10¹⁴ | 1.1×10⁸ | not calculated | holes, 1.2×10¹⁶ to 4.3×10²⁰ |
| Ga-on-Ti substitute | O-poor | 0.61 | Ge-on-Ru antisite, 2.9×10²¹ | 0.61 | 1.1×10¹⁰ | 4.2×10¹² | not calculated | holes, 3.3×10⁷ to 1.7×10¹³ |
| Nb-on-Ru substitute | O-rich | 0.25 | Ge-on-Ru antisite, 2.9×10²¹ | 0.34 | 4.1×10¹⁴ | 1.1×10⁸ | not calculated | electrons, 1.1×10² to 4.0×10⁶ |
| Nb-on-Ru substitute | O-poor | 0.61 | Ge-on-Ru antisite, 2.9×10²¹ | 0.61 | 1.1×10¹⁰ | 4.4×10¹² | not calculated | electrons, 2.7×10⁹ to 1.4×10¹⁵ |
| Ag-on-Sr substitute | O-rich | 0.25 | Ge-on-Ru antisite, 2.9×10²¹ | 0.34 | 4.1×10¹⁴ | 1.1×10⁸ | not calculated | holes, 1.2×10¹⁶ to 4.3×10²⁰ |
| Ag-on-Sr substitute | O-poor | 0.61 | Ge-on-Ru antisite, 2.9×10²¹ | 0.61 | 1.1×10¹⁰ | 4.1×10¹² | not calculated | holes, 3.3×10⁷ to 1.7×10¹³ |
| Nb-on-Ti substitute | O-rich | 0.25 | Ge-on-Ru antisite, 2.9×10²¹ | 0.34 | 4.1×10¹⁴ | 1.1×10⁸ | not calculated | electrons, 1.1×10² to 4.0×10⁶ |
| Nb-on-Ti substitute | O-poor | 0.61 | Ge-on-Ru antisite, 2.9×10²¹ | 0.61 | 1.1×10¹⁰ | 4.4×10¹² | not calculated | electrons, 2.7×10⁹ to 1.4×10¹⁵ |
| H interstitial | O-rich | 0.25 | Ge-on-Ru antisite, 2.9×10²¹ | 0.34 | 4.1×10¹⁴ | 1.1×10⁸ | not calculated | electrons, 1.1×10² to 4.0×10⁶ |
| H interstitial | O-poor | 0.61 | Ge-on-Ru antisite, 2.9×10²¹ | 0.61 | 1.1×10¹⁰ | 4.3×10¹² | not calculated | electrons, 2.7×10⁹ to 1.4×10¹⁵ |

### Limits

Each dopant was tried on one site, from one start for each charge, and all of hydrogen's charges started from its neutral structure. One that would rather sit elsewhere, or pair with a native defect, could compensate itself, and that wasn't tested. The error bars leave out the cell's size and the functional.
